# Simulated properties of TaVCu18As3PO24, polymorph F1

The nominal charges in TaVCu18As3PO24 are Ta +5, V +5, Cu +1, As +5, P +5 and O -2. A structure search gave the polymorphs and their orderings their names. “The learned potential” is the interatomic potential of that search. Our DFT code, like VASP, is a plane-wave DFT code. These logs supplement a report on the compound, whose other calculations supply the inputs that aren't derived here.

F1-1, one ordering of polymorph F1, as relaxed in r²SCAN+rVV10 with no U, in fractional coordinates:
P1; a 8.005, b 8.302, c 9.398, α 90.3, β 95.5, γ 108.5
Ta 0.591 0.832 0.556
V 0.438 0.687 0.951
Cu 0.380 0.865 0.208
Cu 0.033 0.794 0.115
Cu 0.514 0.298 0.984
Cu 0.478 0.217 0.523
Cu 0.637 0.038 0.041
Cu 0.618 0.632 0.284
Cu 0.705 0.528 0.560
Cu 0.358 0.472 0.448
Cu 0.835 0.943 0.288
Cu 0.850 0.880 0.866
Cu 0.955 0.709 0.371
Cu 0.917 0.272 0.636
Cu 0.058 0.201 0.884
Cu 0.631 0.164 0.786
Cu 0.169 0.602 0.653
Cu 0.159 0.552 0.197
Cu 0.329 0.357 0.719
Cu 0.312 0.972 0.940
As 0.246 0.154 0.215
As 0.761 0.344 0.289
As 0.070 0.003 0.614
P 0.922 0.481 0.891
O 0.389 0.069 0.307
O 0.768 0.165 0.211
O 0.615 0.425 0.197
O 0.939 0.656 0.950
O 0.729 0.364 0.896
O 0.967 0.491 0.309
O 0.286 0.172 0.037
O 0.715 0.322 0.467
O 0.729 0.727 0.666
O 0.091 0.827 0.541
O 0.881 0.049 0.554
O 0.237 0.335 0.285
O 0.040 0.006 0.195
O 0.241 0.179 0.578
O 0.613 0.844 0.354
O 0.077 0.996 0.798
O 0.051 0.404 0.972
O 0.435 0.497 0.875
O 0.303 0.770 0.845
O 0.540 0.013 0.638
O 0.367 0.668 0.552
O 0.653 0.830 0.965
O 0.949 0.491 0.727
O 0.379 0.655 0.129
Ta has 4 O at 1.85–1.92 Å; V has 4 O at 1.71–1.78 Å; Cu has 2 to 4 O at 1.81–2.30 Å (uncounted ones from 2.21); As has 4 O at 1.66–1.74 Å; P has 4 O at 1.51–1.57 Å.
By those neighbours, no two Ta share an anion; no two V share an anion; the Cu polyhedra share corners with one another and form sheets; no two As share an anion; no two P share an anion. All the bonds between cations and anions together form a three-dimensional network.

F1-7, an ordering of polymorph F1, as relaxed in r²SCAN+rVV10 with no U, in fractional coordinates:
P1; a 8.004, b 8.299, c 9.427, α 90.2, β 95.0, γ 108.8
Ta 0.925 0.506 0.888
V 0.403 0.686 0.955
Cu 0.393 0.866 0.216
Cu 0.958 0.827 0.120
Cu 0.495 0.271 0.979
Cu 0.497 0.215 0.517
Cu 0.660 0.032 0.047
Cu 0.641 0.641 0.278
Cu 0.716 0.533 0.544
Cu 0.376 0.459 0.444
Cu 0.848 0.961 0.323
Cu 0.816 0.893 0.856
Cu 0.966 0.709 0.377
Cu 0.949 0.294 0.623
Cu 0.041 0.202 0.891
Cu 0.678 0.142 0.779
Cu 0.169 0.603 0.626
Cu 0.182 0.539 0.199
Cu 0.326 0.362 0.729
Cu 0.241 0.933 0.965
As 0.773 0.349 0.278
As 0.579 0.819 0.554
As 0.093 0.011 0.619
P 0.254 0.145 0.222
O 0.388 0.071 0.299
O 0.776 0.163 0.209
O 0.636 0.435 0.183
O 0.867 0.683 0.968
O 0.698 0.341 0.883
O 0.981 0.494 0.303
O 0.278 0.154 0.058
O 0.724 0.322 0.453
O 0.729 0.740 0.642
O 0.105 0.833 0.544
O 0.940 0.088 0.533
O 0.268 0.318 0.283
O 0.063 0.023 0.232
O 0.295 0.166 0.620
O 0.617 0.841 0.375
O 0.057 0.997 0.799
O 0.054 0.395 0.001
O 0.420 0.508 0.880
O 0.204 0.715 0.884
O 0.560 0.998 0.620
O 0.378 0.661 0.540
O 0.586 0.856 0.911
O 0.943 0.509 0.686
O 0.407 0.661 0.142
Ta has 5 O at 1.86–2.35 Å; V has 4 O at 1.68–1.77 Å; Cu has 2 to 4 O at 1.80–2.24 Å (uncounted ones from 2.25); As has 4 O at 1.67–1.75 Å; P has 4 O at 1.51–1.57 Å.
By those neighbours, no two Ta share an anion; no two V share an anion; the Cu polyhedra share corners with one another and form sheets; no two As share an anion; no two P share an anion. All the bonds between cations and anions together form a three-dimensional network.

F1-11, an ordering of polymorph F1, as relaxed in r²SCAN+rVV10 with no U, in fractional coordinates:
P1; a 8.018, b 8.300, c 9.398, α 90.5, β 95.0, γ 108.3
Ta 0.932 0.502 0.888
V 0.257 0.147 0.216
Cu 0.394 0.869 0.218
Cu 0.968 0.825 0.122
Cu 0.498 0.263 0.967
Cu 0.484 0.211 0.517
Cu 0.667 0.028 0.053
Cu 0.637 0.635 0.283
Cu 0.702 0.526 0.548
Cu 0.368 0.467 0.454
Cu 0.841 0.952 0.325
Cu 0.819 0.887 0.851
Cu 0.976 0.707 0.389
Cu 0.954 0.296 0.619
Cu 0.051 0.199 0.886
Cu 0.700 0.142 0.786
Cu 0.164 0.605 0.622
Cu 0.177 0.533 0.198
Cu 0.315 0.365 0.709
Cu 0.249 0.939 0.962
As 0.767 0.348 0.281
As 0.573 0.822 0.555
As 0.409 0.673 0.946
P 0.091 0.017 0.618
O 0.409 0.072 0.310
O 0.784 0.167 0.211
O 0.625 0.429 0.187
O 0.881 0.686 0.966
O 0.711 0.339 0.890
O 0.973 0.497 0.301
O 0.277 0.160 0.028
O 0.717 0.320 0.457
O 0.707 0.730 0.646
O 0.089 0.850 0.551
O 0.955 0.088 0.537
O 0.265 0.337 0.290
O 0.052 0.008 0.246
O 0.279 0.148 0.622
O 0.613 0.837 0.376
O 0.051 0.995 0.779
O 0.070 0.396 0.996
O 0.433 0.501 0.871
O 0.220 0.717 0.881
O 0.573 0.008 0.624
O 0.365 0.683 0.530
O 0.583 0.848 0.916
O 0.942 0.508 0.684
O 0.405 0.662 0.130
Ta has 4 O at 1.86–1.92 Å; V has 4 O at 1.70–1.80 Å; Cu has 2 to 4 O at 1.81–2.27 Å (uncounted ones from 2.24); As has 4 O at 1.66–1.74 Å; P has 4 O at 1.51–1.57 Å.
By those neighbours, no two Ta share an anion; no two V share an anion; the Cu polyhedra share corners with one another and form sheets; no two As share an anion; no two P share an anion. All the bonds between cations and anions together form a three-dimensional network.

A calculation below may use another cell or other axes, or relax the structure again.

## Charges and bonding of TaVCu18As3PO24 in polymorph F1

Values are weighted means over 2 orderings of this polymorph, ordering F1-7 (P1) (47%) and ordering F1-1 (P1) (47%), which together stand for 94% of its weight at 300 K. Each one's share includes the orderings that it stands for, which have no DFT of their own.

Bader's analysis divides space at the surfaces across which the electron density has no gradient, so that each nucleus has a basin. The basins were found in the density of all electrons, rebuilt from the projector-augmented waves, with the weights of Yu and Trinkle in critic2. The smooth valence density was then added up in them, since a grid can't resolve the cusps at the nuclei.

### Ordering F1-7 (P1)

The cell has 48 atoms, and these vectors in Å, which fix the axes x, y and z and all fractional coordinates: a₁ = (8.2966, 0.1508, 0.1031); a₂ = (-2.7105, 7.5273, -0.2359); a₃ = (-0.1345, -0.6317, 9.4045). The density is that of r²SCAN+rVV10 in VASP at 600 eV, on a 2×3×2 mesh of k-points, and is tabulated on a grid of 120×120×144 points.

```
       N       E                     dE             d eps       ncg     rms          rms(c)
DAV:   1    -0.505495872827E+03   -0.50550E+03   -0.18684E+01  7024   0.690E+01    0.358E+01
DAV:   2    -0.506226993095E+03   -0.73112E+00   -0.23890E+01  6216   0.760E+01    0.427E+01
DAV:   3    -0.502526241245E+03    0.37008E+01   -0.17617E+01  6424   0.103E+02    0.248E+01
DAV:   4    -0.501156569612E+03    0.13697E+01   -0.59896E+00  5656   0.367E+01    0.171E+01
DAV:   5    -0.499648989170E+03    0.15076E+01   -0.74017E+00  5928   0.293E+01    0.689E+00
DAV:   6    -0.499496746691E+03    0.15224E+00   -0.17764E+00  7240   0.124E+01    0.527E+00
DAV:   7    -0.499498807084E+03   -0.20604E-02   -0.45597E-01  6256   0.616E+00    0.395E+00
DAV:   8    -0.499493167161E+03    0.56399E-02   -0.25630E-01  5656   0.553E+00    0.235E+00
DAV:   9    -0.499488731475E+03    0.44357E-02   -0.26063E-01  5120   0.538E+00    0.105E+00
DAV:  10    -0.499488128042E+03    0.60343E-03   -0.47636E-02  6352   0.166E+00    0.580E-01
DAV:  11    -0.499489335479E+03   -0.12074E-02   -0.20217E-02  6816   0.809E-01    0.395E-01
DAV:  12    -0.499489650432E+03   -0.31495E-03   -0.38097E-03  6528   0.719E-01    0.304E-01
DAV:  13    -0.499489571844E+03    0.78588E-04   -0.24156E-03  7104   0.543E-01    0.148E-01
DAV:  14    -0.499489519038E+03    0.52806E-04   -0.56859E-04  4744   0.333E-01    0.813E-02
DAV:  15    -0.499489495031E+03    0.24007E-04   -0.25523E-04  5832   0.152E-01    0.597E-02
DAV:  16    -0.499489480444E+03    0.14587E-04   -0.59557E-05  4216   0.105E-01    0.372E-02
DAV:  17    -0.499489484722E+03   -0.42783E-05   -0.87317E-05  4448   0.530E-02
   1 F= -.49948948E+03 E0= -.49948948E+03  d E =-.716132E-59
```

This is critic2's table, with the atoms in order of atomic number. Volumes are in bohr³, each of 0.14818 Å³. The last column has the valence electrons in each basin, and the columns cp, ncp and mult, which label the sites, aren't used. Nor are Pop and Lap, the sums of the whole density and its Laplacian, which the cusps spoil.

```
* Integrated atomic properties
# Integrable properties 1 to 4
# Id   cp   ncp   Name  Z   mult     Volume            Pop             Lap          electrons
  1    1    1      O    8   --   9.31691707E+01  9.43287498E+00 -5.13007550E-01  7.44122665E+00
  2    2    2      O    8   --   9.24078739E+01  9.17471842E+00 -9.23163795E-01  7.18412065E+00
  3    3    3      O    8   --   9.06700057E+01  9.14635096E+00 -3.23796884E+00  7.15696802E+00
  4    4    4      O    8   --   9.25967241E+01  9.16689512E+00  1.38129744E+00  7.14266566E+00
  5    5    5      O    8   --   8.54422498E+01  9.24045121E+00  6.85466269E-02  7.15140481E+00
  6    6    6      O    8   --   8.88593046E+01  9.17205587E+00 -1.34301428E+00  7.19693694E+00
  7    7    7      O    8   --   8.03254268E+01  9.39652437E+00 -1.01430627E+00  7.41941638E+00
  8    8    8      O    8   --   7.87703920E+01  9.17085373E+00 -1.45180091E+00  7.18112948E+00
  9    9    9      O    8   --   9.17199202E+01  9.13239394E+00 -8.83730347E-03  7.17074533E+00
  10   10   10     O    8   --   9.68959311E+01  9.14445041E+00  5.84962819E-01  7.17614666E+00
  11   11   11     O    8   --   8.97942124E+01  9.17205423E+00 -1.34867236E-02  7.18093835E+00
  12   12   12     O    8   --   9.42226080E+01  9.49628389E+00  2.17500216E-01  7.44613948E+00
  13   13   13     O    8   --   8.38483756E+01  9.39410531E+00  5.65323471E-01  7.41130400E+00
  14   14   14     O    8   --   8.56003408E+01  9.17686856E+00  5.73777526E-02  7.19716458E+00
  15   15   15     O    8   --   7.78610881E+01  9.39065345E+00  1.87076871E+00  7.17821967E+00
  16   16   16     O    8   --   7.93846641E+01  9.22293875E+00  6.88348834E-02  7.18991565E+00
  17   17   17     O    8   --   9.13868690E+01  9.13262390E+00  5.20070224E-01  7.14476490E+00
  18   18   18     O    8   --   9.54821134E+01  8.98484924E+00  6.68831172E-01  6.99537592E+00
  19   19   19     O    8   --   8.76171183E+01  9.10150272E+00 -1.80968860E+00  7.12880380E+00
  20   20   20     O    8   --   9.49615533E+01  9.15361961E+00  8.47469827E-02  7.17892067E+00
  21   21   21     O    8   --   8.65491994E+01  9.17950528E+00 -7.98404521E-01  7.19882635E+00
  22   22   22     O    8   --   8.41869219E+01  9.06506978E+00  9.40336587E+00  7.07880802E+00
  23   23   23     O    8   --   7.72155252E+01  9.26607753E+00 -7.88828470E-01  7.16812404E+00
  24   24   24     O    8   --   7.84226674E+01  9.07750571E+00 -9.03756379E-01  7.09163029E+00
  25   25   25     P    15  --   2.01619963E+01  1.10430189E+01  2.57608246E-01  1.26246342E+00
  26   26   26     V    23  --   5.18672266E+01  1.99848969E+01  5.01206324E-02  1.08587445E+01
  27   27   27     Cu   29  --   9.21242139E+01  3.23513563E+01 -2.07396235E+00  1.03543038E+01
  28   28   28     Cu   29  --   9.36978483E+01  2.83214920E+01  1.12243646E+00  1.04155732E+01
  29   29   29     Cu   29  --   8.83995649E+01  2.71413462E+01 -3.44522266E-02  1.02528849E+01
  30   30   30     Cu   29  --   8.13915668E+01  2.70857107E+01  7.42979878E-02  1.02350007E+01
  31   31   31     Cu   29  --   9.34919352E+01  2.78521661E+01  1.04702705E+00  1.03943488E+01
  32   32   32     Cu   29  --   8.28082978E+01  4.15554037E+01  1.70144779E-01  1.03529713E+01
  33   33   33     Cu   29  --   8.56489183E+01  3.04194577E+01  2.89373846E-01  1.03675971E+01
  34   34   34     Cu   29  --   9.14777112E+01  3.67272170E+01  9.25911618E-01  1.04237134E+01
  35   35   35     Cu   29  --   7.69654218E+01  2.69210774E+01  1.30048885E+00  1.02240079E+01
  36   36   36     Cu   29  --   7.97325019E+01  2.86541106E+01  9.91950412E-01  1.02592771E+01
  37   37   37     Cu   29  --   8.98064947E+01  3.08097296E+01  1.89921985E+00  1.04676979E+01
  38   38   38     Cu   29  --   8.86648584E+01  2.76010142E+01 -5.83441610E-01  1.03836588E+01
  39   39   39     Cu   29  --   8.96597476E+01  2.79126976E+01 -6.97206474E-01  1.03991486E+01
  40   40   40     Cu   29  --   9.00584627E+01  2.92076294E+01 -4.64041880E-01  1.03961886E+01
  41   41   41     Cu   29  --   8.86048622E+01  2.79719332E+01 -1.20621620E-01  1.02589463E+01
  42   42   42     Cu   29  --   8.68044482E+01  2.73338110E+01 -1.96993055E-01  1.02170456E+01
  43   43   43     Cu   29  --   9.45760928E+01  2.77322630E+01  4.30934030E-01  1.03811891E+01
  44   44   44     Cu   29  --   8.96961421E+01  4.36247406E+01 -8.64676262E+00  1.03466631E+01
  45   45   45     As   33  --   5.24847015E+01  3.40642996E+01  1.82398809E+00  1.22377228E+01
  46   46   46     As   33  --   5.19508080E+01  2.89196565E+01  1.63501673E-01  1.22324923E+01
  47   47   47     As   33  --   5.28785924E+01  3.05117849E+01  4.17344033E-02  1.22395895E+01
  48   48   48     Ta   73  --   7.25980214E+01  7.27929952E+01 -4.56618638E-01  1.02290802E+01
------------------------------------------------------------------------------------------------
  Sum                            3.98294069E+03  9.67531035E+02 -1.15566445E-11  4.18000005E+02
```

critic2 took 8.5 s, reading the grids included, with 16 threads (AMD EPYC).

The basins hold 418.000 of the cell's 418 valence electrons, and fill 590.21 of its 590.21 Å³. An atom's charge is the valence count that the calculation gives it, less the electrons N in its basin. Its radius is that of a sphere of the basin's volume.

| Site | Atoms | Fractional position | Valence | N | Charge (e) | Volume (Å³) | Radius (Å) |
| --- | --- | --- | --- | --- | --- | --- | --- |
| Ta | 1 | 0.494 0.075 0.112 | 13 | 10.229 | +2.771 | 10.76 | 1.37 |
| V | 1 | 0.314 0.597 0.045 | 13 | 10.859 | +2.141 | 7.69 | 1.22 |
| Cu1 | 1 | 0.134 0.607 0.784 | 11 | 10.354 | +0.646 | 13.65 | 1.48 |
| Cu2 | 1 | 0.173 0.042 0.880 | 11 | 10.416 | +0.584 | 13.88 | 1.49 |
| Cu3 | 1 | 0.729 0.505 0.021 | 11 | 10.253 | +0.747 | 13.10 | 1.46 |
| Cu4 | 1 | 0.785 0.503 0.483 | 11 | 10.235 | +0.765 | 12.06 | 1.42 |
| Cu5 | 1 | 0.968 0.340 0.953 | 11 | 10.394 | +0.606 | 13.85 | 1.49 |
| Cu6 | 1 | 0.359 0.359 0.722 | 11 | 10.353 | +0.647 | 12.27 | 1.43 |
| Cu7 | 1 | 0.467 0.284 0.456 | 11 | 10.368 | +0.632 | 12.69 | 1.45 |
| Cu8 | 1 | 0.541 0.624 0.556 | 11 | 10.424 | +0.576 | 13.56 | 1.48 |
| Cu9 | 1 | 0.039 0.152 0.677 | 11 | 10.224 | +0.776 | 11.41 | 1.40 |
| Cu10 | 1 | 0.107 0.183 0.144 | 11 | 10.259 | +0.741 | 11.82 | 1.41 |
| Cu11 | 1 | 0.291 0.034 0.623 | 11 | 10.468 | +0.532 | 13.31 | 1.47 |
| Cu12 | 1 | 0.706 0.051 0.377 | 11 | 10.384 | +0.616 | 13.14 | 1.46 |
| Cu13 | 1 | 0.798 0.959 0.109 | 11 | 10.399 | +0.601 | 13.29 | 1.47 |
| Cu14 | 1 | 0.858 0.322 0.221 | 11 | 10.396 | +0.604 | 13.35 | 1.47 |
| Cu15 | 1 | 0.397 0.831 0.374 | 11 | 10.259 | +0.741 | 13.13 | 1.46 |
| Cu16 | 1 | 0.461 0.818 0.801 | 11 | 10.217 | +0.783 | 12.86 | 1.45 |
| Cu17 | 1 | 0.638 0.674 0.271 | 11 | 10.381 | +0.619 | 14.01 | 1.50 |
| Cu18 | 1 | 0.067 0.759 0.035 | 11 | 10.347 | +0.653 | 13.29 | 1.47 |
| As1 | 1 | 0.651 0.227 0.722 | 15 | 12.238 | +2.762 | 7.78 | 1.23 |
| As2 | 1 | 0.181 0.421 0.446 | 15 | 12.232 | +2.768 | 7.70 | 1.22 |
| As3 | 1 | 0.989 0.907 0.381 | 15 | 12.240 | +2.760 | 7.84 | 1.23 |
| P | 1 | 0.855 0.746 0.778 | 5 | 1.262 | +3.737 | 2.99 | 0.89 |
| O1 | 1 | 0.929 0.612 0.701 | 6 | 7.441 | -1.441 | 13.81 | 1.49 |
| O2 | 1 | 0.837 0.224 0.791 | 6 | 7.184 | -1.184 | 13.69 | 1.48 |
| O3 | 1 | 0.565 0.364 0.817 | 6 | 7.157 | -1.157 | 13.44 | 1.47 |
| O4 | 1 | 0.317 0.133 0.032 | 6 | 7.143 | -1.143 | 13.72 | 1.49 |
| O5 | 1 | 0.659 0.302 0.117 | 6 | 7.151 | -1.151 | 12.66 | 1.45 |
| O6 | 1 | 0.506 0.019 0.697 | 6 | 7.197 | -1.197 | 13.17 | 1.46 |
| O7 | 1 | 0.846 0.722 0.942 | 6 | 7.419 | -1.419 | 11.90 | 1.42 |
| O8 | 1 | 0.678 0.276 0.547 | 6 | 7.181 | -1.181 | 11.67 | 1.41 |
| O9 | 1 | 0.260 0.271 0.358 | 6 | 7.171 | -1.171 | 13.59 | 1.48 |
| O10 | 1 | 0.167 0.895 0.456 | 6 | 7.176 | -1.176 | 14.36 | 1.51 |
| O11 | 1 | 0.912 0.060 0.467 | 6 | 7.181 | -1.181 | 13.31 | 1.47 |
| O12 | 1 | 0.682 0.732 0.717 | 6 | 7.446 | -1.446 | 13.96 | 1.49 |
| O13 | 1 | 0.977 0.937 0.768 | 6 | 7.411 | -1.411 | 12.42 | 1.44 |
| O14 | 1 | 0.834 0.705 0.380 | 6 | 7.197 | -1.197 | 12.68 | 1.45 |
| O15 | 1 | 0.159 0.383 0.625 | 6 | 7.178 | -1.178 | 11.54 | 1.40 |
| O16 | 1 | 0.003 0.943 0.201 | 6 | 7.190 | -1.190 | 11.76 | 1.41 |
| O17 | 1 | 0.605 0.946 0.999 | 6 | 7.145 | -1.145 | 13.54 | 1.48 |
| O18 | 1 | 0.492 0.580 0.120 | 6 | 6.995 | -0.995 | 14.15 | 1.50 |
| O19 | 1 | 0.285 0.796 0.116 | 6 | 7.129 | -1.129 | 12.98 | 1.46 |
| O20 | 1 | 0.002 0.440 0.380 | 6 | 7.179 | -1.179 | 14.07 | 1.50 |
| O21 | 1 | 0.339 0.622 0.460 | 6 | 7.199 | -1.199 | 12.83 | 1.45 |
| O22 | 1 | 0.144 0.414 0.089 | 6 | 7.079 | -1.079 | 12.48 | 1.44 |
| O23 | 1 | 0.491 0.057 0.314 | 6 | 7.168 | -1.168 | 11.44 | 1.40 |
| O24 | 1 | 0.339 0.593 0.858 | 6 | 7.092 | -1.092 | 11.62 | 1.41 |

For an error bar the charges were found again in r²SCAN with lighter settings: 500 eV, a 2×2×2 mesh, a grid of 100×96×120 points and no rVV10.

```
* Integrated atomic properties
# Integrable properties 1 to 4
# Id   cp   ncp   Name  Z   mult     Volume            Pop             Lap          electrons
  1    1    1      O    8   --   9.30715659E+01  9.54455948E+00  1.52802131E-01  7.43526505E+00
  2    2    2      O    8   --   9.24633746E+01  9.14206207E+00  3.13680262E-01  7.18285930E+00
  3    3    3      O    8   --   9.06765411E+01  9.14813195E+00  2.84297287E-02  7.15515565E+00
  4    4    4      O    8   --   9.26039455E+01  9.16906411E+00 -3.83317716E-01  7.14069698E+00
  5    5    5      O    8   --   8.52266153E+01  9.46637956E+00  9.97517172E-03  7.14683541E+00
  6    6    6      O    8   --   8.87237238E+01  9.13091118E+00  1.13907659E+00  7.19297580E+00
  7    7    7      O    8   --   8.03297710E+01  9.38027695E+00 -4.22037184E-01  7.41617362E+00
  8    8    8      O    8   --   7.88008974E+01  9.11375851E+00 -2.08064908E-01  7.18002844E+00
  9    9    9      O    8   --   9.16971234E+01  9.50168547E+00 -3.77693225E-02  7.16856720E+00
  10   10   10     O    8   --   9.69044007E+01  9.15728434E+00  1.51940045E-01  7.17446434E+00
  11   11   11     O    8   --   8.97676128E+01  9.21144441E+00  4.50657284E-01  7.17854194E+00
  12   12   12     O    8   --   9.42143865E+01  9.55716275E+00  8.64149106E-02  7.44074811E+00
  13   13   13     O    8   --   8.35588809E+01  9.47835265E+00 -1.55884183E-01  7.40381991E+00
  14   14   14     O    8   --   8.53331134E+01  9.10262300E+00 -8.24989647E-01  7.19226165E+00
  15   15   15     O    8   --   7.78928971E+01  9.35182768E+00  1.72587701E-01  7.17733663E+00
  16   16   16     O    8   --   7.94469285E+01  9.15181947E+00 -1.91171159E+00  7.18906975E+00
  17   17   17     O    8   --   9.14020845E+01  9.13437163E+00 -2.28737095E-01  7.14228095E+00
  18   18   18     O    8   --   9.54242206E+01  8.93228510E+00 -2.24790137E-01  6.99085250E+00
  19   19   19     O    8   --   8.74923899E+01  9.07311855E+00  6.94892668E-01  7.12402039E+00
  20   20   20     O    8   --   9.49698765E+01  9.13245908E+00  9.52257804E-01  7.17727442E+00
  21   21   21     O    8   --   8.63370176E+01  9.22280139E+00 -2.94139013E-01  7.19424443E+00
  22   22   22     O    8   --   8.39675201E+01  9.01159774E+00 -6.67235191E-01  7.07253513E+00
  23   23   23     O    8   --   7.72065500E+01  9.11721886E+00 -9.00595070E-02  7.16579242E+00
  24   24   24     O    8   --   7.83783798E+01  9.44431053E+00  2.34818381E-01  7.08664224E+00
  25   25   25     P    15  --   2.04567311E+01  1.06335182E+01 -4.34880354E-02  1.28092765E+00
  26   26   26     V    23  --   5.22127515E+01  1.96925654E+01 -4.52863162E-01  1.08746478E+01
  27   27   27     Cu   29  --   9.21374182E+01  2.74413673E+01 -1.78573794E-01  1.03553110E+01
  28   28   28     Cu   29  --   9.37734896E+01  2.71071226E+01 -1.32334853E-01  1.04184258E+01
  29   29   29     Cu   29  --   8.83387968E+01  2.67020672E+01  1.55708632E-01  1.02535675E+01
  30   30   30     Cu   29  --   8.14597206E+01  2.71641932E+01  6.87137621E-02  1.02369350E+01
  31   31   31     Cu   29  --   9.35953739E+01  2.69682747E+01 -1.86051572E-01  1.03970218E+01
  32   32   32     Cu   29  --   8.27663232E+01  2.69436158E+01  3.80324005E-01  1.03531680E+01
  33   33   33     Cu   29  --   8.56166618E+01  2.72732335E+01  1.74311029E-01  1.03677613E+01
  34   34   34     Cu   29  --   9.14983412E+01  2.95121370E+01  9.27094313E-01  1.04244883E+01
  35   35   35     Cu   29  --   7.69987765E+01  2.69879629E+01  9.21779916E-02  1.02253487E+01
  36   36   36     Cu   29  --   7.96920507E+01  2.69245185E+01  2.13487996E-01  1.02590800E+01
  37   37   37     Cu   29  --   8.97961266E+01  2.90936099E+01 -1.46039682E+00  1.04672512E+01
  38   38   38     Cu   29  --   8.86615064E+01  2.73093044E+01 -7.46746538E-01  1.03848208E+01
  39   39   39     Cu   29  --   8.96477938E+01  3.16363487E+01  1.98546399E+00  1.04001274E+01
  40   40   40     Cu   29  --   9.01023437E+01  2.73506465E+01 -3.12145730E-01  1.03970866E+01
  41   41   41     Cu   29  --   8.86102806E+01  2.89403702E+01  8.11840763E-01  1.02607061E+01
  42   42   42     Cu   29  --   8.67434198E+01  2.70466869E+01  3.97373929E-02  1.02191577E+01
  43   43   43     Cu   29  --   9.46508405E+01  2.70083659E+01 -4.06797826E-01  1.03831630E+01
  44   44   44     Cu   29  --   8.96624715E+01  2.80241265E+01  5.23511843E-01  1.03471235E+01
  45   45   45     As   33  --   5.26288494E+01  2.92705524E+01  2.39262321E-02  1.22437578E+01
  46   46   46     As   33  --   5.21143324E+01  2.87100486E+01 -6.40701947E-01  1.22393403E+01
  47   47   47     As   33  --   5.30710406E+01  3.15815099E+01 -7.57421572E-01  1.22468850E+01
  48   48   48     Ta   73  --   7.28154333E+01  6.46151307E+01  9.82426705E-01  1.02354496E+01
------------------------------------------------------------------------------------------------
  Sum                            3.98294069E+03  9.05612783E+02 -3.86735088E-12  4.17999994E+02
```

critic2 took 4.4 s, reading the grids included, with 16 threads (AMD EPYC).

Then they were found with those settings in the hybrid HSE06.

```
       N       E                     dE             d eps       ncg     rms          rms(c)
DAV:   1    -0.337983330101E+03   -0.33798E+03   -0.11323E+01  6660   0.284E+01    0.744E+01
DAV:   2    -0.337704396486E+03    0.27893E+00   -0.43323E+00  5608   0.190E+01    0.793E+01
DAV:   3    -0.337769112736E+03   -0.64716E-01   -0.95167E-01  6532   0.574E+00    0.928E+01
DAV:   4    -0.337746669789E+03    0.22443E-01   -0.25801E-01  6696   0.396E+00    0.832E+01
DAV:   5    -0.337748822017E+03   -0.21522E-02   -0.57777E-02  6572   0.134E+00    0.722E+01
DAV:   6    -0.337741661408E+03    0.71606E-02   -0.56637E-03  3188   0.103E+00    0.577E+01
DAV:   7    -0.337740253061E+03    0.14083E-02   -0.72508E-03  4012   0.551E-01    0.462E+01
DAV:   8    -0.337738855298E+03    0.13978E-02   -0.16307E-03  2544   0.497E-01    0.363E+01
DAV:   9    -0.337738386123E+03    0.46918E-03   -0.20384E-03  2452   0.301E-01    0.291E+01
DAV:  10    -0.337738109570E+03    0.27655E-03   -0.81658E-04  2176   0.306E-01    0.223E+01
DAV:  11    -0.337737993418E+03    0.11615E-03   -0.72769E-04  2136   0.274E-01    0.173E+01
DAV:  12    -0.337737963340E+03    0.30078E-04   -0.71289E-04  2112   0.269E-01    0.140E+01
DAV:  13    -0.337737985790E+03   -0.22450E-04   -0.67233E-04  2080   0.248E-01    0.118E+01
DAV:  14    -0.337738015170E+03   -0.29380E-04   -0.45177E-04  2020   0.231E-01
   1 F= -.33773802E+03 E0= -.33773802E+03  d E =-.139416E-11
```

```
* Integrated atomic properties
# Integrable properties 1 to 4
# Id   cp   ncp   Name  Z   mult     Volume            Pop             Lap          electrons
  1    1    1      O    8   --   9.36258220E+01  9.54577738E+00  2.08474985E-01  7.43650846E+00
  2    2    2      O    8   --   9.33596242E+01  9.15780085E+00  3.20854254E-01  7.19888828E+00
  3    3    3      O    8   --   9.14633256E+01  9.16471488E+00  4.35498044E-02  7.17193582E+00
  4    4    4      O    8   --   9.33649149E+01  9.18358682E+00 -3.68208505E-01  7.15474124E+00
  5    5    5      O    8   --   8.61521350E+01  9.47851375E+00  1.74867171E-01  7.15888370E+00
  6    6    6      O    8   --   8.98732395E+01  9.14509645E+00  7.06302293E-01  7.20806584E+00
  7    7    7      O    8   --   8.08645830E+01  9.38068530E+00 -3.98573208E-01  7.41627482E+00
  8    8    8      O    8   --   7.95713030E+01  9.12787312E+00 -2.88772941E-01  7.19395572E+00
  9    9    9      O    8   --   9.25348318E+01  9.51878742E+00  5.74095632E-02  7.18575638E+00
  10   10   10     O    8   --   9.78552742E+01  9.17350948E+00  3.00555698E-02  7.19091864E+00
  11   11   11     O    8   --   9.06005028E+01  9.22619814E+00  1.66192615E-01  7.19357085E+00
  12   12   12     O    8   --   9.47518026E+01  9.55774787E+00  6.75478099E-02  7.44180413E+00
  13   13   13     O    8   --   8.41037374E+01  9.47700269E+00 -2.27657126E-01  7.40237748E+00
  14   14   14     O    8   --   8.64074177E+01  9.11630217E+00 -8.14084430E-01  7.20635225E+00
  15   15   15     O    8   --   7.86490441E+01  9.36518417E+00  1.38183936E-01  7.19090198E+00
  16   16   16     O    8   --   8.03034662E+01  9.16577213E+00 -1.87214570E+00  7.20302654E+00
  17   17   17     O    8   --   9.19695061E+01  9.14610050E+00 -1.60106117E-01  7.15405105E+00
  18   18   18     O    8   --   9.58006560E+01  8.93060261E+00 -2.67070083E-01  6.99082559E+00
  19   19   19     O    8   --   8.78935711E+01  9.08011718E+00  7.03657335E-01  7.13176672E+00
  20   20   20     O    8   --   9.59211376E+01  9.14850423E+00  9.80873371E-01  7.19362305E+00
  21   21   21     O    8   --   8.73925972E+01  9.23699899E+00 -3.51519608E-01  7.20875784E+00
  22   22   22     O    8   --   8.46978733E+01  9.02078081E+00 -1.00421299E+00  7.08215451E+00
  23   23   23     O    8   --   7.78921047E+01  9.12704361E+00 -7.48768675E-02  7.17495999E+00
  24   24   24     O    8   --   7.89134529E+01  9.44631891E+00  1.80749963E-01  7.08963505E+00
  25   25   25     P    15  --   2.04712795E+01  1.06431959E+01 -5.37385319E-02  1.29059710E+00
  26   26   26     V    23  --   5.16775153E+01  1.96010207E+01 -4.37271063E-01  1.07869917E+01
  27   27   27     Cu   29  --   9.12883539E+01  2.74433770E+01 -2.00377107E-01  1.03572191E+01
  28   28   28     Cu   29  --   9.31983585E+01  2.71009976E+01 -1.32655977E-02  1.04126423E+01
  29   29   29     Cu   29  --   8.77773573E+01  2.67225725E+01  9.61749755E-02  1.02732847E+01
  30   30   30     Cu   29  --   8.09625880E+01  2.71829254E+01  6.12515676E-02  1.02556086E+01
  31   31   31     Cu   29  --   9.29073214E+01  2.69648612E+01 -1.27662848E-01  1.03934443E+01
  32   32   32     Cu   29  --   8.22762854E+01  2.69469871E+01  3.38703933E-01  1.03575464E+01
  33   33   33     Cu   29  --   8.49468072E+01  2.72730097E+01  9.92804331E-02  1.03678558E+01
  34   34   34     Cu   29  --   9.04409675E+01  2.94977765E+01  1.17128015E+00  1.04105758E+01
  35   35   35     Cu   29  --   7.66127160E+01  2.70098929E+01 -4.68704335E-02  1.02469320E+01
  36   36   36     Cu   29  --   7.91968813E+01  2.69459673E+01  1.71704473E-01  1.02797027E+01
  37   37   37     Cu   29  --   8.85380728E+01  2.90702156E+01 -1.17869169E+00  1.04447697E+01
  38   38   38     Cu   29  --   8.79141991E+01  2.73081095E+01 -5.47303483E-01  1.03842352E+01
  39   39   39     Cu   29  --   8.88794176E+01  3.16305151E+01  2.12395356E+00  1.03949980E+01
  40   40   40     Cu   29  --   8.93471860E+01  2.73484596E+01 -4.83297965E-01  1.03952434E+01
  41   41   41     Cu   29  --   8.79358975E+01  2.89594369E+01  1.18002431E+00  1.02797296E+01
  42   42   42     Cu   29  --   8.63343930E+01  2.70840368E+01  7.87838376E-02  1.02495467E+01
  43   43   43     Cu   29  --   9.38897328E+01  2.70089216E+01 -4.98198596E-01  1.03832346E+01
  44   44   44     Cu   29  --   8.87882314E+01  2.80284268E+01  7.90008511E-01  1.03509424E+01
  45   45   45     As   33  --   5.11969082E+01  2.92055992E+01  7.67689732E-04  1.21774243E+01
  46   46   46     As   33  --   5.06958318E+01  2.86449121E+01 -6.53230580E-01  1.21727628E+01
  47   47   47     As   33  --   5.15941355E+01  3.15150701E+01 -7.78657595E-01  1.21790032E+01
  48   48   48     Ta   73  --   7.21083315E+01  6.45551990E+01  9.55140962E-01  1.01759676E+01
------------------------------------------------------------------------------------------------
  Sum                            3.98294069E+03  9.05612505E+02  1.35935707E-12  4.17999994E+02
```

The error bar is the root of the sum of the squares of the two changes in each element's mean. It covers the settings and the choice between these two functionals, and not the choice of how to divide space.

| Element | First run (e) | Lighter settings (e) | HSE06 (e) | ± |
| --- | --- | --- | --- | --- |
| Ta | +2.771 | +2.765 | +2.824 | 0.060 |
| V | +2.141 | +2.125 | +2.213 | 0.089 |
| Cu | +0.659 | +0.658 | +0.653 | 0.005 |
| As | +2.763 | +2.757 | +2.824 | 0.067 |
| P | +3.737 | +3.719 | +3.709 | 0.021 |
| O | -1.200 | -1.197 | -1.208 | 0.011 |

Hirshfeld's rule divides space otherwise. It shares the density at each point among the atoms in proportion to their free, neutral densities, and usually gives smaller charges. Here it was applied to the smooth valence density of the first run.

```
* Integrated atomic properties
# Integrable properties 1 to 4
# Id   cp   ncp   Name  Z   mult     Volume            Pop             Lap          electrons
  1    1    1      O    8   --   5.81929257E+01  8.28014903E+00 -2.27833992E+00  6.27706048E+00
  2    2    2      O    8   --   5.89377274E+01  8.29879952E+00 -1.90204882E+00  6.32649960E+00
  3    3    3      O    8   --   5.93780515E+01  8.28624192E+00 -1.87480584E+00  6.31514763E+00
  4    4    4      O    8   --   5.76974268E+01  8.35474701E+00 -1.86005730E+00  6.31780147E+00
  5    5    5      O    8   --   5.44871254E+01  8.41006675E+00 -1.85655874E+00  6.30843576E+00
  6    6    6      O    8   --   5.66349395E+01  8.27644073E+00 -1.91358262E+00  6.31679768E+00
  7    7    7      O    8   --   5.08579974E+01  8.23803549E+00 -2.30925984E+00  6.24901301E+00
  8    8    8      O    8   --   5.19247409E+01  8.27298838E+00 -1.95844620E+00  6.29764619E+00
  9    9    9      O    8   --   5.92339100E+01  8.26313903E+00 -1.94697790E+00  6.31971986E+00
  10   10   10     O    8   --   6.14086143E+01  8.27964268E+00 -1.88677543E+00  6.33092168E+00
  11   11   11     O    8   --   5.81416038E+01  8.29766585E+00 -1.93260633E+00  6.32396953E+00
  12   12   12     O    8   --   5.76456718E+01  8.33318384E+00 -2.29353974E+00  6.27003362E+00
  13   13   13     O    8   --   5.26076107E+01  8.25176495E+00 -2.27192442E+00  6.25584891E+00
  14   14   14     O    8   --   5.48432974E+01  8.27925254E+00 -1.90618100E+00  6.31467647E+00
  15   15   15     O    8   --   5.14206900E+01  8.49238256E+00 -1.98698531E+00  6.29398950E+00
  16   16   16     O    8   --   5.16747396E+01  8.31565009E+00 -2.01396301E+00  6.29625788E+00
  17   17   17     O    8   --   5.82834676E+01  8.31685454E+00 -1.89832855E+00  6.31734971E+00
  18   18   18     O    8   --   6.10775864E+01  8.29695184E+00 -1.59315680E+00  6.30555185E+00
  19   19   19     O    8   --   5.54272803E+01  8.28570049E+00 -1.97045070E+00  6.31091124E+00
  20   20   20     O    8   --   6.02223469E+01  8.28435393E+00 -1.89089104E+00  6.32884657E+00
  21   21   21     O    8   --   5.50682166E+01  8.27801846E+00 -1.88584679E+00  6.31231409E+00
  22   22   22     O    8   --   5.44195435E+01  8.29973115E+00 -1.69592113E+00  6.30989645E+00
  23   23   23     O    8   --   5.03001878E+01  8.40928991E+00 -1.90625221E+00  6.29929741E+00
  24   24   24     O    8   --   5.16425407E+01  8.28804996E+00 -1.71066261E+00  6.29806212E+00
  25   25   25     P    15  --   9.99815181E+01  1.43572943E+01  6.22017036E+00  4.61027821E+00
  26   26   26     V    23  --   1.31187513E+02  2.17155924E+01  4.51815175E+00  1.25709073E+01
  27   27   27     Cu   29  --   1.07297272E+02  3.27657528E+01  8.22960310E-01  1.07770325E+01
  28   28   28     Cu   29  --   1.05231166E+02  2.87042885E+01  7.21477655E-01  1.08038036E+01
  29   29   29     Cu   29  --   1.08508836E+02  2.76333039E+01  1.16726540E+00  1.07522869E+01
  30   30   30     Cu   29  --   1.04399838E+02  2.76075829E+01  1.28037871E+00  1.07657327E+01
  31   31   31     Cu   29  --   1.06610645E+02  2.82410977E+01  7.37759836E-01  1.07908682E+01
  32   32   32     Cu   29  --   9.88465370E+01  4.19886961E+01  8.17263160E-01  1.07956062E+01
  33   33   33     Cu   29  --   1.01009273E+02  3.08464723E+01  9.45464716E-01  1.08040703E+01
  34   34   34     Cu   29  --   1.06759949E+02  3.71148830E+01  7.66236278E-01  1.08184454E+01
  35   35   35     Cu   29  --   9.97502072E+01  2.74495765E+01  1.29878695E+00  1.07623095E+01
  36   36   36     Cu   29  --   9.96274469E+01  2.91534453E+01  1.14271236E+00  1.07679170E+01
  37   37   37     Cu   29  --   1.04913358E+02  3.11756410E+01  8.33887224E-01  1.08414693E+01
  38   38   38     Cu   29  --   1.03864319E+02  2.80138772E+01  8.70986499E-01  1.08049409E+01
  39   39   39     Cu   29  --   1.04047659E+02  2.83016309E+01  8.13415774E-01  1.07947741E+01
  40   40   40     Cu   29  --   1.05212706E+02  2.96098789E+01  8.09575099E-01  1.08049898E+01
  41   41   41     Cu   29  --   1.09057372E+02  2.84598168E+01  1.07446352E+00  1.07552583E+01
  42   42   42     Cu   29  --   1.08432532E+02  2.78522199E+01  1.15710724E+00  1.07449858E+01
  43   43   43     Cu   29  --   1.10020913E+02  2.81375339E+01  7.66121245E-01  1.07946327E+01
  44   44   44     Cu   29  --   1.04688099E+02  4.40384752E+01  6.44239173E-01  1.07693168E+01
  45   45   45     As   33  --   1.20017134E+02  3.62371978E+01  4.54339500E+00  1.43161622E+01
  46   46   46     As   33  --   1.20232335E+02  3.10958312E+01  4.63931365E+00  1.43142241E+01
  47   47   47     As   33  --   1.22745062E+02  3.26822032E+01  4.58971041E+00  1.43164444E+01
  48   48   48     Ta   73  --   1.58970758E+02  7.49596428E+01  5.56271994E+00  1.24275002E+01
------------------------------------------------------------------------------------------------
  Sum                            3.98294069E+03  9.67531035E+02 -2.11461959E-10  4.18000005E+02
```

critic2 took 14.7 s, reading the grids included, with 16 threads (AMD EPYC).

| Element | Valence | Mean N | Hirshfeld charge (e) | Bader charge (e) |
| --- | --- | --- | --- | --- |
| Ta | 13 | 12.428 | +0.572 | +2.771 |
| V | 13 | 12.571 | +0.429 | +2.141 |
| Cu | 11 | 10.786 | +0.214 | +0.659 |
| As | 15 | 14.316 | +0.684 | +2.763 |
| P | 5 | 4.610 | +0.390 | +3.737 |
| O | 6 | 6.304 | -0.304 | -1.200 |

The nominal charges are oxidation states that were assumed with the composition, and not calculated, so they need not be this structure's. Against them the mean Bader charges are Ta +2.77 for +5 (55%), V +2.14 for +5 (43%), Cu +0.66 for +1 (66%), As +2.76 for +5 (55%), P +3.74 for +5 (75%) and O -1.20 for -2 (60%).

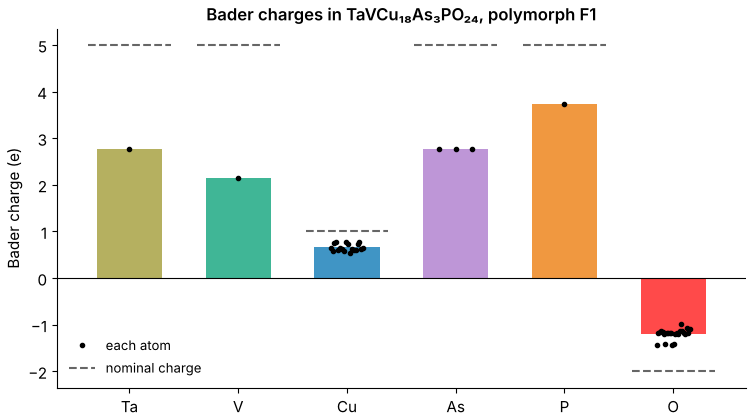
Ordering F1-7 (P1). The Bader charge of each atom (dots) and each element's mean (bars), with the assumed nominal charges (dashed).

Neighbours are pairs with no third atom in the sphere that they span, and within 1.2 times either atom's nearest distance, with each distance scaled by the two covalent radii. A contact with under a fifth of the density of the densest one between the same elements is left out, as is one whose line dips twice. Along each pair's straight line the density of all electrons was interpolated, and its least value found. That lies close to the bond critical point of an unbent bond. It is low where closed shells touch, and higher where electrons are shared. Its place divides the distance into two radii.

| Pair | Distance (Å) | In the cell | Least density (e/Å³) | First radius (Å) | Second radius (Å) |
| --- | --- | --- | --- | --- | --- |
| P–O12 | 1.510 | 1 | 1.591 | 0.62 | 0.89 |
| P–O1 | 1.534 | 1 | 1.537 | 0.61 | 0.92 |
| P–O13 | 1.545 | 1 | 1.447 | 0.62 | 0.93 |
| P–O7 | 1.575 | 1 | 1.394 | 0.63 | 0.94 |
| As3–O10 | 1.667 | 1 | 1.442 | 0.80 | 0.87 |
| As2–O20 | 1.670 | 1 | 1.429 | 0.80 | 0.87 |
| As1–O2 | 1.681 | 1 | 1.393 | 0.81 | 0.87 |
| As1–O3 | 1.690 | 1 | 1.385 | 0.81 | 0.88 |
| As2–O9 | 1.694 | 1 | 1.373 | 0.81 | 0.88 |
| As3–O11 | 1.698 | 1 | 1.362 | 0.82 | 0.88 |
| As3–O14 | 1.709 | 1 | 1.305 | 0.82 | 0.89 |
| As2–O21 | 1.710 | 1 | 1.305 | 0.82 | 0.89 |
| As1–O6 | 1.711 | 1 | 1.310 | 0.82 | 0.89 |
| As1–O8 | 1.731 | 1 | 1.255 | 0.83 | 0.90 |
| As2–O15 | 1.736 | 1 | 1.245 | 0.83 | 0.90 |
| As3–O16 | 1.746 | 1 | 1.220 | 0.84 | 0.91 |
| V–O18 | 1.682 | 1 | 1.446 | 0.86 | 0.82 |
| V–O22 | 1.756 | 1 | 1.179 | 0.90 | 0.86 |
| V–O19 | 1.764 | 1 | 1.183 | 0.90 | 0.86 |
| V–O24 | 1.770 | 1 | 1.165 | 0.90 | 0.87 |
| Ta–O4 | 1.857 | 1 | 1.221 | 0.98 | 0.87 |
| Ta–O17 | 1.864 | 1 | 1.237 | 0.99 | 0.88 |
| Ta–O5 | 1.887 | 1 | 1.123 | 1.00 | 0.89 |
| Ta–O23 | 1.922 | 1 | 1.058 | 1.02 | 0.90 |
| Cu2–O4 | 1.802 | 1 | 0.877 | 0.88 | 0.92 |
| Cu17–O18 | 1.803 | 1 | 0.869 | 0.90 | 0.90 |
| Cu5–O22 | 1.851 | 1 | 0.781 | 0.91 | 0.94 |
| Cu15–O21 | 1.851 | 1 | 0.745 | 0.91 | 0.94 |
| Cu2–O13 | 1.854 | 1 | 0.758 | 0.91 | 0.95 |
| Cu3–O5 | 1.860 | 1 | 0.750 | 0.91 | 0.95 |
| Cu17–O14 | 1.861 | 1 | 0.751 | 0.91 | 0.95 |
| Cu5–O2 | 1.863 | 1 | 0.730 | 0.91 | 0.95 |
| Cu15–O23 | 1.865 | 1 | 0.749 | 0.91 | 0.95 |
| Cu14–O5 | 1.868 | 1 | 0.750 | 0.92 | 0.95 |
| Cu13–O17 | 1.873 | 1 | 0.740 | 0.92 | 0.96 |
| Cu8–O12 | 1.880 | 1 | 0.697 | 0.92 | 0.96 |
| Cu1–O24 | 1.881 | 1 | 0.730 | 0.92 | 0.96 |
| Cu1–O1 | 1.885 | 1 | 0.703 | 0.92 | 0.96 |
| Cu12–O11 | 1.886 | 1 | 0.707 | 0.92 | 0.96 |
| Cu18–O19 | 1.886 | 1 | 0.725 | 0.92 | 0.96 |
| Cu12–O23 | 1.889 | 1 | 0.712 | 0.93 | 0.96 |
| Cu10–O22 | 1.890 | 1 | 0.704 | 0.93 | 0.96 |
| Cu4–O14 | 1.891 | 1 | 0.674 | 0.93 | 0.96 |
| Cu14–O20 | 1.891 | 1 | 0.687 | 0.93 | 0.96 |
| Cu16–O24 | 1.891 | 1 | 0.705 | 0.93 | 0.96 |
| Cu16–O6 | 1.892 | 1 | 0.680 | 0.93 | 0.96 |
| Cu8–O21 | 1.896 | 1 | 0.694 | 0.93 | 0.97 |
| Cu4–O8 | 1.897 | 1 | 0.681 | 0.93 | 0.97 |
| Cu9–O15 | 1.907 | 1 | 0.675 | 0.93 | 0.97 |
| Cu9–O13 | 1.909 | 1 | 0.636 | 0.94 | 0.97 |
| Cu3–O7 | 1.914 | 1 | 0.645 | 0.94 | 0.98 |
| Cu6–O3 | 1.915 | 1 | 0.667 | 0.94 | 0.98 |
| Cu7–O9 | 1.929 | 1 | 0.642 | 0.95 | 0.98 |
| Cu11–O10 | 1.934 | 1 | 0.623 | 0.95 | 0.99 |
| Cu13–O16 | 1.952 | 1 | 0.603 | 0.96 | 1.00 |
| Cu18–O7 | 1.952 | 1 | 0.601 | 0.96 | 1.00 |
| Cu11–O6 | 1.953 | 1 | 0.605 | 0.96 | 1.00 |
| Cu7–O8 | 1.960 | 1 | 0.594 | 0.96 | 1.00 |
| Cu10–O16 | 1.963 | 1 | 0.585 | 0.96 | 1.00 |
| Cu6–O15 | 1.966 | 1 | 0.583 | 0.96 | 1.00 |
| Cu10–O4 | 2.171 | 1 | 0.361 | 1.06 | 1.11 |
| Cu16–O17 | 2.195 | 1 | 0.341 | 1.08 | 1.12 |
| Cu9–O2 | 2.198 | 1 | 0.331 | 1.08 | 1.12 |
| Cu9–O11 | 2.198 | 1 | 0.338 | 1.08 | 1.12 |
| Cu6–O24 | 2.222 | 1 | 0.319 | 1.09 | 1.13 |
| Cu7–O23 | 2.223 | 1 | 0.321 | 1.09 | 1.13 |
| Cu4–O20 | 2.232 | 1 | 0.305 | 1.09 | 1.14 |
| Cu18–O16 | 2.237 | 1 | 0.309 | 1.10 | 1.14 |
| Cu2–Cu9 | 2.562 | 1 | 0.241 | 1.28 | 1.28 |
| Cu11–Cu6 | 2.568 | 1 | 0.264 | 1.26 | 1.31 |
| Cu4–Cu8 | 2.578 | 1 | 0.249 | 1.31 | 1.26 |
| Cu11–Cu9 | 2.591 | 1 | 0.251 | 1.27 | 1.32 |
| Cu12–Cu15 | 2.599 | 1 | 0.238 | 1.30 | 1.30 |
| Cu10–Cu13 | 2.612 | 1 | 0.220 | 1.31 | 1.31 |
| Cu11–Cu2 | 2.614 | 1 | 0.225 | 1.31 | 1.31 |
| Cu4–Cu7 | 2.648 | 1 | 0.214 | 1.32 | 1.32 |
| Cu6–Cu9 | 2.648 | 1 | 0.215 | 1.30 | 1.35 |
| Cu7–Cu8 | 2.672 | 1 | 0.222 | 1.34 | 1.34 |
| Cu14–Cu5 | 2.686 | 1 | 0.185 | 1.34 | 1.34 |
| Cu12–Cu14 | 2.695 | 1 | 0.195 | 1.35 | 1.35 |
| Cu11–Cu7 | 2.700 | 1 | 0.193 | 1.35 | 1.35 |
| Cu1–Cu18 | 2.708 | 1 | 0.211 | 1.35 | 1.35 |
| Cu18–Cu2 | 2.712 | 1 | 0.182 | 1.36 | 1.36 |
| Cu10–Cu14 | 2.714 | 1 | 0.189 | 1.38 | 1.33 |
| Cu12–Cu13 | 2.747 | 1 | 0.196 | 1.37 | 1.37 |
| Cu6–Cu7 | 2.748 | 1 | 0.195 | 1.37 | 1.37 |
| Cu3–Cu5 | 2.763 | 1 | 0.173 | 1.41 | 1.35 |
| Cu10–Cu2 | 2.776 | 1 | 0.169 | 1.36 | 1.42 |
| Cu1–Cu5 | 2.784 | 1 | 0.164 | 1.39 | 1.39 |
| Cu6–Cu8 | 2.786 | 1 | 0.163 | 1.39 | 1.39 |
| Cu15–Cu17 | 2.820 | 1 | 0.161 | 1.44 | 1.38 |
| Cu13–Cu17 | 2.824 | 1 | 0.153 | 1.41 | 1.41 |
| Cu17–Cu8 | 2.834 | 1 | 0.142 | 1.42 | 1.42 |
| Cu17–Cu3 | 2.840 | 1 | 0.140 | 1.42 | 1.42 |
| Cu16–Cu8 | 2.871 | 1 | 0.129 | 1.44 | 1.44 |
| Cu13–Cu14 | 2.888 | 1 | 0.156 | 1.44 | 1.44 |
| Cu14–Cu4 | 2.916 | 1 | 0.127 | 1.46 | 1.46 |
| Cu12–Cu17 | 2.969 | 1 | 0.135 | 1.48 | 1.48 |
| Cu2–Cu6 | 3.029 | 1 | 0.126 | 1.51 | 1.51 |

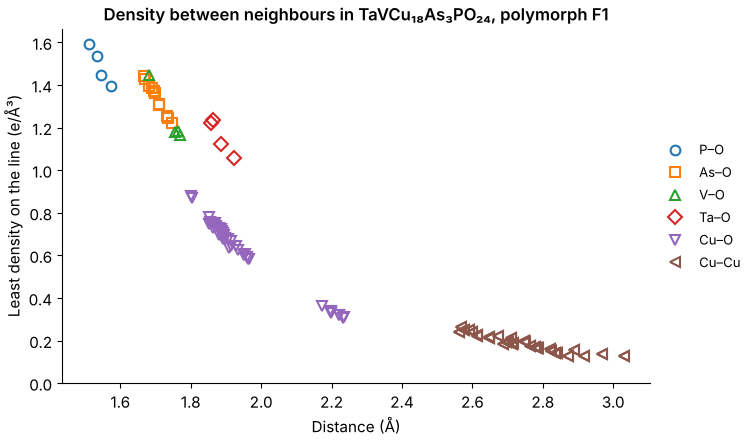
Ordering F1-7 (P1). The least electron density on the straight line between each pair of neighbours, against their distance.

This is the density in e/Å³ along the densest contact of each pair of elements, against the share of the way from the first atom to the second.

| Share | P–O, 1.51 Å | As–O, 1.67 Å | V–O, 1.68 Å | Ta–O, 1.86 Å | Cu–O, 1.80 Å | Cu–Cu, 2.57 Å |
| --- | --- | --- | --- | --- | --- | --- |
| 0.15 | 45.2 | 74.5 | 21.9 | 120 | 42.8 | 20.3 |
| 0.20 | 18 | 35.9 | 12.7 | 36.4 | 24.3 | 7.12 |
| 0.25 | 6.96 | 14.8 | 9.4 | 14.3 | 11.6 | 2.6 |
| 0.30 | 3.04 | 6.17 | 6.17 | 7.42 | 5.27 | 1.12 |
| 0.35 | 1.84 | 2.95 | 3.8 | 4.2 | 2.51 | 0.59 |
| 0.40 | 1.59 | 1.82 | 2.4 | 2.49 | 1.38 | 0.376 |
| 0.45 | 1.67 | 1.48 | 1.7 | 1.64 | 0.963 | 0.289 |
| 0.50 | 1.89 | 1.46 | 1.45 | 1.29 | 0.879 | 0.264 |
| 0.55 | 2.22 | 1.62 | 1.52 | 1.26 | 1 | 0.281 |
| 0.60 | 2.67 | 1.94 | 1.85 | 1.48 | 1.31 | 0.36 |
| 0.65 | 3.27 | 2.41 | 2.42 | 1.94 | 1.82 | 0.568 |
| 0.70 | 4.06 | 3.09 | 3.28 | 2.68 | 2.61 | 1.1 |
| 0.75 | 5.02 | 4.02 | 4.46 | 3.78 | 3.73 | 2.6 |
| 0.80 | 6.17 | 5.14 | 5.9 | 5.25 | 5.19 | 7.22 |
| 0.85 | 8.92 | 7 | 7.99 | 7.13 | 7.12 | 20.7 |

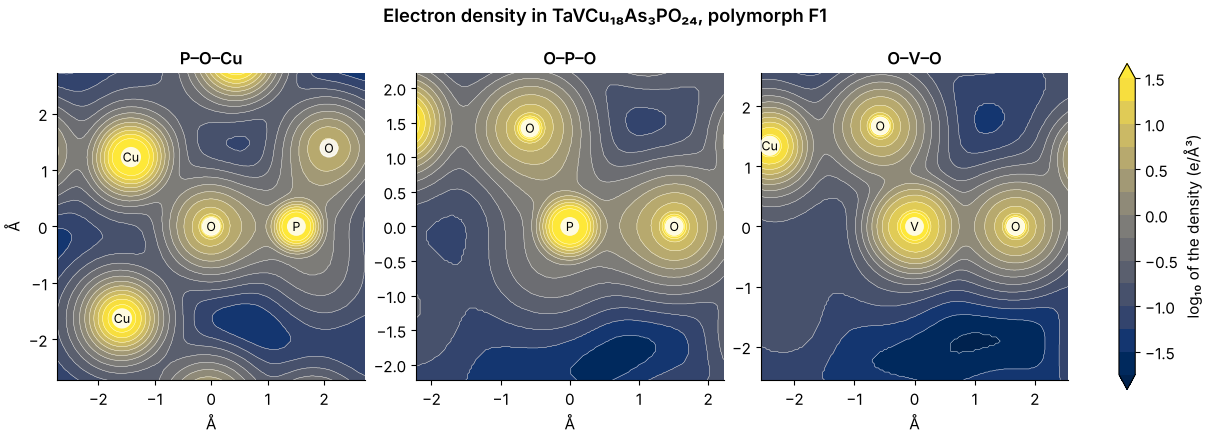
Ordering F1-7 (P1). The density of all electrons in planes through P–O–Cu, O–P–O and O–V–O, with contours a quarter of a decade apart. Atoms within 0.35 Å of a plane are labelled.

The electron localisation function, ELF, is near 1 where electrons pair, 0.5 in a uniform gas, and near 0 between closed shells. It was found from the smooth valence orbitals on a grid of 50×48×56 points, so it is only qualitative near a nucleus, and means nothing inside the cores. These are its values along the same lines.

| Share | P–O | As–O | V–O | Ta–O | Cu–O | Cu–Cu |
| --- | --- | --- | --- | --- | --- | --- |
| 0.25 | 0.30 | 0.47 | 0.72 | 0.83 | 0.02 | 0.21 |
| 0.30 | 0.52 | 0.56 | 0.70 | 0.79 | 0.06 | 0.25 |
| 0.35 | 0.69 | 0.65 | 0.59 | 0.69 | 0.10 | 0.24 |
| 0.40 | 0.78 | 0.71 | 0.42 | 0.51 | 0.13 | 0.24 |
| 0.45 | 0.82 | 0.74 | 0.29 | 0.34 | 0.17 | 0.25 |
| 0.50 | 0.84 | 0.75 | 0.29 | 0.29 | 0.27 | 0.24 |
| 0.55 | 0.85 | 0.77 | 0.45 | 0.41 | 0.50 | 0.21 |
| 0.60 | 0.84 | 0.78 | 0.65 | 0.62 | 0.73 | 0.19 |
| 0.65 | 0.81 | 0.77 | 0.78 | 0.78 | 0.82 | 0.20 |
| 0.70 | 0.76 | 0.74 | 0.80 | 0.82 | 0.83 | 0.23 |
| 0.75 | 0.67 | 0.66 | 0.76 | 0.80 | 0.80 | 0.20 |

| Pair | Mean ELF where the density is least |
| --- | --- |
| P–O | 0.80 |
| As–O | 0.74 |
| V–O | 0.31 |
| Ta–O | 0.33 |
| Cu–O | 0.17 |
| Cu–Cu | 0.16 |

Its maxima above 0.6 that lie over 0.45 Å from every nucleus mark bonding pairs, lone pairs, or the closed outer shell of an anion or a cation. One this close to a heavy atom can lie inside its core. In a void with almost no density the function is unreliable. Those over 0.5 Å beyond the nearest atom's covalent radius aren't listed. This is the highest beside each site.

| Nearest site | ELF | Fractional position | Distance (Å) | Next nearest | Its distance (Å) |
| --- | --- | --- | --- | --- | --- |
| O11 | 0.88 | 0.960 0.125 0.446 | 0.59 | As3 | 1.89 |
| O9 | 0.88 | 0.220 0.208 0.375 | 0.55 | As2 | 1.90 |
| O6 | 0.88 | 0.520 0.979 0.643 | 0.61 | As1 | 2.01 |
| O3 | 0.88 | 0.600 0.438 0.804 | 0.59 | As1 | 1.96 |
| O7 | 0.88 | 0.820 0.771 0.982 | 0.60 | Cu13 | 1.90 |
| O2 | 0.88 | 0.820 0.146 0.804 | 0.62 | As1 | 1.91 |
| O8 | 0.88 | 0.680 0.208 0.518 | 0.59 | Cu12 | 1.81 |
| O20 | 0.88 | 0.020 0.521 0.375 | 0.62 | As2 | 1.92 |
| O15 | 0.88 | 0.140 0.438 0.661 | 0.59 | Cu1 | 1.72 |
| O10 | 0.88 | 0.140 0.833 0.482 | 0.56 | As3 | 1.84 |
| O16 | 0.88 | 0.040 0.896 0.179 | 0.59 | Cu18 | 1.73 |
| O1 | 0.88 | 0.880 0.542 0.696 | 0.58 | P | 1.82 |
| O21 | 0.88 | 0.320 0.667 0.500 | 0.56 | Cu15 | 1.81 |
| O14 | 0.88 | 0.860 0.667 0.339 | 0.55 | As3 | 1.88 |
| Ta | 0.87 | 0.480 0.125 0.143 | 0.52 | O5 | 1.73 |
| O12 | 0.87 | 0.660 0.792 0.732 | 0.57 | P | 1.83 |
| O24 | 0.87 | 0.360 0.542 0.821 | 0.58 | Cu6 | 1.66 |
| O13 | 0.87 | 0.940 0.979 0.804 | 0.61 | P | 1.76 |
| O17 | 0.86 | 0.620 0.917 0.946 | 0.56 | Cu16 | 1.83 |
| O23 | 0.86 | 0.480 0.104 0.357 | 0.56 | Cu7 | 1.68 |
| O19 | 0.86 | 0.320 0.875 0.125 | 0.60 | Ta | 1.79 |
| O22 | 0.86 | 0.140 0.458 0.143 | 0.60 | V | 1.83 |
| O4 | 0.86 | 0.340 0.208 0.018 | 0.60 | Cu2 | 1.97 |
| O5 | 0.86 | 0.620 0.333 0.161 | 0.61 | Cu3 | 1.99 |
| O18 | 0.85 | 0.460 0.500 0.125 | 0.62 | V | 1.82 |
| V | 0.82 | 0.320 0.542 0.018 | 0.51 | O24 | 1.59 |

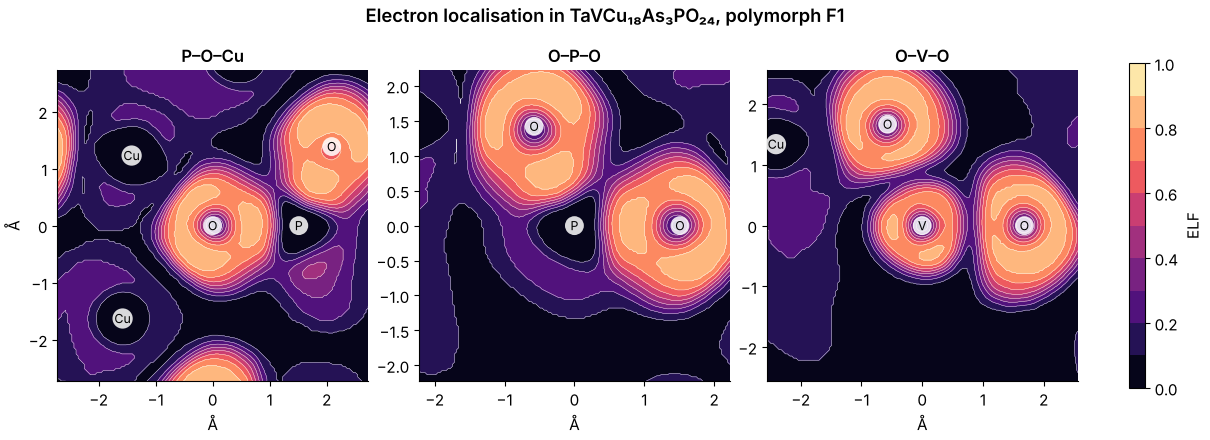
Ordering F1-7 (P1). The electron localisation function of the valence electrons in planes through P–O–Cu, O–P–O and O–V–O. Atoms within 0.35 Å of a plane are labelled, and values inside their cores mean nothing. Any specks or ragged edges where the density is low are numerical noise.

VASP averages an electron's electrostatic energy in the smooth density over a small sphere round each nucleus. Between atoms of one element, a lower energy tends to bind the core electrons more tightly. It isn't a core level, which also feels exchange and correlation, and the true shape of the atom's own shells inside its sphere. So calculated core levels can split by more or less. These are VASP's values in eV, with the atoms in order of atomic number.

```
 average (electrostatic) potential at core
       1-121.0660       2-121.2764       3-121.0770       4-120.7971       5-121.0573
       6-121.3910       7-121.7380       8-121.6221       9-121.1993      10-121.1382
      11-121.2942      12-121.0139      13-121.6749      14-121.6350      15-121.7528
      16-121.8523      17-120.6455      18-121.1230      19-121.1602      20-121.1961
      21-121.6070      22-121.4714      23-121.3196      24-121.5812      25-136.5108
      26-104.3215      27 -60.3056      28 -60.6388      29 -59.9168      30 -59.9294
      31 -60.5274      32 -60.3431      33 -60.1867      34 -60.0720      35 -60.2165
      36 -60.1079      37 -59.9352      38 -60.2950      39 -60.3280      40 -60.2079
      41 -59.9833      42 -59.7088      43 -60.3805      44 -60.3159      45 -40.1417
      46 -40.2179      47 -40.2576      48 -97.3707
```

| Site | Energy at the core (eV) | Below the element's mean (eV) | Madelung potential of the Bader charges (V) | Of the nominal charges (V) |
| --- | --- | --- | --- | --- |
| Ta | -97.371 | 0.00 | -27.38 | -48.75 |
| V | -104.322 | 0.00 | -24.01 | -50.53 |
| Cu1 | -60.306 | +0.12 | -7.68 | -11.81 |
| Cu2 | -60.639 | +0.45 | -6.72 | -11.70 |
| Cu3 | -59.917 | -0.27 | -10.40 | -16.19 |
| Cu4 | -59.929 | -0.26 | -10.75 | -16.31 |
| Cu5 | -60.527 | +0.34 | -6.81 | -11.66 |
| Cu6 | -60.343 | +0.15 | -7.16 | -11.53 |
| Cu7 | -60.187 | 0.00 | -7.26 | -12.03 |
| Cu8 | -60.072 | -0.12 | -7.28 | -12.58 |
| Cu9 | -60.217 | +0.03 | -10.43 | -15.06 |
| Cu10 | -60.108 | -0.08 | -9.60 | -14.59 |
| Cu11 | -59.935 | -0.25 | -5.86 | -10.76 |
| Cu12 | -60.295 | +0.11 | -7.21 | -12.16 |
| Cu13 | -60.328 | +0.14 | -6.47 | -11.13 |
| Cu14 | -60.208 | +0.02 | -7.20 | -12.80 |
| Cu15 | -59.983 | -0.21 | -10.65 | -15.76 |
| Cu16 | -59.709 | -0.48 | -11.20 | -16.19 |
| Cu17 | -60.380 | +0.19 | -7.45 | -12.96 |
| Cu18 | -60.316 | +0.13 | -7.23 | -10.55 |
| As1 | -40.142 | -0.06 | -30.27 | -53.74 |
| As2 | -40.218 | +0.01 | -30.56 | -53.68 |
| As3 | -40.258 | +0.05 | -30.17 | -53.14 |
| P | -136.511 | 0.00 | -43.09 | -59.62 |
| O1 | -121.066 | -0.25 | +21.33 | +28.43 |
| O2 | -121.276 | -0.04 | +14.76 | +25.20 |
| O3 | -121.077 | -0.24 | +15.09 | +26.10 |
| O4 | -120.797 | -0.52 | +13.57 | +23.84 |
| O5 | -121.057 | -0.26 | +14.32 | +24.03 |
| O6 | -121.391 | +0.07 | +15.32 | +26.05 |
| O7 | -121.738 | +0.42 | +21.02 | +27.95 |
| O8 | -121.622 | +0.30 | +14.97 | +25.20 |
| O9 | -121.199 | -0.12 | +15.20 | +26.61 |
| O10 | -121.138 | -0.18 | +14.28 | +25.30 |
| O11 | -121.294 | -0.03 | +15.55 | +26.89 |
| O12 | -121.014 | -0.31 | +20.64 | +26.87 |
| O13 | -121.675 | +0.35 | +21.65 | +29.18 |
| O14 | -121.635 | +0.31 | +15.88 | +26.66 |
| O15 | -121.753 | +0.43 | +15.17 | +25.82 |
| O16 | -121.852 | +0.53 | +15.61 | +26.67 |
| O17 | -120.645 | -0.67 | +14.28 | +25.20 |
| O18 | -121.123 | -0.20 | +11.56 | +25.55 |
| O19 | -121.160 | -0.16 | +14.81 | +29.77 |
| O20 | -121.196 | -0.12 | +14.31 | +24.87 |
| O21 | -121.607 | +0.29 | +15.42 | +26.45 |
| O22 | -121.471 | +0.15 | +13.89 | +28.03 |
| O23 | -121.320 | 0.00 | +14.16 | +23.98 |
| O24 | -121.581 | +0.26 | +13.27 | +26.36 |

The Madelung potentials are Ewald sums over point charges at the other nuclei. A higher one binds electrons more tightly, but it leaves out the atom's own charge and the shapes of its neighbours, so it need not follow small shifts. Their energy, E = ½ Σ qV, is -11.43 eV per atom with the Bader charges and -32.24 with the nominal ones.

### Ordering F1-1 (P1)

The cell has 48 atoms, and these vectors in Å, which fix the axes x, y and z and all fractional coordinates: a₁ = (8.0051, -0.0019, -0.0039); a₂ = (-2.6371, 7.8723, -0.0034); a₃ = (-0.8939, -0.3440, 9.3489). The density is that of r²SCAN+rVV10 in VASP at 600 eV, on a 3×2×2 mesh of k-points, and is tabulated on a grid of 120×120×144 points.

```
       N       E                     dE             d eps       ncg     rms          rms(c)
DAV:   1    -0.501826097120E+03   -0.50183E+03   -0.12317E+01  6856   0.435E+01    0.357E+01
DAV:   2    -0.503908506264E+03   -0.20824E+01   -0.16665E+01  6064   0.643E+01    0.361E+01
DAV:   3    -0.501453836645E+03    0.24547E+01   -0.22529E+01  6232   0.791E+01    0.232E+01
DAV:   4    -0.501317699654E+03    0.13614E+00   -0.52133E+00  5960   0.347E+01    0.159E+01
DAV:   5    -0.499947650889E+03    0.13700E+01   -0.82601E+00  4640   0.225E+01    0.593E+00
DAV:   6    -0.499600544919E+03    0.34711E+00   -0.10526E+00  6840   0.113E+01    0.411E+00
DAV:   7    -0.499526632064E+03    0.73913E-01   -0.42780E-01  7232   0.504E+00    0.317E+00
DAV:   8    -0.499504781614E+03    0.21850E-01   -0.14926E-01  7640   0.486E+00    0.193E+00
DAV:   9    -0.499502370487E+03    0.24111E-02   -0.12248E-01  5504   0.429E+00    0.922E-01
DAV:  10    -0.499501801175E+03    0.56931E-03   -0.36275E-02  5176   0.188E+00    0.717E-01
DAV:  11    -0.499501439664E+03    0.36151E-03   -0.13861E-02  7440   0.634E-01    0.563E-01
DAV:  12    -0.499501744042E+03   -0.30438E-03   -0.20877E-03  5128   0.485E-01    0.491E-01
DAV:  13    -0.499501366392E+03    0.37765E-03   -0.21553E-03  6192   0.609E-01    0.256E-01
DAV:  14    -0.499501173729E+03    0.19266E-03   -0.14489E-03  5336   0.410E-01    0.118E-01
DAV:  15    -0.499501167002E+03    0.67269E-05   -0.57661E-04  5656   0.172E-01    0.756E-02
DAV:  16    -0.499501168332E+03   -0.13295E-05   -0.17736E-04  4872   0.893E-02    0.462E-02
DAV:  17    -0.499501172338E+03   -0.40065E-05   -0.26001E-05  2952   0.718E-02
   1 F= -.49950117E+03 E0= -.49950117E+03  d E =-.379443E-15
```

This is critic2's table, with the atoms in order of atomic number. Volumes are in bohr³, each of 0.14818 Å³. The last column has the valence electrons in each basin, and the columns cp, ncp and mult, which label the sites, aren't used. Nor are Pop and Lap, the sums of the whole density and its Laplacian, which the cusps spoil.

```
* Integrated atomic properties
# Integrable properties 1 to 4
# Id   cp   ncp   Name  Z   mult     Volume            Pop             Lap          electrons
  1    1    1      O    8   --   9.20851197E+01  9.15083433E+00 -2.83576962E-01  7.17333866E+00
  2    2    2      O    8   --   9.58295441E+01  9.17515855E+00 -5.22418320E-01  7.18639537E+00
  3    3    3      O    8   --   9.07509758E+01  9.17335595E+00 -9.67700547E-01  7.17853258E+00
  4    4    4      O    8   --   9.42235541E+01  9.45664645E+00 -9.89358845E-01  7.44303195E+00
  5    5    5      O    8   --   8.42277171E+01  9.40729120E+00 -1.32253829E-03  7.41159108E+00
  6    6    6      O    8   --   8.86749813E+01  9.19004192E+00  6.53088344E-01  7.18694248E+00
  7    7    7      O    8   --   7.74209784E+01  9.15044422E+00  7.64058167E-03  7.18261087E+00
  8    8    8      O    8   --   7.96489991E+01  9.18370807E+00  8.16373300E-01  7.18572395E+00
  9    9    9      O    8   --   9.08724422E+01  9.14279011E+00 -2.75285177E+00  7.14085512E+00
  10   10   10     O    8   --   9.76688342E+01  9.17676730E+00 -4.06221752E+00  7.16345980E+00
  11   11   11     O    8   --   8.72425299E+01  9.24168003E+00 -5.56033671E-01  7.21420524E+00
  12   12   12     O    8   --   9.43311837E+01  9.18434146E+00 -6.18261402E-02  7.17797761E+00
  13   13   13     O    8   --   8.51571831E+01  9.22143094E+00 -6.11944356E-01  7.18802745E+00
  14   14   14     O    8   --   8.43734676E+01  9.16613157E+00 -1.02614877E-02  7.18997172E+00
  15   15   15     O    8   --   7.79496894E+01  9.16087051E+00 -1.25547005E+01  7.16447516E+00
  16   16   16     O    8   --   7.80580300E+01  9.16908340E+00 -1.06715197E+00  7.18017232E+00
  17   17   17     O    8   --   9.48563228E+01  9.44905365E+00 -6.61596801E-01  7.44069056E+00
  18   18   18     O    8   --   9.27602986E+01  9.04284671E+00  4.36268450E-02  7.04490357E+00
  19   19   19     O    8   --   8.94992030E+01  8.98004051E+00 -9.59211255E-02  7.01352404E+00
  20   20   20     O    8   --   9.27409166E+01  9.13656790E+00  1.26242909E+01  7.14514178E+00
  21   21   21     O    8   --   8.67340441E+01  9.15075715E+00  1.31312605E+00  7.14297878E+00
  22   22   22     O    8   --   8.87134361E+01  9.06452552E+00 -1.27238390E+00  7.08127713E+00
  23   23   23     O    8   --   7.98071325E+01  9.45306601E+00 -7.09706814E-01  7.41453816E+00
  24   24   24     O    8   --   7.94299031E+01  9.05333308E+00 -7.51911737E-02  7.09451692E+00
  25   25   25     P    15  --   2.01583098E+01  1.10205454E+01  1.49550339E+00  1.26280530E+00
  26   26   26     V    23  --   5.19449475E+01  2.01068340E+01 -3.27443566E-01  1.08460495E+01
  27   27   27     Cu   29  --   8.58660187E+01  2.88170562E+01  4.12890140E-01  1.03539644E+01
  28   28   28     Cu   29  --   9.11715006E+01  2.79404895E+01  7.61719852E-01  1.04358042E+01
  29   29   29     Cu   29  --   7.71731183E+01  2.74740009E+01  4.70992648E-01  1.02176981E+01
  30   30   30     Cu   29  --   7.97698255E+01  2.76623380E+01 -4.02832653E+00  1.02715061E+01
  31   31   31     Cu   29  --   8.98229479E+01  2.73360065E+01 -2.36878839E-01  1.04544283E+01
  32   32   32     Cu   29  --   8.55348969E+01  2.97633383E+01 -1.37707520E+00  1.03636435E+01
  33   33   33     Cu   29  --   8.95208272E+01  2.69668150E+01  1.65384204E+00  1.03873291E+01
  34   34   34     Cu   29  --   8.94048164E+01  2.73659445E+01  8.02713724E-01  1.04094005E+01
  35   35   35     Cu   29  --   8.40112747E+01  2.73979859E+01  9.96509954E-01  1.02497147E+01
  36   36   36     Cu   29  --   8.57060364E+01  2.71118884E+01 -2.38561387E-01  1.02261729E+01
  37   37   37     Cu   29  --   9.14444627E+01  2.73007207E+01 -7.79193908E-01  1.04756055E+01
  38   38   38     Cu   29  --   9.01079443E+01  2.73816707E+01 -2.77389930E-01  1.03614642E+01
  39   39   39     Cu   29  --   9.03879893E+01  2.93484328E+01  1.06484473E+00  1.03665369E+01
  40   40   40     Cu   29  --   9.21356950E+01  2.76391890E+01  5.58294472E-01  1.04141449E+01
  41   41   41     Cu   29  --   8.75617148E+01  2.95958579E+01  7.69748514E-01  1.02119226E+01
  42   42   42     Cu   29  --   8.26409369E+01  2.83850369E+01  2.95046164E-02  1.02208539E+01
  43   43   43     Cu   29  --   9.27955246E+01  2.71254847E+01 -1.87735742E-01  1.03988003E+01
  44   44   44     Cu   29  --   8.37415045E+01  2.69331983E+01  7.93067776E-02  1.03522814E+01
  45   45   45     As   33  --   5.20118142E+01  2.89386641E+01  1.01658506E-01  1.22307868E+01
  46   46   46     As   33  --   5.30041076E+01  2.91084786E+01 -5.51200223E-02  1.22411394E+01
  47   47   47     As   33  --   5.29157778E+01  2.89514889E+01  3.48003254E-01  1.22615345E+01
  48   48   48     Ta   73  --   7.33224360E+01  1.21115564E+02  9.76021093E+00  1.02415344E+01
------------------------------------------------------------------------------------------------
  Sum                            3.97521091E+03  9.61467796E+02  1.33049127E-12  4.18000003E+02
```

critic2 took 8.3 s, reading the grids included, with 16 threads (AMD EPYC).

The basins hold 418.000 of the cell's 418 valence electrons, and fill 589.07 of its 589.07 Å³. An atom's charge is the valence count that the calculation gives it, less the electrons N in its basin. Its radius is that of a sphere of the basin's volume.

| Site | Atoms | Fractional position | Valence | N | Charge (e) | Volume (Å³) | Radius (Å) |
| --- | --- | --- | --- | --- | --- | --- | --- |
| Ta | 1 | 0.591 0.833 0.556 | 13 | 10.242 | +2.758 | 10.87 | 1.37 |
| V | 1 | 0.438 0.687 0.951 | 13 | 10.846 | +2.154 | 7.70 | 1.22 |
| Cu1 | 1 | 0.380 0.865 0.208 | 11 | 10.354 | +0.646 | 12.72 | 1.45 |
| Cu2 | 1 | 0.033 0.794 0.115 | 11 | 10.436 | +0.564 | 13.51 | 1.48 |
| Cu3 | 1 | 0.514 0.298 0.984 | 11 | 10.218 | +0.782 | 11.44 | 1.40 |
| Cu4 | 1 | 0.478 0.217 0.523 | 11 | 10.271 | +0.729 | 11.82 | 1.41 |
| Cu5 | 1 | 0.637 0.038 0.041 | 11 | 10.454 | +0.546 | 13.31 | 1.47 |
| Cu6 | 1 | 0.618 0.632 0.284 | 11 | 10.364 | +0.636 | 12.67 | 1.45 |
| Cu7 | 1 | 0.705 0.528 0.560 | 11 | 10.387 | +0.613 | 13.27 | 1.47 |
| Cu8 | 1 | 0.358 0.472 0.448 | 11 | 10.409 | +0.591 | 13.25 | 1.47 |
| Cu9 | 1 | 0.835 0.943 0.288 | 11 | 10.250 | +0.750 | 12.45 | 1.44 |
| Cu10 | 1 | 0.850 0.880 0.866 | 11 | 10.226 | +0.774 | 12.70 | 1.45 |
| Cu11 | 1 | 0.955 0.709 0.371 | 11 | 10.476 | +0.524 | 13.55 | 1.48 |
| Cu12 | 1 | 0.917 0.272 0.636 | 11 | 10.361 | +0.639 | 13.35 | 1.47 |
| Cu13 | 1 | 0.058 0.201 0.884 | 11 | 10.367 | +0.633 | 13.39 | 1.47 |
| Cu14 | 1 | 0.631 0.164 0.786 | 11 | 10.414 | +0.586 | 13.65 | 1.48 |
| Cu15 | 1 | 0.169 0.602 0.653 | 11 | 10.212 | +0.788 | 12.98 | 1.46 |
| Cu16 | 1 | 0.159 0.552 0.197 | 11 | 10.221 | +0.779 | 12.25 | 1.43 |
| Cu17 | 1 | 0.329 0.357 0.719 | 11 | 10.399 | +0.601 | 13.75 | 1.49 |
| Cu18 | 1 | 0.312 0.972 0.940 | 11 | 10.352 | +0.648 | 12.41 | 1.44 |
| As1 | 1 | 0.246 0.154 0.215 | 15 | 12.231 | +2.769 | 7.71 | 1.23 |
| As2 | 1 | 0.761 0.344 0.289 | 15 | 12.241 | +2.759 | 7.85 | 1.23 |
| As3 | 1 | 0.070 0.003 0.614 | 15 | 12.261 | +2.739 | 7.84 | 1.23 |
| P | 1 | 0.921 0.481 0.891 | 5 | 1.263 | +3.737 | 2.99 | 0.89 |
| O1 | 1 | 0.389 0.069 0.307 | 6 | 7.173 | -1.173 | 13.65 | 1.48 |
| O2 | 1 | 0.768 0.165 0.211 | 6 | 7.186 | -1.186 | 14.20 | 1.50 |
| O3 | 1 | 0.615 0.425 0.197 | 6 | 7.178 | -1.178 | 13.45 | 1.48 |
| O4 | 1 | 0.939 0.656 0.950 | 6 | 7.443 | -1.443 | 13.96 | 1.49 |
| O5 | 1 | 0.729 0.364 0.896 | 6 | 7.412 | -1.412 | 12.48 | 1.44 |
| O6 | 1 | 0.967 0.491 0.309 | 6 | 7.187 | -1.187 | 13.14 | 1.46 |
| O7 | 1 | 0.286 0.172 0.037 | 6 | 7.183 | -1.183 | 11.47 | 1.40 |
| O8 | 1 | 0.715 0.322 0.467 | 6 | 7.186 | -1.186 | 11.80 | 1.41 |
| O9 | 1 | 0.729 0.727 0.666 | 6 | 7.141 | -1.141 | 13.47 | 1.48 |
| O10 | 1 | 0.091 0.827 0.541 | 6 | 7.163 | -1.163 | 14.47 | 1.51 |
| O11 | 1 | 0.881 0.049 0.554 | 6 | 7.214 | -1.214 | 12.93 | 1.46 |
| O12 | 1 | 0.237 0.335 0.285 | 6 | 7.178 | -1.178 | 13.98 | 1.49 |
| O13 | 1 | 0.040 0.006 0.195 | 6 | 7.188 | -1.188 | 12.62 | 1.44 |
| O14 | 1 | 0.241 0.179 0.578 | 6 | 7.190 | -1.190 | 12.50 | 1.44 |
| O15 | 1 | 0.613 0.844 0.354 | 6 | 7.165 | -1.165 | 11.55 | 1.40 |
| O16 | 1 | 0.077 0.996 0.798 | 6 | 7.180 | -1.180 | 11.57 | 1.40 |
| O17 | 1 | 0.051 0.404 0.972 | 6 | 7.441 | -1.441 | 14.06 | 1.50 |
| O18 | 1 | 0.435 0.497 0.875 | 6 | 7.045 | -1.045 | 13.75 | 1.49 |
| O19 | 1 | 0.303 0.770 0.845 | 6 | 7.013 | -1.013 | 13.26 | 1.47 |
| O20 | 1 | 0.540 0.013 0.638 | 6 | 7.145 | -1.145 | 13.74 | 1.49 |
| O21 | 1 | 0.367 0.668 0.552 | 6 | 7.143 | -1.143 | 12.85 | 1.45 |
| O22 | 1 | 0.653 0.830 0.965 | 6 | 7.081 | -1.081 | 13.15 | 1.46 |
| O23 | 1 | 0.949 0.491 0.727 | 6 | 7.415 | -1.415 | 11.83 | 1.41 |
| O24 | 1 | 0.379 0.655 0.129 | 6 | 7.095 | -1.095 | 11.77 | 1.41 |

For an error bar the charges were found again in r²SCAN with lighter settings: 500 eV, a 2×2×2 mesh, a grid of 96×100×120 points and no rVV10.

```
* Integrated atomic properties
# Integrable properties 1 to 4
# Id   cp   ncp   Name  Z   mult     Volume            Pop             Lap          electrons
  1    1    1      O    8   --   9.20776679E+01  9.16106698E+00  9.42357054E-03  7.17125280E+00
  2    2    2      O    8   --   9.58669660E+01  9.09950305E+00  7.63929740E-01  7.18481255E+00
  3    3    3      O    8   --   9.07323155E+01  9.11784160E+00  1.10959764E+00  7.17617473E+00
  4    4    4      O    8   --   9.42533417E+01  9.44366166E+00  3.65564894E-03  7.43815108E+00
  5    5    5      O    8   --   8.39464701E+01  9.36345545E+00 -2.98785073E-01  7.40411484E+00
  6    6    6      O    8   --   8.85060452E+01  9.35473598E+00  1.17656048E+00  7.18267108E+00
  7    7    7      O    8   --   7.74098254E+01  9.11553838E+00 -9.36880023E-01  7.18093220E+00
  8    8    8      O    8   --   7.97054418E+01  9.16096628E+00 -5.00171681E-01  7.18464875E+00
  9    9    9      O    8   --   9.08695444E+01  9.25113950E+00 -3.18326097E-01  7.13868739E+00
  10   10   10     O    8   --   9.76179703E+01  9.20404853E+00  6.51508134E-01  7.16120254E+00
  11   11   11     O    8   --   8.71152646E+01  9.15283795E+00  5.65304199E-01  7.21094114E+00
  12   12   12     O    8   --   9.43392252E+01  9.11041616E+00  1.06962519E-01  7.17630143E+00
  13   13   13     O    8   --   8.49983724E+01  9.12556849E+00  2.05508058E-01  7.18407694E+00
  14   14   14     O    8   --   8.41733384E+01  9.19528071E+00 -1.53048737E-01  7.18627209E+00
  15   15   15     O    8   --   7.79510439E+01  9.10440038E+00  1.09947387E+00  7.16254067E+00
  16   16   16     O    8   --   7.81023314E+01  9.11534287E+00  1.63579075E-01  7.17899472E+00
  17   17   17     O    8   --   9.48072621E+01  9.39177709E+00 -1.26620290E-01  7.43486189E+00
  18   18   18     O    8   --   9.27365550E+01  9.08530825E+00  3.44011096E-01  7.04050951E+00
  19   19   19     O    8   --   8.94471066E+01  9.05602152E+00  3.83855481E-01  7.00899183E+00
  20   20   20     O    8   --   9.27787820E+01  9.09858372E+00  2.27011880E-01  7.14358387E+00
  21   21   21     O    8   --   8.64816928E+01  9.16569573E+00 -5.94047746E-01  7.13804453E+00
  22   22   22     O    8   --   8.85328613E+01  9.14711697E+00 -2.78446622E-01  7.07522416E+00
  23   23   23     O    8   --   7.97888639E+01  9.59326192E+00  2.86952447E-02  7.41056506E+00
  24   24   24     O    8   --   7.93746200E+01  9.00493009E+00  5.16107731E-01  7.08991124E+00
  25   25   25     P    15  --   2.04585054E+01  1.10822211E+01 -1.07484189E+00  1.28189451E+00
  26   26   26     V    23  --   5.22993476E+01  2.09311212E+01 -8.72055693E-01  1.08627875E+01
  27   27   27     Cu   29  --   8.58467486E+01  2.69522478E+01 -1.85930363E-01  1.03547828E+01
  28   28   28     Cu   29  --   9.11773789E+01  2.81057936E+01  2.31466755E-01  1.04365696E+01
  29   29   29     Cu   29  --   7.72245387E+01  2.77890790E+01 -3.28081450E-01  1.02189226E+01
  30   30   30     Cu   29  --   7.97121860E+01  2.83919191E+01 -1.65917907E+00  1.02712402E+01
  31   31   31     Cu   29  --   8.97537609E+01  2.85953226E+01  7.91659002E-01  1.04539362E+01
  32   32   32     Cu   29  --   8.54837839E+01  3.00309268E+01 -3.32667760E+00  1.03645209E+01
  33   33   33     Cu   29  --   8.95264897E+01  2.85687377E+01  1.21968952E+00  1.03886746E+01
  34   34   34     Cu   29  --   8.94384116E+01  2.73830446E+01  8.13653072E-01  1.04102728E+01
  35   35   35     Cu   29  --   8.40389069E+01  2.70799173E+01 -3.38606383E-01  1.02516875E+01
  36   36   36     Cu   29  --   8.56607112E+01  2.73450966E+01  5.78875734E-01  1.02262920E+01
  37   37   37     Cu   29  --   9.14755315E+01  2.73118516E+01 -1.36504804E+00  1.04761446E+01
  38   38   38     Cu   29  --   9.01105848E+01  2.78275373E+01  9.53166815E-01  1.03622387E+01
  39   39   39     Cu   29  --   9.03616371E+01  2.72961453E+01  1.22932181E-01  1.03671258E+01
  40   40   40     Cu   29  --   9.22841692E+01  2.68823952E+01  1.02381345E-01  1.04173506E+01
  41   41   41     Cu   29  --   8.74646381E+01  2.82017740E+01 -2.38472047E-01  1.02124029E+01
  42   42   42     Cu   29  --   8.26570715E+01  2.70240877E+01 -1.92932810E-01  1.02226279E+01
  43   43   43     Cu   29  --   9.29004471E+01  2.69151113E+01 -9.08949791E-02  1.04012516E+01
  44   44   44     Cu   29  --   8.36995508E+01  3.25316057E+01  6.15575393E-01  1.03527831E+01
  45   45   45     As   33  --   5.21760977E+01  2.86946996E+01 -1.02621609E-02  1.22378247E+01
  46   46   46     As   33  --   5.31939168E+01  2.89753689E+01 -5.07607127E-01  1.22487880E+01
  47   47   47     As   33  --   5.30910404E+01  2.87980083E+01 -5.49033787E-01  1.22683427E+01
  48   48   48     Ta   73  --   7.35625521E+01  6.65535985E+01  1.16136551E+00  1.02480850E+01
------------------------------------------------------------------------------------------------
  Sum                            3.97521091E+03  9.09886110E+02  5.36992673E-12  4.18000014E+02
```

critic2 took 6.5 s, reading the grids included, with 16 threads (AMD EPYC).

Then they were found with those settings in the hybrid HSE06.

```
       N       E                     dE             d eps       ncg     rms          rms(c)
DAV:   1    -0.337795761825E+03   -0.33780E+03   -0.11111E+01  6552   0.274E+01    0.760E+01
DAV:   2    -0.337622175716E+03    0.17359E+00   -0.42745E+00  5608   0.180E+01    0.810E+01
DAV:   3    -0.337668097196E+03   -0.45921E-01   -0.86079E-01  6564   0.527E+00    0.933E+01
DAV:   4    -0.337652030632E+03    0.16067E-01   -0.23096E-01  6736   0.350E+00    0.834E+01
DAV:   5    -0.337651216827E+03    0.81381E-03   -0.48670E-02  6484   0.124E+00    0.722E+01
DAV:   6    -0.337644859091E+03    0.63577E-02   -0.44799E-03  3000   0.887E-01    0.570E+01
DAV:   7    -0.337643178842E+03    0.16802E-02   -0.66548E-03  3920   0.528E-01    0.461E+01
DAV:   8    -0.337641870517E+03    0.13083E-02   -0.15775E-03  2464   0.441E-01    0.362E+01
DAV:   9    -0.337641357362E+03    0.51315E-03   -0.17857E-03  2392   0.302E-01    0.286E+01
DAV:  10    -0.337641075049E+03    0.28231E-03   -0.80780E-04  2116   0.306E-01    0.218E+01
DAV:  11    -0.337640955331E+03    0.11972E-03   -0.81363E-04  2172   0.277E-01    0.173E+01
DAV:  12    -0.337640930570E+03    0.24762E-04   -0.74108E-04  2104   0.271E-01    0.141E+01
DAV:  13    -0.337640946405E+03   -0.15835E-04   -0.62530E-04  2060   0.252E-01    0.115E+01
DAV:  14    -0.337640975621E+03   -0.29216E-04   -0.47071E-04  2016   0.235E-01
   1 F= -.33764098E+03 E0= -.33764098E+03  d E =-.262401E-40
```

```
* Integrated atomic properties
# Integrable properties 1 to 4
# Id   cp   ncp   Name  Z   mult     Volume            Pop             Lap          electrons
  1    1    1      O    8   --   9.29263916E+01  9.17667131E+00  2.12141442E-02  7.18737499E+00
  2    2    2      O    8   --   9.67755718E+01  9.11483082E+00  7.52489629E-01  7.20062840E+00
  3    3    3      O    8   --   9.16078331E+01  9.13366827E+00  1.10251755E+00  7.19238623E+00
  4    4    4      O    8   --   9.48159267E+01  9.44556503E+00  2.87115770E-02  7.43973715E+00
  5    5    5      O    8   --   8.45123908E+01  9.36229601E+00 -2.85076046E-01  7.40267488E+00
  6    6    6      O    8   --   8.96769910E+01  9.36882019E+00  1.08717491E+00  7.19733783E+00
  7    7    7      O    8   --   7.81955606E+01  9.12936978E+00 -8.69195688E-01  7.19485841E+00
  8    8    8      O    8   --   8.05136889E+01  9.17439747E+00 -4.42346586E-01  7.19831751E+00
  9    9    9      O    8   --   9.14573576E+01  9.26278889E+00 -3.35731265E-01  7.15013196E+00
  10   10   10     O    8   --   9.86231806E+01  9.22082350E+00  6.91739626E-01  7.17852722E+00
  11   11   11     O    8   --   8.79032563E+01  9.17039664E+00  6.69510925E-01  7.22881905E+00
  12   12   12     O    8   --   9.52595699E+01  9.12607158E+00  1.00465162E-01  7.19240826E+00
  13   13   13     O    8   --   8.60909870E+01  9.14033873E+00  1.84291754E-01  7.19923521E+00
  14   14   14     O    8   --   8.52100088E+01  9.21168394E+00 -6.01526857E-02  7.20317099E+00
  15   15   15     O    8   --   7.86347043E+01  9.11423843E+00  1.11398207E+00  7.17222464E+00
  16   16   16     O    8   --   7.89312899E+01  9.12810737E+00  1.05355839E-01  7.19203058E+00
  17   17   17     O    8   --   9.53148383E+01  9.39414722E+00 -1.73335356E-01  7.43702378E+00
  18   18   18     O    8   --   9.31947514E+01  9.09070050E+00  2.13040060E-01  7.04566807E+00
  19   19   19     O    8   --   8.96899899E+01  9.05834201E+00  4.00532940E-01  7.01109960E+00
  20   20   20     O    8   --   9.35754888E+01  9.11228116E+00  1.13284999E-01  7.15700597E+00
  21   21   21     O    8   --   8.73274177E+01  9.17656247E+00 -3.66362179E-01  7.14873939E+00
  22   22   22     O    8   --   8.93107037E+01  9.15419924E+00 -4.43508669E-01  7.08242824E+00
  23   23   23     O    8   --   8.02839927E+01  9.59345392E+00  5.58091097E-02  7.41053524E+00
  24   24   24     O    8   --   7.99213517E+01  9.01266434E+00  4.97901440E-01  7.09747228E+00
  25   25   25     P    15  --   2.04763714E+01  1.10923146E+01 -1.08474642E+00  1.29193703E+00
  26   26   26     V    23  --   5.17792187E+01  2.08485269E+01 -7.99924067E-01  1.07789059E+01
  27   27   27     Cu   29  --   8.52872942E+01  2.69583927E+01 -2.11603947E-01  1.03615259E+01
  28   28   28     Cu   29  --   9.01165155E+01  2.80918798E+01  3.33485191E-01  1.04225963E+01
  29   29   29     Cu   29  --   7.68970524E+01  2.78152779E+01 -3.71654813E-01  1.02449827E+01
  30   30   30     Cu   29  --   7.91553084E+01  2.84077184E+01 -1.65853835E+00  1.02872830E+01
  31   31   31     Cu   29  --   8.85707980E+01  2.85778542E+01  9.64269934E-01  1.04369363E+01
  32   32   32     Cu   29  --   8.49399039E+01  3.00357422E+01 -3.22807085E+00  1.03694648E+01
  33   33   33     Cu   29  --   8.87891364E+01  2.85644378E+01  1.02877678E+00  1.03845899E+01
  34   34   34     Cu   29  --   8.85115942E+01  2.73752471E+01  7.65939639E-01  1.04029105E+01
  35   35   35     Cu   29  --   8.34331066E+01  2.70964584E+01 -4.22255971E-01  1.02681941E+01
  36   36   36     Cu   29  --   8.52536924E+01  2.73736439E+01  5.49212755E-01  1.02558657E+01
  37   37   37     Cu   29  --   9.02525071E+01  2.72938511E+01 -1.31872701E+00  1.04585412E+01
  38   38   38     Cu   29  --   8.91740923E+01  2.78257287E+01  6.76501897E-01  1.03605710E+01
  39   39   39     Cu   29  --   8.95348290E+01  2.72950645E+01  1.95559913E-01  1.03658258E+01
  40   40   40     Cu   29  --   9.17561520E+01  2.68774014E+01  1.77363911E-01  1.04120308E+01
  41   41   41     Cu   29  --   8.70189130E+01  2.82295519E+01 -1.71692820E-01  1.02399288E+01
  42   42   42     Cu   29  --   8.22042587E+01  2.70476585E+01 -2.12933391E-01  1.02463911E+01
  43   43   43     Cu   29  --   9.22528381E+01  2.69110274E+01 -3.31624298E-02  1.03971215E+01
  44   44   44     Cu   29  --   8.31307903E+01  3.25347620E+01  6.11175762E-01  1.03563832E+01
  45   45   45     As   33  --   5.07426209E+01  2.86288656E+01 -3.71367929E-02  1.21703936E+01
  46   46   46     As   33  --   5.17144943E+01  2.89093702E+01 -5.35088928E-01  1.21811888E+01
  47   47   47     As   33  --   5.16430150E+01  2.87302721E+01 -5.87831654E-01  1.21989845E+01
  48   48   48     Ta   73  --   7.28231683E+01  6.64929986E+01  1.20876840E+00  1.01876261E+01
------------------------------------------------------------------------------------------------
  Sum                            3.97521091E+03  9.09886465E+02  3.90398824E-12  4.18000014E+02
```

The error bar is the root of the sum of the squares of the two changes in each element's mean. It covers the settings and the choice between these two functionals, and not the choice of how to divide space.

| Element | First run (e) | Lighter settings (e) | HSE06 (e) | ± |
| --- | --- | --- | --- | --- |
| Ta | +2.758 | +2.752 | +2.812 | 0.061 |
| V | +2.154 | +2.137 | +2.221 | 0.086 |
| Cu | +0.657 | +0.656 | +0.652 | 0.005 |
| As | +2.756 | +2.748 | +2.816 | 0.068 |
| P | +3.737 | +3.718 | +3.708 | 0.022 |
| O | -1.198 | -1.194 | -1.205 | 0.011 |

Hirshfeld's rule divides space otherwise. It shares the density at each point among the atoms in proportion to their free, neutral densities, and usually gives smaller charges. Here it was applied to the smooth valence density of the first run.

```
* Integrated atomic properties
# Integrable properties 1 to 4
# Id   cp   ncp   Name  Z   mult     Volume            Pop             Lap          electrons
  1    1    1      O    8   --   5.95950468E+01  8.28198889E+00 -1.93081423E+00  6.32264731E+00
  2    2    2      O    8   --   6.05235781E+01  8.30297904E+00 -1.91802198E+00  6.33338209E+00
  3    3    3      O    8   --   5.81626284E+01  8.29618541E+00 -1.95569855E+00  6.31868330E+00
  4    4    4      O    8   --   5.73905600E+01  8.29383940E+00 -2.31320670E+00  6.26726581E+00
  5    5    5      O    8   --   5.26857135E+01  8.26387791E+00 -2.27909838E+00  6.25508091E+00
  6    6    6      O    8   --   5.68490275E+01  8.30131272E+00 -1.90304506E+00  6.31385730E+00
  7    7    7      O    8   --   5.09933434E+01  8.24742877E+00 -1.99119265E+00  6.29368157E+00
  8    8    8      O    8   --   5.19912901E+01  8.28124544E+00 -2.00462559E+00  6.29702087E+00
  9    9    9      O    8   --   5.82549917E+01  8.33414853E+00 -1.85838723E+00  6.32057524E+00
  10   10   10     O    8   --   6.21576537E+01  8.31715957E+00 -1.87583562E+00  6.32390776E+00
  11   11   11     O    8   --   5.56708342E+01  8.31477586E+00 -2.18552043E+00  6.30383113E+00
  12   12   12     O    8   --   6.00056285E+01  8.31549134E+00 -1.89504549E+00  6.32849880E+00
  13   13   13     O    8   --   5.49198175E+01  8.32863876E+00 -1.90617463E+00  6.31024886E+00
  14   14   14     O    8   --   5.46047787E+01  8.27468819E+00 -1.95434253E+00  6.31356383E+00
  15   15   15     O    8   --   5.06072066E+01  8.30697539E+00 -1.88972428E+00  6.29871321E+00
  16   16   16     O    8   --   5.15099491E+01  8.26438588E+00 -1.97934317E+00  6.28957196E+00
  17   17   17     O    8   --   5.85586791E+01  8.28810903E+00 -2.31228479E+00  6.26830346E+00
  18   18   18     O    8   --   5.89899396E+01  8.32023643E+00 -1.67757044E+00  6.31997067E+00
  19   19   19     O    8   --   5.92172479E+01  8.27761087E+00 -1.65398420E+00  6.30929322E+00
  20   20   20     O    8   --   5.78700204E+01  8.32552243E+00 -1.82787440E+00  6.32127385E+00
  21   21   21     O    8   --   5.49149546E+01  8.32071289E+00 -1.80746583E+00  6.29994798E+00
  22   22   22     O    8   --   5.62423258E+01  8.29989997E+00 -1.67964537E+00  6.31313731E+00
  23   23   23     O    8   --   5.07962001E+01  8.29685929E+00 -2.32110537E+00  6.24630547E+00
  24   24   24     O    8   --   5.21953729E+01  8.27001069E+00 -1.73359151E+00  6.30739421E+00
  25   25   25     P    15  --   9.94895439E+01  1.43306205E+01  6.19027730E+00  4.60650036E+00
  26   26   26     V    23  --   1.30524599E+02  2.18445156E+01  4.50054322E+00  1.25659632E+01
  27   27   27     Cu   29  --   1.00967447E+02  2.92384986E+01  8.37106871E-01  1.07850884E+01
  28   28   28     Cu   29  --   1.05089613E+02  2.83153315E+01  7.99106646E-01  1.08176898E+01
  29   29   29     Cu   29  --   9.95355503E+01  2.79995943E+01  1.22164823E+00  1.07529326E+01
  30   30   30     Cu   29  --   1.00636318E+02  2.81633338E+01  1.19905574E+00  1.07817026E+01
  31   31   31     Cu   29  --   1.03977543E+02  2.76899091E+01  7.43450306E-01  1.08161113E+01
  32   32   32     Cu   29  --   1.00477467E+02  3.01767486E+01  8.03174201E-01  1.07853796E+01
  33   33   33     Cu   29  --   1.04109942E+02  2.73602312E+01  8.35285061E-01  1.07876505E+01
  34   34   34     Cu   29  --   1.05151067E+02  2.77570174E+01  8.27612739E-01  1.08070116E+01
  35   35   35     Cu   29  --   1.05072333E+02  2.78985843E+01  1.12585910E+00  1.07588600E+01
  36   36   36     Cu   29  --   1.06870417E+02  2.76268788E+01  1.15678461E+00  1.07504734E+01
  37   37   37     Cu   29  --   1.06366357E+02  2.76641206E+01  8.00683984E-01  1.08471621E+01
  38   38   38     Cu   29  --   1.06476203E+02  2.78115089E+01  9.59207269E-01  1.07998635E+01
  39   39   39     Cu   29  --   1.06264727E+02  2.97759989E+01  9.39811597E-01  1.08020381E+01
  40   40   40     Cu   29  --   1.04156699E+02  2.80253378E+01  7.12237991E-01  1.08056723E+01
  41   41   41     Cu   29  --   1.09769150E+02  3.01128731E+01  1.18216326E+00  1.07368781E+01
  42   42   42     Cu   29  --   1.05513355E+02  2.89046919E+01  1.19545617E+00  1.07492132E+01
  43   43   43     Cu   29  --   1.06009868E+02  2.75196962E+01  7.76614925E-01  1.08002937E+01
  44   44   44     Cu   29  --   9.96257753E+01  2.73528773E+01  8.92331588E-01  1.07813198E+01
  45   45   45     As   33  --   1.20908322E+02  3.11198754E+01  4.62144249E+00  1.43174111E+01
  46   46   46     As   33  --   1.23299530E+02  3.12805388E+01  4.59596005E+00  1.43197954E+01
  47   47   47     As   33  --   1.20220280E+02  3.11024963E+01  4.55003487E+00  1.43182206E+01
  48   48   48     Ta   73  --   1.59992018E+02  1.23272434E+02  5.38775022E+00  1.24306161E+01
------------------------------------------------------------------------------------------------
  Sum                            3.97521091E+03  9.61467796E+02  1.83461246E-10  4.18000003E+02
```

critic2 took 19.3 s, reading the grids included, with 16 threads (AMD EPYC).

| Element | Valence | Mean N | Hirshfeld charge (e) | Bader charge (e) |
| --- | --- | --- | --- | --- |
| Ta | 13 | 12.431 | +0.569 | +2.758 |
| V | 13 | 12.566 | +0.434 | +2.154 |
| Cu | 11 | 10.787 | +0.213 | +0.657 |
| As | 15 | 14.318 | +0.682 | +2.756 |
| P | 5 | 4.606 | +0.394 | +3.737 |
| O | 6 | 6.303 | -0.303 | -1.198 |

The nominal charges are oxidation states that were assumed with the composition, and not calculated, so they need not be this structure's. Against them the mean Bader charges are Ta +2.76 for +5 (55%), V +2.15 for +5 (43%), Cu +0.66 for +1 (66%), As +2.76 for +5 (55%), P +3.74 for +5 (75%) and O -1.20 for -2 (60%).

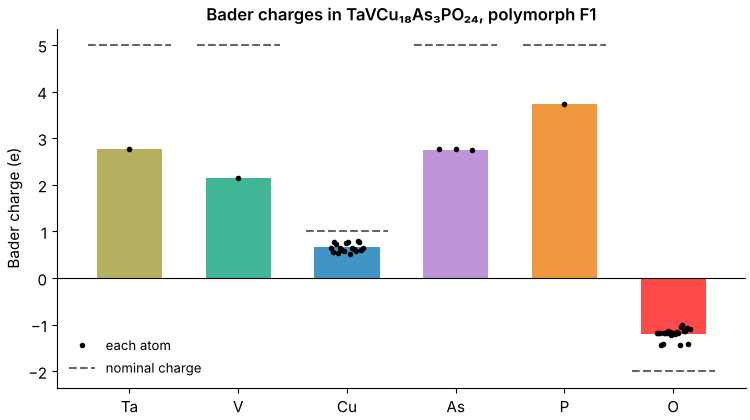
Ordering F1-1 (P1). The Bader charge of each atom (dots) and each element's mean (bars), with the assumed nominal charges (dashed).

Neighbours are pairs with no third atom in the sphere that they span, and within 1.2 times either atom's nearest distance, with each distance scaled by the two covalent radii. A contact with under a fifth of the density of the densest one between the same elements is left out, as is one whose line dips twice. Along each pair's straight line the density of all electrons was interpolated, and its least value found. That lies close to the bond critical point of an unbent bond. It is low where closed shells touch, and higher where electrons are shared. Its place divides the distance into two radii.

| Pair | Distance (Å) | In the cell | Least density (e/Å³) | First radius (Å) | Second radius (Å) |
| --- | --- | --- | --- | --- | --- |
| P–O4 | 1.511 | 1 | 1.585 | 0.62 | 0.89 |
| P–O17 | 1.532 | 1 | 1.544 | 0.61 | 0.92 |
| P–O5 | 1.545 | 1 | 1.448 | 0.62 | 0.93 |
| P–O23 | 1.575 | 1 | 1.394 | 0.63 | 0.94 |
| As3–O10 | 1.662 | 1 | 1.460 | 0.80 | 0.86 |
| As1–O12 | 1.666 | 1 | 1.441 | 0.80 | 0.87 |
| As2–O2 | 1.670 | 1 | 1.429 | 0.80 | 0.87 |
| As1–O1 | 1.693 | 1 | 1.376 | 0.81 | 0.88 |
| As2–O3 | 1.701 | 1 | 1.352 | 0.82 | 0.88 |
| As2–O6 | 1.706 | 1 | 1.322 | 0.82 | 0.89 |
| As1–O13 | 1.710 | 1 | 1.301 | 0.82 | 0.89 |
| As3–O14 | 1.718 | 1 | 1.281 | 0.82 | 0.89 |
| As3–O11 | 1.722 | 1 | 1.293 | 0.83 | 0.90 |
| As1–O7 | 1.734 | 1 | 1.250 | 0.81 | 0.92 |
| As3–O16 | 1.734 | 1 | 1.254 | 0.83 | 0.90 |
| As2–O8 | 1.743 | 1 | 1.225 | 0.84 | 0.91 |
| V–O19 | 1.708 | 1 | 1.386 | 0.87 | 0.84 |
| V–O18 | 1.715 | 1 | 1.314 | 0.87 | 0.84 |
| V–O22 | 1.746 | 1 | 1.220 | 0.89 | 0.86 |
| V–O24 | 1.779 | 1 | 1.117 | 0.91 | 0.87 |
| Ta–O20 | 1.853 | 1 | 1.226 | 0.98 | 0.87 |
| Ta–O9 | 1.861 | 1 | 1.246 | 0.99 | 0.87 |
| Ta–O21 | 1.874 | 1 | 1.163 | 0.99 | 0.88 |
| Ta–O15 | 1.921 | 1 | 1.053 | 1.02 | 0.90 |
| Ta–O11 | 2.445 | 1 | 0.279 | 1.25 | 1.20 |
| Cu14–O20 | 1.805 | 1 | 0.868 | 0.88 | 0.92 |
| Cu17–O18 | 1.826 | 1 | 0.821 | 0.89 | 0.93 |
| Cu10–O22 | 1.843 | 1 | 0.784 | 0.90 | 0.94 |
| Cu14–O5 | 1.856 | 1 | 0.755 | 0.91 | 0.95 |
| Cu9–O13 | 1.857 | 1 | 0.739 | 0.91 | 0.95 |
| Cu15–O21 | 1.859 | 1 | 0.746 | 0.91 | 0.95 |
| Cu16–O24 | 1.869 | 1 | 0.740 | 0.92 | 0.95 |
| Cu2–O4 | 1.870 | 1 | 0.716 | 0.92 | 0.95 |
| Cu8–O21 | 1.871 | 1 | 0.746 | 0.92 | 0.95 |
| Cu9–O15 | 1.872 | 1 | 0.737 | 0.92 | 0.95 |
| Cu7–O9 | 1.875 | 1 | 0.735 | 0.92 | 0.96 |
| Cu18–O19 | 1.876 | 1 | 0.737 | 0.92 | 0.96 |
| Cu1–O24 | 1.887 | 1 | 0.723 | 0.92 | 0.96 |
| Cu16–O6 | 1.887 | 1 | 0.687 | 0.92 | 0.96 |
| Cu6–O3 | 1.888 | 1 | 0.707 | 0.93 | 0.96 |
| Cu17–O14 | 1.889 | 1 | 0.698 | 0.93 | 0.96 |
| Cu13–O17 | 1.890 | 1 | 0.697 | 0.93 | 0.96 |
| Cu6–O15 | 1.893 | 1 | 0.708 | 0.93 | 0.97 |
| Cu8–O12 | 1.893 | 1 | 0.685 | 0.93 | 0.97 |
| Cu2–O13 | 1.897 | 1 | 0.694 | 0.93 | 0.97 |
| Cu3–O5 | 1.904 | 1 | 0.644 | 0.93 | 0.97 |
| Cu1–O1 | 1.905 | 1 | 0.680 | 0.93 | 0.97 |
| Cu3–O7 | 1.907 | 1 | 0.674 | 0.93 | 0.97 |
| Cu5–O22 | 1.907 | 1 | 0.686 | 0.93 | 0.97 |
| Cu15–O23 | 1.909 | 1 | 0.652 | 0.94 | 0.97 |
| Cu11–O10 | 1.916 | 1 | 0.653 | 0.94 | 0.98 |
| Cu5–O2 | 1.930 | 1 | 0.630 | 0.95 | 0.98 |
| Cu12–O11 | 1.931 | 1 | 0.636 | 0.95 | 0.98 |
| Cu11–O6 | 1.932 | 1 | 0.640 | 0.95 | 0.99 |
| Cu12–O23 | 1.934 | 1 | 0.627 | 0.95 | 0.99 |
| Cu13–O16 | 1.935 | 1 | 0.629 | 0.95 | 0.99 |
| Cu10–O16 | 1.937 | 1 | 0.620 | 0.95 | 0.99 |
| Cu4–O14 | 1.938 | 1 | 0.608 | 0.95 | 0.99 |
| Cu7–O8 | 1.942 | 1 | 0.619 | 0.95 | 0.99 |
| Cu4–O8 | 1.949 | 1 | 0.606 | 0.96 | 0.99 |
| Cu18–O7 | 1.968 | 1 | 0.578 | 0.96 | 1.00 |
| Cu3–O18 | 2.169 | 1 | 0.362 | 1.06 | 1.11 |
| Cu4–O20 | 2.173 | 1 | 0.360 | 1.06 | 1.11 |
| Cu9–O2 | 2.193 | 1 | 0.331 | 1.07 | 1.12 |
| Cu3–O3 | 2.215 | 1 | 0.325 | 1.09 | 1.13 |
| Cu16–O12 | 2.225 | 1 | 0.308 | 1.09 | 1.13 |
| Cu1–O15 | 2.262 | 1 | 0.295 | 1.11 | 1.15 |
| Cu12–O8 | 2.295 | 1 | 0.275 | 1.12 | 1.17 |
| Cu4–O1 | 2.301 | 1 | 0.270 | 1.13 | 1.17 |
| Cu11–Cu9 | 2.520 | 1 | 0.285 | 1.23 | 1.29 |
| Cu14–Cu3 | 2.561 | 1 | 0.241 | 1.28 | 1.28 |
| Cu18–Cu5 | 2.565 | 1 | 0.262 | 1.28 | 1.28 |
| Cu11–Cu2 | 2.586 | 1 | 0.234 | 1.29 | 1.29 |
| Cu16–Cu2 | 2.604 | 1 | 0.240 | 1.33 | 1.28 |
| Cu6–Cu9 | 2.612 | 1 | 0.236 | 1.31 | 1.31 |
| Cu11–Cu6 | 2.620 | 1 | 0.240 | 1.28 | 1.34 |
| Cu14–Cu5 | 2.625 | 1 | 0.220 | 1.31 | 1.31 |
| Cu1–Cu16 | 2.635 | 1 | 0.231 | 1.32 | 1.32 |
| Cu12–Cu13 | 2.640 | 1 | 0.234 | 1.32 | 1.32 |
| Cu4–Cu7 | 2.646 | 1 | 0.211 | 1.32 | 1.32 |
| Cu10–Cu13 | 2.654 | 1 | 0.210 | 1.33 | 1.33 |
| Cu4–Cu8 | 2.663 | 1 | 0.212 | 1.36 | 1.30 |
| Cu18–Cu3 | 2.682 | 1 | 0.205 | 1.31 | 1.37 |
| Cu3–Cu5 | 2.690 | 1 | 0.212 | 1.37 | 1.32 |
| Cu1–Cu2 | 2.704 | 1 | 0.208 | 1.35 | 1.35 |
| Cu6–Cu8 | 2.711 | 1 | 0.189 | 1.36 | 1.36 |
| Cu12–Cu14 | 2.714 | 1 | 0.183 | 1.36 | 1.36 |
| Cu17–Cu8 | 2.732 | 1 | 0.171 | 1.37 | 1.37 |
| Cu1–Cu18 | 2.735 | 1 | 0.198 | 1.37 | 1.37 |
| Cu1–Cu5 | 2.741 | 1 | 0.182 | 1.37 | 1.37 |
| Cu14–Cu4 | 2.750 | 1 | 0.174 | 1.38 | 1.38 |
| Cu13–Cu17 | 2.764 | 1 | 0.169 | 1.38 | 1.38 |
| Cu7–Cu8 | 2.765 | 1 | 0.189 | 1.38 | 1.38 |
| Cu15–Cu17 | 2.775 | 1 | 0.169 | 1.42 | 1.36 |
| Cu6–Cu7 | 2.833 | 1 | 0.172 | 1.42 | 1.42 |
| Cu11–Cu7 | 2.862 | 1 | 0.145 | 1.43 | 1.43 |
| Cu10–Cu2 | 2.866 | 1 | 0.129 | 1.43 | 1.43 |
| Cu18–Cu2 | 2.918 | 1 | 0.128 | 1.46 | 1.46 |
| Cu16–Cu8 | 2.920 | 1 | 0.124 | 1.46 | 1.46 |

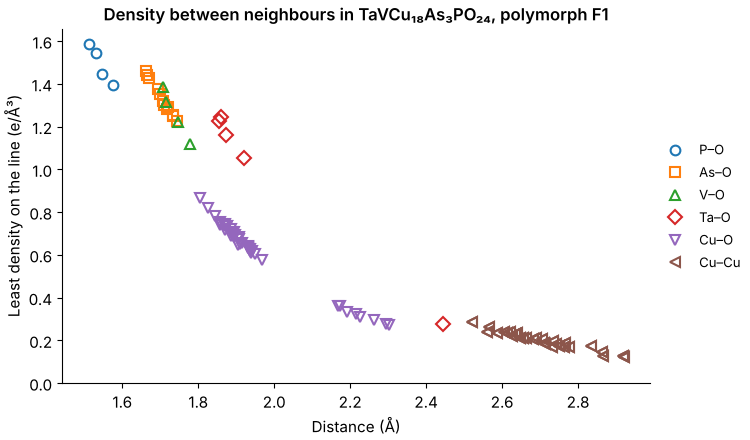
Ordering F1-1 (P1). The least electron density on the straight line between each pair of neighbours, against their distance.

This is the density in e/Å³ along the densest contact of each pair of elements, against the share of the way from the first atom to the second.

| Share | P–O, 1.51 Å | As–O, 1.66 Å | V–O, 1.71 Å | Ta–O, 1.86 Å | Cu–O, 1.81 Å | Cu–Cu, 2.52 Å |
| --- | --- | --- | --- | --- | --- | --- |
| 0.15 | 45 | 75 | 21 | 121 | 42.7 | 21.3 |
| 0.20 | 18 | 36.2 | 12.5 | 36.6 | 24.2 | 7.66 |
| 0.25 | 6.93 | 15 | 9.19 | 14.4 | 11.5 | 2.83 |
| 0.30 | 3.03 | 6.25 | 5.94 | 7.46 | 5.22 | 1.23 |
| 0.35 | 1.84 | 2.99 | 3.62 | 4.22 | 2.49 | 0.651 |
| 0.40 | 1.59 | 1.85 | 2.28 | 2.51 | 1.37 | 0.415 |
| 0.45 | 1.66 | 1.5 | 1.62 | 1.65 | 0.952 | 0.316 |
| 0.50 | 1.89 | 1.48 | 1.39 | 1.3 | 0.871 | 0.286 |
| 0.55 | 2.22 | 1.64 | 1.47 | 1.27 | 0.995 | 0.301 |
| 0.60 | 2.66 | 1.95 | 1.78 | 1.49 | 1.3 | 0.387 |
| 0.65 | 3.27 | 2.43 | 2.34 | 1.95 | 1.81 | 0.613 |
| 0.70 | 4.05 | 3.11 | 3.19 | 2.69 | 2.6 | 1.19 |
| 0.75 | 5.02 | 4.03 | 4.36 | 3.8 | 3.73 | 2.83 |
| 0.80 | 6.16 | 5.15 | 5.81 | 5.27 | 5.19 | 7.81 |
| 0.85 | 8.93 | 7.05 | 7.88 | 7.15 | 7.11 | 21.9 |

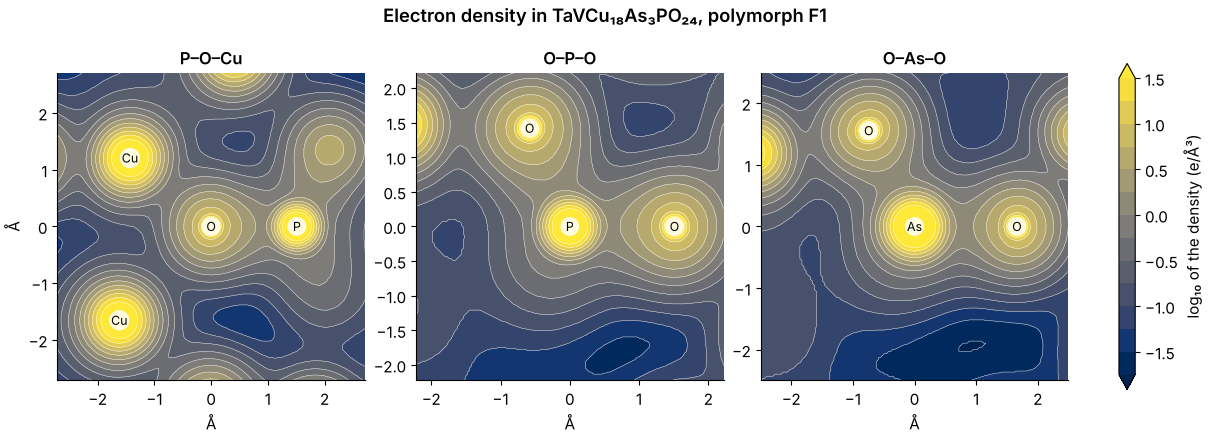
Ordering F1-1 (P1). The density of all electrons in planes through P–O–Cu, O–P–O and O–As–O, with contours a quarter of a decade apart. Atoms within 0.35 Å of a plane are labelled.

The electron localisation function, ELF, is near 1 where electrons pair, 0.5 in a uniform gas, and near 0 between closed shells. It was found from the smooth valence orbitals on a grid of 48×50×56 points, so it is only qualitative near a nucleus, and means nothing inside the cores. These are its values along the same lines.

| Share | P–O | As–O | V–O | Ta–O | Cu–O | Cu–Cu |
| --- | --- | --- | --- | --- | --- | --- |
| 0.25 | 0.29 | 0.47 | 0.73 | 0.82 | 0.02 | 0.21 |
| 0.30 | 0.51 | 0.56 | 0.70 | 0.79 | 0.06 | 0.27 |
| 0.35 | 0.69 | 0.66 | 0.59 | 0.69 | 0.10 | 0.27 |
| 0.40 | 0.78 | 0.71 | 0.42 | 0.51 | 0.13 | 0.27 |
| 0.45 | 0.82 | 0.74 | 0.30 | 0.34 | 0.16 | 0.27 |
| 0.50 | 0.84 | 0.76 | 0.31 | 0.29 | 0.26 | 0.26 |
| 0.55 | 0.85 | 0.77 | 0.47 | 0.41 | 0.50 | 0.22 |
| 0.60 | 0.84 | 0.78 | 0.67 | 0.62 | 0.73 | 0.19 |
| 0.65 | 0.81 | 0.77 | 0.79 | 0.77 | 0.83 | 0.20 |
| 0.70 | 0.76 | 0.74 | 0.81 | 0.82 | 0.83 | 0.23 |
| 0.75 | 0.67 | 0.66 | 0.77 | 0.80 | 0.80 | 0.18 |

| Pair | Mean ELF where the density is least |
| --- | --- |
| P–O | 0.80 |
| As–O | 0.74 |
| V–O | 0.31 |
| Ta–O | 0.28 |
| Cu–O | 0.17 |
| Cu–Cu | 0.17 |

Its maxima above 0.6 that lie over 0.45 Å from every nucleus mark bonding pairs, lone pairs, or the closed outer shell of an anion or a cation. One this close to a heavy atom can lie inside its core. In a void with almost no density the function is unreliable. Those over 0.5 Å beyond the nearest atom's covalent radius aren't listed. This is the highest beside each site.

| Nearest site | ELF | Fractional position | Distance (Å) | Next nearest | Its distance (Å) |
| --- | --- | --- | --- | --- | --- |
| O6 | 0.88 | 0.000 0.460 0.357 | 0.60 | As2 | 1.89 |
| O1 | 0.88 | 0.458 0.120 0.304 | 0.58 | As1 | 1.92 |
| O23 | 0.88 | 0.896 0.520 0.696 | 0.60 | P | 1.86 |
| O10 | 0.88 | 0.167 0.840 0.536 | 0.59 | As3 | 1.93 |
| O14 | 0.88 | 0.208 0.220 0.536 | 0.62 | As3 | 1.98 |
| O3 | 0.88 | 0.542 0.380 0.196 | 0.58 | As2 | 1.99 |
| O16 | 0.88 | 0.125 0.960 0.821 | 0.58 | Cu18 | 1.76 |
| O8 | 0.88 | 0.771 0.300 0.500 | 0.60 | Cu12 | 1.72 |
| O13 | 0.88 | 0.000 0.020 0.143 | 0.59 | Cu9 | 1.96 |
| O12 | 0.88 | 0.167 0.320 0.304 | 0.58 | As1 | 1.91 |
| O11 | 0.88 | 0.896 0.080 0.500 | 0.57 | As3 | 1.95 |
| O7 | 0.88 | 0.229 0.180 0.000 | 0.56 | Cu13 | 1.72 |
| O17 | 0.88 | 0.125 0.440 0.982 | 0.57 | P | 1.90 |
| O2 | 0.88 | 0.833 0.200 0.179 | 0.63 | As2 | 1.84 |
| Ta | 0.88 | 0.583 0.820 0.607 | 0.50 | O9 | 1.65 |
| O4 | 0.87 | 0.917 0.700 0.911 | 0.58 | Cu10 | 1.78 |
| O5 | 0.87 | 0.688 0.400 0.857 | 0.61 | P | 1.77 |
| O9 | 0.86 | 0.792 0.720 0.696 | 0.57 | Cu7 | 1.94 |
| O24 | 0.86 | 0.438 0.640 0.161 | 0.58 | Cu6 | 1.78 |
| O15 | 0.86 | 0.562 0.860 0.321 | 0.54 | Cu1 | 1.73 |
| O19 | 0.86 | 0.271 0.780 0.786 | 0.61 | Cu15 | 1.85 |
| O22 | 0.86 | 0.688 0.800 0.018 | 0.63 | V | 1.96 |
| O20 | 0.86 | 0.458 0.980 0.643 | 0.63 | Ta | 2.07 |
| O21 | 0.85 | 0.354 0.720 0.518 | 0.57 | Ta | 1.83 |
| O18 | 0.85 | 0.500 0.480 0.893 | 0.59 | Cu3 | 1.76 |
| V | 0.83 | 0.479 0.660 0.982 | 0.52 | O18 | 1.61 |

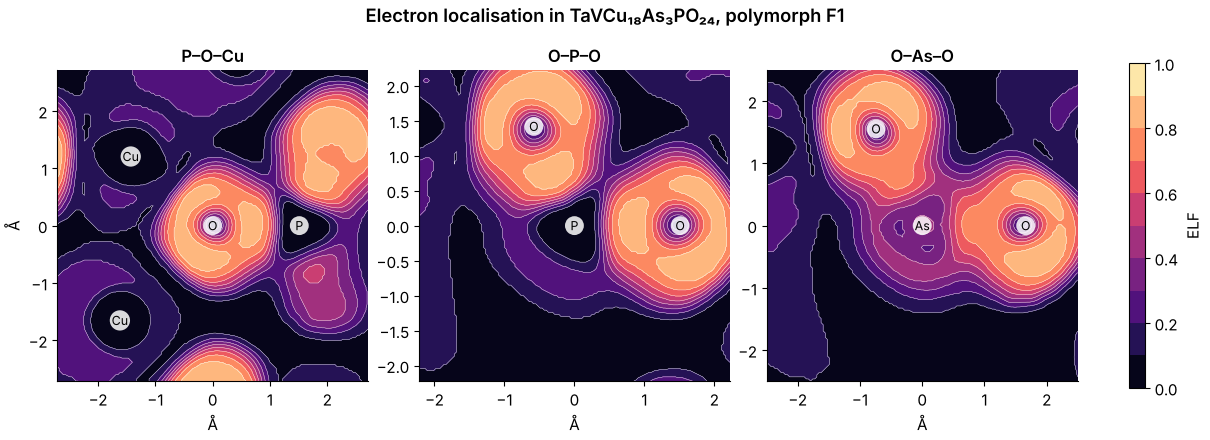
Ordering F1-1 (P1). The electron localisation function of the valence electrons in planes through P–O–Cu, O–P–O and O–As–O. Atoms within 0.35 Å of a plane are labelled, and values inside their cores mean nothing. Any specks or ragged edges where the density is low are numerical noise.

VASP averages an electron's electrostatic energy in the smooth density over a small sphere round each nucleus. Between atoms of one element, a lower energy tends to bind the core electrons more tightly. It isn't a core level, which also feels exchange and correlation, and the true shape of the atom's own shells inside its sphere. So calculated core levels can split by more or less. These are VASP's values in eV, with the atoms in order of atomic number.

```
 average (electrostatic) potential at core
       1-121.2628       2-121.1667       3-121.3073       4-120.9813       5-121.5997
       6-121.5000       7-121.7904       8-121.7849       9-120.6716      10-121.1615
      11-121.5031      12-121.2072      13-121.6864      14-121.7012      15-121.3714
      16-121.8866      17-120.9508      18-120.8928      19-120.9157      20-120.8238
      21-121.1064      22-121.1837      23-121.6772      24-121.2818      25-136.4345
      26-104.1035      27 -60.3987      28 -60.1893      29 -60.2114      30 -60.0150
      31 -60.1565      32 -60.4769      33 -60.3504      34 -60.2063      35 -60.3095
      36 -59.7792      37 -59.9634      38 -60.0478      39 -60.0549      40 -60.6278
      41 -59.7538      42 -59.9926      43 -60.4559      44 -60.4535      45 -40.2515
      46 -40.2210      47 -40.3432      48 -97.3677
```

| Site | Energy at the core (eV) | Below the element's mean (eV) | Madelung potential of the Bader charges (V) | Of the nominal charges (V) |
| --- | --- | --- | --- | --- |
| Ta | -97.368 | 0.00 | -27.21 | -48.77 |
| V | -104.103 | 0.00 | -24.64 | -52.07 |
| Cu1 | -60.399 | +0.21 | -7.46 | -11.68 |
| Cu2 | -60.189 | 0.00 | -6.83 | -11.56 |
| Cu3 | -60.211 | +0.02 | -10.48 | -15.09 |
| Cu4 | -60.015 | -0.18 | -9.51 | -14.63 |
| Cu5 | -60.157 | -0.03 | -5.94 | -10.44 |
| Cu6 | -60.477 | +0.29 | -7.02 | -11.09 |
| Cu7 | -60.350 | +0.16 | -6.64 | -11.23 |
| Cu8 | -60.206 | +0.02 | -7.18 | -12.95 |
| Cu9 | -60.309 | +0.12 | -10.13 | -14.73 |
| Cu10 | -59.779 | -0.41 | -10.90 | -16.24 |
| Cu11 | -59.963 | -0.23 | -5.60 | -10.33 |
| Cu12 | -60.048 | -0.14 | -7.28 | -11.73 |
| Cu13 | -60.055 | -0.14 | -7.60 | -12.43 |
| Cu14 | -60.628 | +0.44 | -6.67 | -11.91 |
| Cu15 | -59.754 | -0.44 | -11.49 | -17.57 |
| Cu16 | -59.993 | -0.20 | -11.02 | -16.25 |
| Cu17 | -60.456 | +0.26 | -7.02 | -12.74 |
| Cu18 | -60.453 | +0.26 | -7.12 | -11.40 |
| As1 | -40.252 | -0.02 | -30.46 | -53.46 |
| As2 | -40.221 | -0.05 | -30.11 | -52.88 |
| As3 | -40.343 | +0.07 | -29.61 | -52.58 |
| P | -136.435 | 0.00 | -43.13 | -59.67 |
| O1 | -121.263 | -0.05 | +15.38 | +26.94 |
| O2 | -121.167 | -0.14 | +14.55 | +25.61 |
| O3 | -121.307 | 0.00 | +15.73 | +27.58 |
| O4 | -120.981 | -0.33 | +20.66 | +27.21 |
| O5 | -121.600 | +0.29 | +21.69 | +29.12 |
| O6 | -121.500 | +0.19 | +15.32 | +26.36 |
| O7 | -121.790 | +0.48 | +15.31 | +26.01 |
| O8 | -121.785 | +0.48 | +15.38 | +26.37 |
| O9 | -120.672 | -0.64 | +14.31 | +25.03 |
| O10 | -121.162 | -0.15 | +14.30 | +25.22 |
| O11 | -121.503 | +0.19 | +16.72 | +29.00 |
| O12 | -121.207 | -0.10 | +14.25 | +24.81 |
| O13 | -121.686 | +0.38 | +15.55 | +26.90 |
| O14 | -121.701 | +0.39 | +16.14 | +27.52 |
| O15 | -121.371 | +0.06 | +14.44 | +24.62 |
| O16 | -121.887 | +0.58 | +15.31 | +25.78 |
| O17 | -120.951 | -0.36 | +21.13 | +28.39 |
| O18 | -120.893 | -0.42 | +11.89 | +24.90 |
| O19 | -120.916 | -0.39 | +12.35 | +25.92 |
| O20 | -120.824 | -0.49 | +13.63 | +23.70 |
| O21 | -121.106 | -0.20 | +13.95 | +23.53 |
| O22 | -121.184 | -0.13 | +13.13 | +26.61 |
| O23 | -121.677 | +0.37 | +20.74 | +27.24 |
| O24 | -121.282 | -0.03 | +13.00 | +25.74 |

The Madelung potentials are Ewald sums over point charges at the other nuclei. A higher one binds electrons more tightly, but it leaves out the atom's own charge and the shapes of its neighbours, so it need not follow small shifts. Their energy, E = ½ Σ qV, is -11.38 eV per atom with the Bader charges and -32.20 with the nominal ones.

### Means over the orderings

The weights are scaled to add to one: 0.502 and 0.498. The spread is the weighted standard deviation.

| Element | Bader charge (e) | Spread between orderings (e) | Volume (Å³) |
| --- | --- | --- | --- |
| Ta | +2.765 | 0.006 | 10.81 |
| V | +2.148 | 0.006 | 7.69 |
| Cu | +0.658 | 0.001 | 12.98 |
| As | +2.759 | 0.004 | 7.79 |
| P | +3.737 | 0.000 | 2.99 |
| O | -1.199 | 0.001 | 12.97 |

| Pair | Distance (Å) | Least density (e/Å³) | Orderings that have it |
| --- | --- | --- | --- |
| P–O | 1.541 | 1.493 | F1-7 (P1) and F1-1 (P1) |
| As–O | 1.704 | 1.334 | F1-7 (P1) and F1-1 (P1) |
| V–O | 1.740 | 1.251 | F1-7 (P1) and F1-1 (P1) |
| Ta–O | 1.936 | 1.077 | F1-7 (P1) and F1-1 (P1) |
| Cu–O | 1.954 | 0.626 | F1-7 (P1) and F1-1 (P1) |
| Cu–Cu | 2.721 | 0.194 | F1-7 (P1) and F1-1 (P1) |

## Thermal expansion and heat capacity of polymorph F1

The phonons here are calculated in the learned interatomic potential that was used for the structure search.

A harmonic crystal doesn't expand. A real one does because its frequencies change with strain, so that straining it can lower the phonons' free energy at the cost of some elastic energy. Two routes are taken. The first expands to first order about the static structure, which gives every direction. The second finds the least of the free energy over several volumes, which also gives the bulk modulus against temperature, but it keeps the static shape of the cell at each volume. Neither includes the change of frequency that the phonons' own amplitudes bring.

Polymorph F1 is an ensemble of orderings. The values are for ordering F1-7 (P1, 48 atoms), ordering F1-1 (P1, 48 atoms) and ordering F1-11 (P1, 48 atoms), which stand for 47%, 47% and 6% of its weight at 300 K, each for itself and for any uncalculated orderings that are assigned to it. Its values are their averages with those weights, scaled to add up to one, at every temperature, and a spread is their weighted standard deviation. Each is a periodic ordering, so disorder within a crystal isn't included.

### Ordering F1-7

The ordering (P1, 48 atoms) was taken from DFT and relaxed again in the learned potential, since phonons need a structure at rest in the forces that are used. Its volume went from 12.296 to 12.981 Å³ per atom, a change of 5.6%, and the furthest that an atom moved within the cell was 0.639 Å. The conventional cell is then a = 8.306, b = 8.183 and c = 9.752 Å, with α = 91.5°, β = 91.8° and γ = 109.8°.

The force constants come from moving each of the 48 atoms of the primitive cell by ±0.02 Å along three axes, in a supercell of 3360 atoms whose shortest repeat is 37.9 Å. On a mesh of 8×8×6 wave vectors, which avoids Γ, the frequencies reach 34.57 THz and average 10.16 THz. The lowest is 0.17 THz, so none is imaginary.

The mesh's modes are spread as follows, per atom of the crystal. Each mode is divided among the elements by their shares of its kinetic energy.

| Frequency (THz) | All | O | P | V | Cu | As | Ta |
| --- | --- | --- | --- | --- | --- | --- | --- |
| 0.00 to 1.15 | 0.0472 | 0.0093 | 0.0007 | 0.0010 | 0.0256 | 0.0046 | 0.0060 |
| 1.15 to 2.31 | 0.3733 | 0.0526 | 0.0023 | 0.0046 | 0.2783 | 0.0185 | 0.0170 |
| 2.31 to 3.46 | 0.5213 | 0.0524 | 0.0021 | 0.0044 | 0.4316 | 0.0190 | 0.0118 |
| 3.46 to 4.61 | 0.2675 | 0.0898 | 0.0029 | 0.0055 | 0.1432 | 0.0172 | 0.0089 |
| 4.61 to 5.76 | 0.1539 | 0.0823 | 0.0023 | 0.0042 | 0.0482 | 0.0120 | 0.0049 |
| 5.76 to 6.92 | 0.1385 | 0.0790 | 0.0015 | 0.0060 | 0.0405 | 0.0089 | 0.0024 |
| 6.92 to 8.07 | 0.1488 | 0.0877 | 0.0012 | 0.0054 | 0.0339 | 0.0188 | 0.0017 |
| 8.07 to 9.22 | 0.0789 | 0.0411 | 0.0002 | 0.0015 | 0.0169 | 0.0180 | 0.0012 |
| 9.22 to 10.37 | 0.1042 | 0.0714 | 0.0054 | 0.0026 | 0.0111 | 0.0133 | 0.0005 |
| 10.37 to 11.53 | 0.0289 | 0.0196 | 0.0004 | 0.0021 | 0.0037 | 0.0029 | 0.0002 |
| 11.53 to 12.68 | 0.1199 | 0.0885 | 0.0009 | 0.0021 | 0.0208 | 0.0060 | 0.0016 |
| 12.68 to 13.83 | 0.1202 | 0.0929 | 0.0040 | 0.0032 | 0.0154 | 0.0042 | 0.0005 |
| 13.83 to 14.98 | 0.0986 | 0.0821 | 0.0007 | 0.0010 | 0.0079 | 0.0067 | 0.0002 |
| 14.98 to 16.14 | 0.0872 | 0.0679 | 0.0012 | 0.0007 | 0.0151 | 0.0021 | 0.0001 |
| 16.14 to 17.29 | 0.0937 | 0.0748 | 0.0014 | 0.0002 | 0.0156 | 0.0017 | 0.0001 |
| 17.29 to 18.44 | 0.0971 | 0.0754 | 0.0080 | 0.0002 | 0.0118 | 0.0016 | 0.0001 |
| 18.44 to 19.59 | 0.0209 | 0.0168 | 0.0028 | 0.0000 | 0.0012 | 0.0000 | 0.0000 |
| 20.75 to 21.90 | 0.0353 | 0.0298 | 0.0000 | 0.0031 | 0.0004 | 0.0002 | 0.0019 |
| 21.90 to 23.05 | 0.0481 | 0.0409 | 0.0000 | 0.0043 | 0.0005 | 0.0004 | 0.0019 |
| 23.05 to 24.20 | 0.1031 | 0.0873 | 0.0000 | 0.0058 | 0.0007 | 0.0082 | 0.0010 |
| 24.20 to 25.36 | 0.1088 | 0.0939 | 0.0000 | 0.0004 | 0.0007 | 0.0137 | 0.0001 |
| 25.36 to 26.51 | 0.0173 | 0.0153 | 0.0000 | 0.0001 | 0.0002 | 0.0016 | 0.0000 |
| 26.51 to 27.66 | 0.0614 | 0.0536 | 0.0006 | 0.0035 | 0.0008 | 0.0026 | 0.0004 |
| 27.66 to 28.81 | 0.0636 | 0.0525 | 0.0048 | 0.0005 | 0.0006 | 0.0052 | 0.0000 |
| 29.97 to 31.12 | 0.0208 | 0.0171 | 0.0035 | 0.0000 | 0.0001 | 0.0000 | 0.0000 |
| 31.12 to 32.27 | 0.0208 | 0.0126 | 0.0082 | 0.0000 | 0.0000 | 0.0000 | 0.0000 |
| 33.42 to 34.58 | 0.0208 | 0.0134 | 0.0073 | 0.0000 | 0.0001 | 0.0000 | 0.0000 |

#### Heat capacity and entropy

With x = hν/kT, a mode adds k·x²eˣ/(eˣ − 1)² to the heat capacity, k[x/(eˣ − 1) − ln(1 − e⁻ˣ)] to the entropy, and hν/2 + kT ln(1 − e⁻ˣ) to the free energy. These are averaged over the mesh, and given per atom. The mean square frequency is 176.21 THz², which corresponds to a Debye temperature of (h/k)·√(5⟨ν²⟩/3) = 822 K.

| T (K) | Free energy (meV) | Energy (meV) | Entropy (k) | Cv (k) | Cv (J/(g K)) |
| --- | --- | --- | --- | --- | --- |
| 0 | 63.03 | 63.03 | 0.0000 | 0.0000 | 0.0000 |
| 30 | 62.91 | 63.33 | 0.1617 | 0.3738 | 0.0740 |
| 40 | 62.71 | 63.74 | 0.2983 | 0.5814 | 0.1151 |
| 50 | 62.39 | 64.32 | 0.4478 | 0.7602 | 0.1505 |
| 75 | 61.02 | 66.35 | 0.8242 | 1.0976 | 0.2173 |
| 100 | 58.86 | 68.98 | 1.1747 | 1.3397 | 0.2653 |
| 125 | 55.98 | 72.08 | 1.4950 | 1.5319 | 0.3033 |
| 150 | 52.44 | 75.56 | 1.7890 | 1.6937 | 0.3354 |
| 200 | 43.57 | 83.45 | 2.3140 | 1.9569 | 0.3875 |
| 250 | 32.59 | 92.34 | 2.7735 | 2.1608 | 0.4279 |
| 300 | 19.74 | 102.01 | 3.1821 | 2.3194 | 0.4593 |
| 350 | 5.23 | 112.28 | 3.5492 | 2.4425 | 0.4837 |
| 400 | −10.79 | 123.02 | 3.8819 | 2.5383 | 0.5026 |
| 450 | −28.18 | 134.12 | 4.1854 | 2.6134 | 0.5175 |
| 500 | −46.82 | 145.51 | 4.4639 | 2.6728 | 0.5293 |
| 600 | −87.48 | 168.94 | 4.9594 | 2.7586 | 0.5463 |
| 700 | −132.11 | 192.98 | 5.3892 | 2.8156 | 0.5576 |
| 800 | −180.21 | 217.42 | 5.7679 | 2.8551 | 0.5654 |
| 900 | −231.40 | 242.15 | 6.1059 | 2.8834 | 0.5710 |
| 1000 | −285.35 | 267.09 | 6.4108 | 2.9043 | 0.5751 |

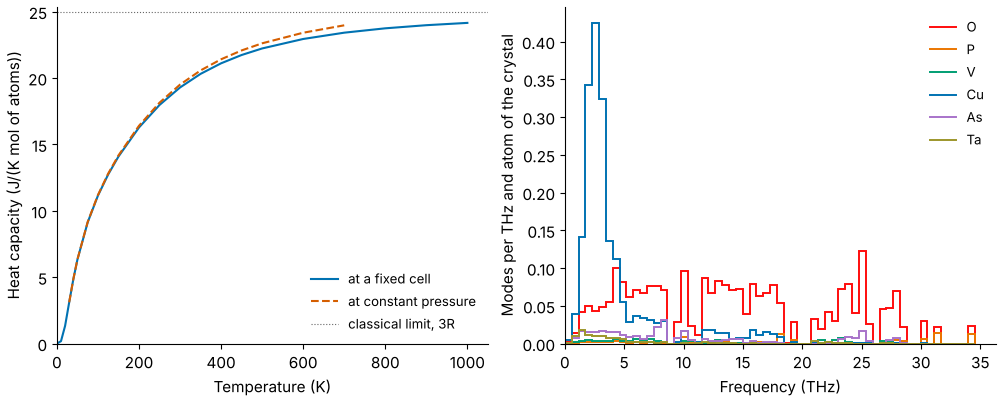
The lattice's heat capacity in ordering F1-7 (left), and the density of the phonons from which it comes, divided among the elements by their shares of each mode's kinetic energy (right). The curve at constant pressure ends before the strain from warming passes 1.7% in the mean or 3% in one direction.

#### Stiffness

The cell was strained by ±0.6% in each of the six Voigt directions, with shears as engineering strains, and its atoms were relaxed each time. x, y and z are the Cartesian axes in which the conventional cell's unit vectors are a = (0.339, −0.941, 0.001), b = (−1.000, −0.001, 0.000), c = (0.026, 0.041, −0.999). Stresses are in GPa, and positive in tension.

| Strain | xx | yy | zz | yz | xz | xy | Energy (meV/atom) | Largest shift (Å) |
| --- | --- | --- | --- | --- | --- | --- | --- | --- |
| +xx | 0.435 | 0.174 | 0.293 | 0.079 | 0.140 | −0.002 | 0.108 | 0.028 |
| −xx | −0.449 | −0.186 | −0.309 | −0.081 | −0.135 | 0.004 | 0.110 | 0.028 |
| +yy | 0.177 | 0.447 | 0.255 | −0.099 | 0.013 | 0.033 | 0.110 | 0.033 |
| −yy | −0.183 | −0.439 | −0.260 | 0.098 | −0.008 | −0.031 | 0.108 | 0.040 |
| +zz | 0.293 | 0.252 | 0.465 | 0.030 | 0.125 | 0.048 | 0.114 | 0.019 |
| −zz | −0.308 | −0.263 | −0.489 | −0.035 | −0.127 | −0.049 | 0.120 | 0.019 |
| +yz | 0.079 | −0.100 | 0.030 | 0.151 | 0.061 | −0.006 | 0.038 | 0.012 |
| −yz | −0.080 | 0.096 | −0.034 | −0.150 | −0.061 | 0.006 | 0.037 | 0.011 |
| +xz | 0.139 | 0.011 | 0.126 | 0.061 | 0.188 | 0.051 | 0.047 | 0.011 |
| −xz | −0.138 | −0.011 | −0.127 | −0.061 | −0.188 | −0.050 | 0.047 | 0.011 |
| +xy | −0.004 | 0.031 | 0.048 | −0.005 | 0.051 | 0.098 | 0.025 | 0.010 |
| −xy | 0.003 | −0.032 | −0.048 | 0.006 | −0.050 | −0.098 | 0.024 | 0.011 |

Each column of the stiffness is the difference between two such stresses over 0.012. So C₁₁ = (0.435 − (−0.449))/0.012 = 73.7 GPa. Making the matrix symmetric and giving it the relaxed structure's symmetry changes no entry by more than 0.1 GPa.

| C (GPa) | xx | yy | zz | yz | xz | xy |
| --- | --- | --- | --- | --- | --- | --- |
| xx | 73.7 | 30.0 | 50.1 | 13.3 | 23.0 | −0.5 |
| yy | 30.0 | 73.9 | 42.9 | −16.4 | 1.8 | 5.3 |
| zz | 50.1 | 42.9 | 79.5 | 5.4 | 21.1 | 8.1 |
| yz | 13.3 | −16.4 | 5.4 | 25.1 | 10.2 | −0.9 |
| xz | 23.0 | 1.8 | 21.1 | 10.2 | 31.3 | 8.4 |
| xy | −0.5 | 5.3 | 8.1 | −0.9 | 8.4 | 16.4 |

Its least eigenvalue is 8.7 GPa, so it resists every strain. Its inverse is the compliance S, and one over the sum of S's upper left nine entries is the static bulk modulus under even pressure, 43.4 GPa.

#### Grüneisen parameters

The force constants were calculated again in each of the twelve strained cells. A mode with eigenvector e and angular frequency ω then has γᵢ = −⟨e|∂D/∂εᵢ|e⟩/(2ω²) = −∂ln ω/∂εᵢ, where D is the dynamical matrix, and its volume parameter is the mean of γ along x, y and z. The optical modes at Γ are these. Modes within 0.005 THz share their mean. No separate long-range electric term is added to the phonons, so the splitting of longitudinal from transverse optical modes is missing at Γ and rough near it.

| Mode | THz | Mostly | γ xx | γ yy | γ zz | γ volume |
| --- | --- | --- | --- | --- | --- | --- |
| 4 | 1.25 | Cu 53% | −0.43 | −8.73 | −3.59 | −4.25 |
| 5 | 1.32 | Cu 49% | 1.65 | 0.47 | 1.38 | 1.17 |
| 6 | 1.47 | Cu 56% | 1.39 | 0.77 | 0.73 | 0.96 |
| 7 | 1.60 | Cu 80% | 2.38 | −0.20 | 1.12 | 1.10 |
| 8 | 1.72 | Cu 82% | 1.24 | 0.00 | 0.97 | 0.74 |
| 9 | 1.80 | Cu 77% | 1.55 | 0.33 | 0.93 | 0.94 |
| 10 | 1.80 | Cu 85% | 1.64 | 1.08 | 1.16 | 1.30 |
| 11 | 1.85 | Cu 79% | 1.60 | 1.01 | 1.57 | 1.39 |
| 12 | 1.94 | Cu 88% | 0.43 | 0.11 | 2.04 | 0.86 |
| 13 | 2.00 | Cu 82% | 1.01 | 1.14 | 0.49 | 0.88 |
| 14 | 2.04 | Cu 81% | 0.78 | 1.01 | 0.58 | 0.79 |
| 15 | 2.07 | Cu 90% | 0.83 | 0.76 | 1.37 | 0.99 |
| 16 | 2.14 | Cu 73% | 0.29 | −0.22 | −0.52 | −0.15 |
| 17 | 2.17 | Cu 88% | 1.88 | 1.17 | 1.82 | 1.62 |
| 18 | 2.26 | Cu 69% | 1.48 | 1.38 | 0.58 | 1.15 |
| 19 | 2.28 | Cu 87% | −0.32 | −0.40 | 0.00 | −0.24 |
| 20 | 2.30 | Cu 79% | 0.62 | 0.89 | 0.72 | 0.74 |
| 21 | 2.33 | Cu 84% | 0.84 | 0.26 | 1.17 | 0.75 |
| 22 | 2.40 | Cu 70% | 0.87 | 0.37 | 0.33 | 0.52 |
| 23 | 2.43 | Cu 77% | 3.27 | 1.72 | 2.40 | 2.46 |
| 24 | 2.48 | Cu 87% | 0.99 | −0.13 | 0.82 | 0.56 |
| 25 | 2.50 | Cu 85% | 0.73 | 0.55 | 0.61 | 0.63 |
| 26 | 2.56 | Cu 87% | 0.94 | 1.02 | 0.42 | 0.79 |
| 27 | 2.58 | Cu 83% | 1.79 | 0.93 | 1.13 | 1.28 |
| 28 | 2.63 | Cu 86% | 0.62 | 1.15 | 0.61 | 0.79 |
| 29 | 2.65 | Cu 87% | 1.25 | 0.59 | 1.25 | 1.03 |
| 30 | 2.69 | Cu 84% | 0.60 | −0.04 | 0.58 | 0.38 |
| 31 | 2.72 | Cu 85% | 0.89 | 0.27 | 1.16 | 0.77 |
| 32 | 2.77 | Cu 86% | −0.45 | 0.39 | 0.31 | 0.08 |
| 33 | 2.81 | Cu 83% | 0.57 | 0.92 | 0.19 | 0.56 |
| 34 | 2.83 | Cu 78% | 1.52 | 0.40 | 1.03 | 0.98 |
| 35 | 2.86 | Cu 87% | 0.67 | 0.41 | 0.91 | 0.66 |
| 36 | 2.88 | Cu 75% | 1.20 | 1.23 | 1.42 | 1.28 |
| 37 | 2.94 | Cu 81% | 1.47 | 0.54 | 1.11 | 1.04 |
| 38 | 2.96 | Cu 87% | 1.52 | 0.98 | 1.74 | 1.41 |
| 39 | 3.06 | Cu 87% | 0.96 | 0.80 | 0.80 | 0.86 |
| 40 | 3.11 | Cu 81% | 0.75 | 1.02 | 1.06 | 0.94 |
| 41 | 3.16 | Cu 67% | 1.25 | 0.74 | 0.77 | 0.92 |
| 42 | 3.22 | Cu 76% | 1.78 | 1.00 | 1.56 | 1.45 |
| 43 | 3.23 | Cu 79% | 0.76 | 0.55 | 0.73 | 0.68 |
| 44 | 3.31 | Cu 83% | 0.98 | 0.64 | 0.83 | 0.82 |
| 45 | 3.40 | Cu 78% | 1.70 | 0.49 | 1.61 | 1.27 |
| 46 | 3.43 | Cu 78% | 0.66 | 0.43 | 0.87 | 0.66 |
| 47 | 3.60 | Cu 84% | 1.73 | 0.43 | 1.43 | 1.20 |
| 48 | 3.63 | Cu 51% | 1.23 | 0.79 | 1.10 | 1.04 |
| 49 | 3.85 | Cu 37% | 1.51 | 0.60 | 0.80 | 0.97 |
| 50 | 3.94 | Cu 56% | 1.19 | 0.45 | 1.32 | 0.99 |
| 51 | 3.95 | Cu 58% | 0.20 | 0.30 | 0.37 | 0.29 |
| 52 | 4.08 | Cu 48% | 0.72 | 1.21 | 0.87 | 0.93 |
| 53 | 4.12 | Cu 58% | 1.35 | 0.18 | 0.77 | 0.77 |
| 54 | 4.25 | Cu 58% | 0.96 | 0.57 | 0.57 | 0.70 |
| 55 | 4.27 | Cu 44% | 1.31 | 0.62 | 0.64 | 0.86 |
| 56 | 4.30 | O 45% | 1.60 | 1.04 | 1.44 | 1.36 |
| 57 | 4.35 | O 52% | 0.91 | 0.45 | 0.74 | 0.70 |
| 58 | 4.48 | O 45% | 1.65 | 1.28 | 1.44 | 1.46 |
| 59 | 4.67 | O 64% | 1.62 | 0.83 | 1.49 | 1.31 |
| 60 | 4.71 | O 40% | 0.96 | 1.16 | 1.53 | 1.22 |
| 61 | 4.77 | O 61% | 1.20 | 1.06 | 0.54 | 0.93 |
| 62 | 4.97 | O 43% | 0.83 | 0.62 | 1.07 | 0.84 |
| 63 | 5.14 | O 63% | 1.68 | 1.50 | 1.16 | 1.45 |
| 64 | 5.49 | O 55% | 0.40 | 0.46 | 0.43 | 0.43 |
| 65 | 5.63 | O 59% | −0.08 | 0.30 | −0.04 | 0.06 |
| 66 | 5.86 | O 50% | 0.56 | 0.88 | 0.69 | 0.71 |
| 67 | 6.04 | O 50% | 0.62 | 0.76 | 0.52 | 0.63 |
| 68 | 6.22 | O 58% | 0.79 | 0.76 | 0.64 | 0.73 |
| 69 | 6.34 | O 56% | 0.61 | 0.70 | 0.63 | 0.65 |
| 70 | 6.38 | O 60% | 1.15 | 1.11 | 0.94 | 1.06 |
| 71 | 6.70 | O 64% | 0.54 | 1.14 | 0.39 | 0.69 |
| 72 | 6.89 | O 49% | −0.37 | 0.59 | 0.06 | 0.10 |
| 73 | 7.02 | O 51% | 0.35 | 0.62 | 0.23 | 0.40 |
| 74 | 7.05 | O 58% | 0.10 | 0.99 | 0.28 | 0.46 |
| 75 | 7.30 | O 49% | 0.01 | 0.48 | 0.40 | 0.30 |
| 76 | 7.41 | O 63% | 0.55 | 0.22 | 0.17 | 0.31 |
| 77 | 7.60 | O 68% | 0.61 | 0.45 | 0.26 | 0.44 |
| 78 | 7.93 | O 60% | 0.42 | 0.49 | 0.12 | 0.34 |
| 79 | 7.97 | O 62% | 1.17 | 0.75 | 0.62 | 0.85 |
| 80 | 8.01 | O 59% | 0.81 | 0.68 | 0.27 | 0.59 |
| 81 | 8.29 | O 56% | 1.16 | 0.55 | 0.59 | 0.76 |
| 82 | 8.32 | O 43% | 0.67 | 0.37 | 0.39 | 0.47 |
| 83 | 8.54 | O 51% | 0.61 | 0.61 | 0.51 | 0.58 |
| 84 | 9.68 | O 76% | 0.88 | 0.90 | 0.69 | 0.83 |
| 85 | 9.89 | O 64% | 0.89 | 0.80 | 0.59 | 0.76 |
| 86 | 9.97 | O 68% | 0.71 | 1.09 | 0.69 | 0.83 |
| 87 | 10.03 | O 72% | 1.32 | 0.93 | 0.81 | 1.02 |
| 88 | 10.22 | O 63% | −0.09 | 1.05 | 0.55 | 0.50 |
| 89 | 10.41 | O 65% | 0.39 | 1.11 | 0.63 | 0.71 |
| 90 | 11.53 | O 77% | 0.72 | 0.73 | 0.70 | 0.71 |
| 91 | 11.81 | O 76% | 1.15 | 1.00 | 0.93 | 1.03 |
| 92 | 12.03 | O 72% | 0.50 | 2.70 | 1.38 | 1.53 |
| 93 | 12.05 | O 74% | 1.01 | 0.94 | 0.97 | 0.97 |
| 94 | 12.08 | O 76% | 0.64 | 1.12 | 0.98 | 0.91 |
| 95 | 12.27 | O 73% | 0.46 | 1.48 | 1.05 | 1.00 |
| 96 | 12.70 | O 85% | 0.31 | 0.55 | 0.50 | 0.45 |
| 97 | 12.90 | O 75% | 0.86 | 0.64 | 0.93 | 0.81 |
| 98 | 13.17 | O 65% | 0.55 | 0.69 | 0.67 | 0.63 |
| 99 | 13.21 | O 79% | −0.06 | 0.44 | 0.32 | 0.23 |
| 100 | 13.63 | O 78% | 0.42 | 0.82 | 0.76 | 0.66 |
| 101 | 13.76 | O 74% | 0.32 | 0.75 | 0.64 | 0.57 |
| 102 | 14.05 | O 85% | 0.73 | −0.11 | 0.57 | 0.40 |
| 103 | 14.33 | O 82% | 0.74 | −0.09 | 0.59 | 0.41 |
| 104 | 14.43 | O 84% | 0.72 | −0.22 | 0.39 | 0.29 |
| 105 | 14.69 | O 82% | 0.53 | −0.26 | 0.47 | 0.25 |
| 106 | 14.84 | O 82% | 0.55 | −0.17 | 0.42 | 0.27 |
| 107 | 15.34 | O 79% | 0.48 | 0.02 | 0.43 | 0.31 |
| 108 | 15.60 | O 77% | 0.71 | −0.09 | 0.37 | 0.33 |
| 109 | 15.83 | O 78% | 0.46 | −0.42 | 0.26 | 0.10 |
| 110 | 16.07 | O 78% | 0.88 | 0.20 | 0.76 | 0.61 |
| 111 | 16.28 | O 85% | 0.37 | 0.26 | 0.41 | 0.34 |
| 112 | 16.62 | O 78% | 0.71 | −0.09 | 0.40 | 0.34 |
| 113 | 16.69 | O 78% | 0.21 | −0.26 | 0.19 | 0.05 |
| 114 | 17.06 | O 81% | 0.46 | −0.01 | 0.42 | 0.29 |
| 115 | 17.27 | O 82% | −0.14 | 0.33 | 0.09 | 0.09 |
| 116 | 17.45 | O 82% | −0.03 | 0.46 | 0.19 | 0.21 |
| 117 | 17.67 | O 80% | −0.20 | 0.45 | 0.06 | 0.10 |
| 118 | 18.09 | O 70% | 0.33 | −0.08 | 0.23 | 0.16 |
| 119 | 18.42 | O 72% | 0.35 | 0.22 | 0.28 | 0.29 |
| 120 | 19.46 | O 80% | −0.20 | 0.08 | −0.17 | −0.09 |
| 121 | 21.13 | O 90% | 0.03 | 0.11 | 0.10 | 0.08 |
| 122 | 21.75 | O 78% | 0.23 | 0.26 | 0.42 | 0.30 |
| 123 | 22.12 | O 89% | 0.01 | 0.10 | 0.32 | 0.15 |
| 124 | 22.92 | O 83% | 0.00 | 0.05 | 0.29 | 0.11 |
| 125 | 23.17 | O 86% | 0.06 | −0.04 | 0.15 | 0.06 |
| 126 | 23.24 | O 77% | −0.07 | −0.42 | −0.05 | −0.18 |
| 127 | 23.59 | O 86% | 0.19 | 0.29 | 0.35 | 0.28 |
| 128 | 23.78 | O 87% | −0.01 | 0.04 | 0.18 | 0.07 |
| 129 | 23.95 | O 86% | 0.21 | 0.30 | 0.33 | 0.28 |
| 130 | 24.59 | O 83% | 0.11 | 0.23 | 0.16 | 0.17 |
| 131 | 24.78 | O 83% | 0.06 | 0.13 | 0.20 | 0.13 |
| 132 | 24.91 | O 82% | 0.13 | 0.24 | 0.24 | 0.21 |
| 133 | 25.07 | O 92% | 0.03 | 0.38 | 0.40 | 0.27 |
| 134 | 25.16 | O 89% | 0.00 | 0.39 | 0.46 | 0.29 |
| 135 | 25.27 | O 90% | 0.11 | 0.35 | 0.47 | 0.31 |
| 136 | 26.81 | O 91% | −0.29 | −0.12 | 0.01 | −0.14 |
| 137 | 27.06 | O 85% | −0.52 | −0.01 | −0.10 | −0.21 |
| 138 | 27.48 | O 87% | 0.04 | −0.21 | 0.19 | 0.01 |
| 139 | 27.70 | O 87% | −0.05 | −0.01 | 0.23 | 0.06 |
| 140 | 27.91 | O 85% | −0.01 | 0.03 | 0.22 | 0.08 |
| 141 | 28.18 | O 76% | 0.15 | 0.22 | 0.22 | 0.20 |
| 142 | 30.04 | O 82% | 0.06 | 0.29 | 0.35 | 0.23 |
| 143 | 31.13 | O 60% | 0.07 | 0.16 | 0.19 | 0.14 |
| 144 | 34.22 | O 65% | −0.18 | 0.06 | 0.14 | 0.01 |

Over the whole mesh, with the branches numbered by frequency at each wave vector:

| Branch | Range (THz) | Mean γ | Its standard deviation | Heat capacity at 300 K (k) | Mostly |
| --- | --- | --- | --- | --- | --- |
| 1 | 0.17 to 1.14 | −0.48 | 1.57 | 0.999 | Cu 54% |
| 2 | 0.24 to 1.23 | −0.09 | 1.25 | 0.998 | Cu 54% |
| 3 | 0.43 to 1.40 | 0.12 | 1.46 | 0.997 | Cu 55% |
| 4 | 1.14 to 1.44 | 0.01 | 1.17 | 0.996 | Cu 57% |
| 5 | 1.31 to 1.52 | 0.37 | 1.24 | 0.996 | Cu 60% |
| 6 | 1.41 to 1.66 | 0.95 | 0.61 | 0.995 | Cu 64% |
| 7 | 1.49 to 1.72 | 0.92 | 0.52 | 0.995 | Cu 67% |
| 8 | 1.56 to 1.77 | 0.93 | 0.50 | 0.994 | Cu 71% |
| 9 | 1.66 to 1.84 | 0.90 | 0.46 | 0.994 | Cu 73% |
| 10 | 1.69 to 1.87 | 0.94 | 0.48 | 0.993 | Cu 74% |
| 11 | 1.76 to 1.92 | 0.98 | 0.39 | 0.993 | Cu 75% |
| 12 | 1.82 to 1.95 | 0.94 | 0.42 | 0.992 | Cu 78% |
| 13 | 1.87 to 2.01 | 0.99 | 0.40 | 0.992 | Cu 78% |
| 14 | 1.94 to 2.06 | 0.84 | 0.37 | 0.991 | Cu 82% |
| 15 | 1.98 to 2.10 | 0.71 | 0.39 | 0.991 | Cu 83% |
| 16 | 2.04 to 2.16 | 0.78 | 0.41 | 0.991 | Cu 83% |
| 17 | 2.09 to 2.19 | 0.80 | 0.45 | 0.990 | Cu 83% |
| 18 | 2.14 to 2.26 | 0.67 | 0.35 | 0.990 | Cu 83% |
| 19 | 2.16 to 2.30 | 0.62 | 0.39 | 0.989 | Cu 83% |
| 20 | 2.22 to 2.33 | 0.77 | 0.40 | 0.989 | Cu 84% |
| 21 | 2.24 to 2.37 | 0.93 | 0.44 | 0.989 | Cu 84% |
| 22 | 2.29 to 2.42 | 0.95 | 0.43 | 0.988 | Cu 83% |
| 23 | 2.35 to 2.45 | 1.06 | 0.33 | 0.988 | Cu 85% |
| 24 | 2.38 to 2.52 | 1.08 | 0.40 | 0.987 | Cu 84% |
| 25 | 2.42 to 2.56 | 1.16 | 0.39 | 0.987 | Cu 84% |
| 26 | 2.45 to 2.58 | 1.19 | 0.39 | 0.986 | Cu 85% |
| 27 | 2.51 to 2.62 | 1.09 | 0.40 | 0.986 | Cu 84% |
| 28 | 2.57 to 2.66 | 1.08 | 0.39 | 0.986 | Cu 85% |
| 29 | 2.63 to 2.71 | 0.97 | 0.33 | 0.985 | Cu 85% |
| 30 | 2.64 to 2.75 | 1.01 | 0.30 | 0.985 | Cu 86% |
| 31 | 2.67 to 2.79 | 1.01 | 0.38 | 0.984 | Cu 87% |
| 32 | 2.72 to 2.85 | 1.02 | 0.30 | 0.984 | Cu 86% |
| 33 | 2.77 to 2.88 | 1.11 | 0.29 | 0.983 | Cu 87% |
| 34 | 2.81 to 2.93 | 1.14 | 0.28 | 0.983 | Cu 86% |
| 35 | 2.84 to 2.97 | 1.04 | 0.26 | 0.982 | Cu 85% |
| 36 | 2.88 to 3.01 | 1.03 | 0.25 | 0.982 | Cu 84% |
| 37 | 2.93 to 3.04 | 0.92 | 0.26 | 0.981 | Cu 83% |
| 38 | 2.97 to 3.09 | 1.05 | 0.28 | 0.981 | Cu 82% |
| 39 | 3.02 to 3.13 | 1.17 | 0.28 | 0.980 | Cu 82% |
| 40 | 3.07 to 3.18 | 1.11 | 0.23 | 0.979 | Cu 81% |
| 41 | 3.12 to 3.25 | 1.08 | 0.28 | 0.979 | Cu 80% |
| 42 | 3.17 to 3.29 | 0.89 | 0.25 | 0.978 | Cu 77% |
| 43 | 3.24 to 3.36 | 0.93 | 0.24 | 0.977 | Cu 79% |
| 44 | 3.28 to 3.42 | 0.91 | 0.26 | 0.976 | Cu 77% |
| 45 | 3.35 to 3.47 | 0.84 | 0.30 | 0.976 | Cu 73% |
| 46 | 3.40 to 3.55 | 0.73 | 0.26 | 0.975 | Cu 69% |
| 47 | 3.45 to 3.65 | 0.78 | 0.30 | 0.974 | Cu 68% |
| 48 | 3.54 to 3.71 | 0.76 | 0.24 | 0.973 | Cu 66% |
| 49 | 3.59 to 3.84 | 0.59 | 0.24 | 0.971 | Cu 61% |
| 50 | 3.69 to 3.93 | 0.56 | 0.30 | 0.970 | Cu 58% |
| 51 | 3.82 to 4.05 | 0.59 | 0.26 | 0.968 | Cu 53% |
| 52 | 3.93 to 4.16 | 0.72 | 0.33 | 0.966 | Cu 51% |
| 53 | 4.07 to 4.25 | 0.95 | 0.38 | 0.964 | Cu 51% |
| 54 | 4.16 to 4.33 | 1.01 | 0.35 | 0.962 | Cu 48% |
| 55 | 4.24 to 4.46 | 1.02 | 0.29 | 0.961 | O 44% |
| 56 | 4.32 to 4.50 | 1.06 | 0.28 | 0.960 | O 44% |
| 57 | 4.38 to 4.58 | 1.05 | 0.28 | 0.958 | O 44% |
| 58 | 4.45 to 4.66 | 1.06 | 0.30 | 0.957 | Cu 44% |
| 59 | 4.57 to 4.77 | 0.98 | 0.29 | 0.955 | O 43% |
| 60 | 4.65 to 4.86 | 0.65 | 0.23 | 0.953 | O 47% |
| 61 | 4.79 to 4.98 | 0.51 | 0.21 | 0.950 | O 55% |
| 62 | 4.89 to 5.13 | 0.70 | 0.26 | 0.948 | O 55% |
| 63 | 5.05 to 5.36 | 0.63 | 0.45 | 0.944 | O 55% |
| 64 | 5.25 to 5.54 | 0.76 | 0.34 | 0.940 | O 56% |
| 65 | 5.47 to 5.71 | 0.86 | 0.46 | 0.936 | O 60% |
| 66 | 5.66 to 5.92 | 0.95 | 0.32 | 0.932 | O 57% |
| 67 | 5.77 to 6.10 | 0.90 | 0.29 | 0.928 | O 56% |
| 68 | 5.95 to 6.24 | 0.88 | 0.43 | 0.924 | O 58% |
| 69 | 6.14 to 6.38 | 0.51 | 0.23 | 0.920 | O 53% |
| 70 | 6.34 to 6.48 | 0.61 | 0.19 | 0.917 | O 56% |
| 71 | 6.50 to 6.73 | 0.39 | 0.17 | 0.911 | O 66% |
| 72 | 6.73 to 6.94 | 0.58 | 0.18 | 0.906 | O 55% |
| 73 | 6.86 to 7.05 | 0.63 | 0.12 | 0.903 | O 54% |
| 74 | 7.04 to 7.29 | 0.46 | 0.17 | 0.897 | O 59% |
| 75 | 7.25 to 7.46 | 0.36 | 0.17 | 0.892 | O 64% |
| 76 | 7.37 to 7.62 | 0.37 | 0.16 | 0.889 | O 63% |
| 77 | 7.53 to 7.74 | 0.39 | 0.14 | 0.884 | O 59% |
| 78 | 7.81 to 7.95 | 0.34 | 0.10 | 0.877 | O 56% |
| 79 | 7.91 to 8.09 | 0.51 | 0.15 | 0.874 | O 57% |
| 80 | 8.02 to 8.17 | 0.57 | 0.13 | 0.871 | O 56% |
| 81 | 8.17 to 8.32 | 0.65 | 0.12 | 0.866 | O 54% |
| 82 | 8.28 to 8.40 | 0.69 | 0.15 | 0.864 | O 49% |
| 83 | 8.47 to 8.62 | 0.65 | 0.10 | 0.858 | O 50% |
| 84 | 9.56 to 9.72 | 0.72 | 0.08 | 0.823 | O 72% |
| 85 | 9.76 to 9.97 | 0.83 | 0.08 | 0.816 | O 70% |
| 86 | 9.90 to 10.06 | 0.89 | 0.10 | 0.812 | O 70% |
| 87 | 10.02 to 10.24 | 0.85 | 0.10 | 0.807 | O 68% |
| 88 | 10.13 to 10.35 | 0.67 | 0.12 | 0.802 | O 63% |
| 89 | 10.40 to 10.51 | 0.70 | 0.02 | 0.796 | O 64% |
| 90 | 11.37 to 11.67 | 0.84 | 0.15 | 0.759 | O 77% |
| 91 | 11.65 to 11.87 | 1.03 | 0.09 | 0.751 | O 76% |
| 92 | 11.80 to 12.03 | 0.98 | 0.08 | 0.745 | O 74% |
| 93 | 11.99 to 12.20 | 1.16 | 0.16 | 0.739 | O 73% |
| 94 | 12.09 to 12.32 | 1.09 | 0.13 | 0.735 | O 72% |
| 95 | 12.25 to 12.40 | 1.04 | 0.10 | 0.731 | O 72% |
| 96 | 12.63 to 12.79 | 0.44 | 0.06 | 0.716 | O 85% |
| 97 | 12.85 to 13.02 | 0.75 | 0.11 | 0.708 | O 73% |
| 98 | 13.06 to 13.26 | 0.41 | 0.09 | 0.700 | O 75% |
| 99 | 13.19 to 13.43 | 0.54 | 0.12 | 0.694 | O 73% |
| 100 | 13.39 to 13.66 | 0.58 | 0.08 | 0.686 | O 79% |
| 101 | 13.62 to 13.87 | 0.56 | 0.07 | 0.678 | O 80% |
| 102 | 13.90 to 14.20 | 0.35 | 0.08 | 0.668 | O 83% |
| 103 | 14.11 to 14.41 | 0.34 | 0.04 | 0.659 | O 86% |
| 104 | 14.32 to 14.57 | 0.33 | 0.07 | 0.653 | O 82% |
| 105 | 14.59 to 14.81 | 0.24 | 0.07 | 0.643 | O 83% |
| 106 | 14.83 to 15.06 | 0.34 | 0.03 | 0.634 | O 82% |
| 107 | 15.33 to 15.42 | 0.34 | 0.01 | 0.618 | O 78% |
| 108 | 15.55 to 15.76 | 0.29 | 0.03 | 0.608 | O 77% |
| 109 | 15.82 to 16.01 | 0.27 | 0.10 | 0.599 | O 77% |
| 110 | 15.99 to 16.18 | 0.50 | 0.06 | 0.592 | O 78% |
| 111 | 16.23 to 16.34 | 0.38 | 0.03 | 0.585 | O 84% |
| 112 | 16.61 to 16.72 | 0.25 | 0.06 | 0.571 | O 77% |
| 113 | 16.70 to 16.81 | 0.15 | 0.05 | 0.567 | O 77% |
| 114 | 17.04 to 17.13 | 0.33 | 0.02 | 0.556 | O 79% |
| 115 | 17.22 to 17.34 | 0.06 | 0.03 | 0.548 | O 83% |
| 116 | 17.39 to 17.54 | 0.20 | 0.01 | 0.542 | O 82% |
| 117 | 17.65 to 17.89 | 0.08 | 0.02 | 0.531 | O 82% |
| 118 | 18.09 to 18.14 | 0.13 | 0.02 | 0.519 | O 71% |
| 119 | 18.32 to 18.45 | 0.32 | 0.03 | 0.509 | O 71% |
| 120 | 19.45 to 19.52 | −0.09 | 0.00 | 0.471 | O 80% |
| 121 | 21.07 to 21.29 | 0.09 | 0.01 | 0.417 | O 89% |
| 122 | 21.75 to 22.10 | 0.29 | 0.02 | 0.394 | O 79% |
| 123 | 22.09 to 22.36 | 0.16 | 0.01 | 0.383 | O 89% |
| 124 | 22.77 to 22.99 | 0.06 | 0.03 | 0.364 | O 82% |
| 125 | 23.13 to 23.24 | 0.07 | 0.15 | 0.355 | O 85% |
| 126 | 23.22 to 23.45 | −0.17 | 0.15 | 0.351 | O 81% |
| 127 | 23.59 to 23.70 | 0.28 | 0.01 | 0.341 | O 85% |
| 128 | 23.73 to 23.94 | 0.22 | 0.06 | 0.336 | O 86% |
| 129 | 23.95 to 24.23 | 0.15 | 0.04 | 0.328 | O 87% |
| 130 | 24.58 to 24.65 | 0.17 | 0.00 | 0.314 | O 84% |
| 131 | 24.73 to 24.88 | 0.16 | 0.01 | 0.309 | O 84% |
| 132 | 24.89 to 25.06 | 0.21 | 0.01 | 0.305 | O 85% |
| 133 | 24.99 to 25.17 | 0.25 | 0.02 | 0.302 | O 89% |
| 134 | 25.16 to 25.37 | 0.29 | 0.02 | 0.298 | O 90% |
| 135 | 25.27 to 25.56 | 0.26 | 0.02 | 0.293 | O 89% |
| 136 | 26.81 to 26.91 | −0.14 | 0.01 | 0.258 | O 92% |
| 137 | 27.00 to 27.25 | −0.16 | 0.04 | 0.253 | O 83% |
| 138 | 27.48 to 27.71 | 0.01 | 0.01 | 0.243 | O 86% |
| 139 | 27.70 to 27.93 | 0.06 | 0.01 | 0.238 | O 86% |
| 140 | 27.90 to 28.18 | 0.10 | 0.04 | 0.233 | O 83% |
| 141 | 28.17 to 28.70 | 0.13 | 0.06 | 0.226 | O 79% |
| 142 | 30.04 to 30.20 | 0.23 | 0.01 | 0.191 | O 82% |
| 143 | 31.14 to 31.44 | 0.15 | 0.01 | 0.171 | O 60% |
| 144 | 34.23 to 34.57 | 0.01 | 0.00 | 0.125 | O 65% |

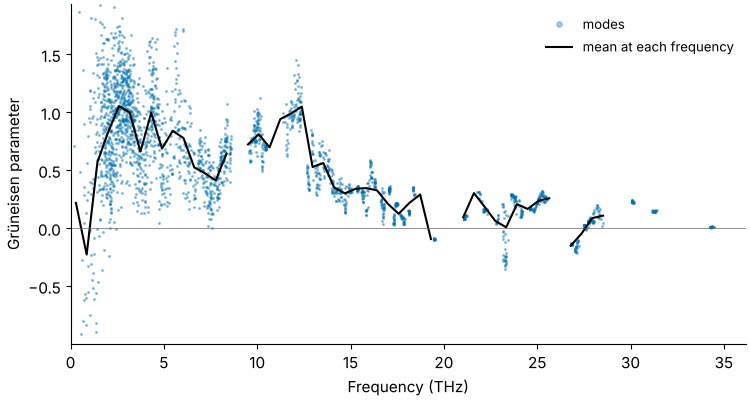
The volume Grüneisen parameters of 2,500 modes of ordering F1-7 picked at random from the mesh, of which 29 lie outside the plot. A positive one softens as the crystal swells. Modes with a negative one hold 3.6% of the heat capacity at 300 K.

#### Expansion to first order

Warming at a fixed cell builds up a thermal pressure, positive in compression, whose slope with temperature is Σ c·γᵢ/V over the modes, where c is a mode's heat capacity. Letting the cell yield turns that into α = S·Σ c·γ/V. At 300 K, Cv = 2.3194 k per atom and V = 12.981 Å³ per atom, so Cv/V = 2.4668 MPa/K.

| Direction | γ, weighted by heat capacity | Thermal pressure's slope (MPa/K) | α (10⁻⁶/K) |
| --- | --- | --- | --- |
| xx | 0.835 | 2.059 | 36.64 |
| yy | 0.508 | 1.253 | −13.12 |
| zz | 0.733 | 1.808 | 15.25 |
| yz | −0.099 | −0.244 | −29.98 |
| xz | 0.019 | 0.048 | −26.53 |
| xy | −0.031 | −0.077 | 5.05 |

The first three add up to a volume coefficient of 38.8×10⁻⁶/K, and the shears are engineering strains. The tensor's principal values are −19.7, 14.1, 44.4×10⁻⁶/K. Zero-point motion alone swells the static cell by 0.48% in volume. The heat capacity at constant pressure adds T·V·α·C·α, which is 0.0260 k per atom at 300 K.

| T (K) | γ = αBV/Cv | α along a (10⁻⁶/K) | along b | along c | α volume | Volume over the static one (%) | Cp (J/(K mol of atoms)) |
| --- | --- | --- | --- | --- | --- | --- | --- |
| 30 | 0.961 | −9.52 | 13.14 | 7.09 | 8.81 | 0.483 | 3.111 |
| 40 | 0.973 | −11.10 | 18.04 | 9.57 | 13.87 | 0.495 | 4.840 |
| 50 | 0.966 | −11.86 | 21.74 | 11.33 | 18.00 | 0.511 | 6.332 |
| 75 | 0.928 | −12.23 | 27.59 | 13.70 | 24.95 | 0.565 | 9.153 |
| 100 | 0.887 | −11.89 | 30.90 | 14.71 | 29.12 | 0.633 | 11.185 |
| 125 | 0.849 | −11.41 | 32.95 | 15.26 | 31.87 | 0.710 | 12.803 |
| 150 | 0.815 | −10.92 | 34.29 | 15.64 | 33.82 | 0.792 | 14.169 |
| 200 | 0.758 | −10.10 | 35.76 | 16.23 | 36.33 | 0.968 | 16.400 |
| 250 | 0.714 | −9.47 | 36.39 | 16.72 | 37.82 | 1.153 | 18.139 |
| 300 | 0.682 | −8.99 | 36.63 | 17.15 | 38.77 | 1.345 | 19.501 |
| 350 | 0.658 | −8.62 | 36.69 | 17.50 | 39.41 | 1.541 | 20.567 |
| 400 | 0.641 | −8.34 | 36.68 | 17.79 | 39.86 | 1.739 | 21.407 |
| 450 | 0.627 | −8.11 | 36.63 | 18.02 | 40.19 | 1.939 | 22.074 |
| 500 | 0.617 | −7.94 | 36.57 | 18.21 | 40.43 | 2.141 | 22.610 |
| 600 | 0.603 | −7.68 | 36.45 | 18.49 | 40.76 | 2.547 | 23.407 |
| 700 | 0.594 | −7.51 | 36.36 | 18.68 | 40.97 | 2.955 | 23.965 |

Under 30 K the mesh is too coarse for the few modes that count. By 800 K the strain from warming has passed 1.7% in the mean or 3% in one direction, and a theory of first order gives no value.

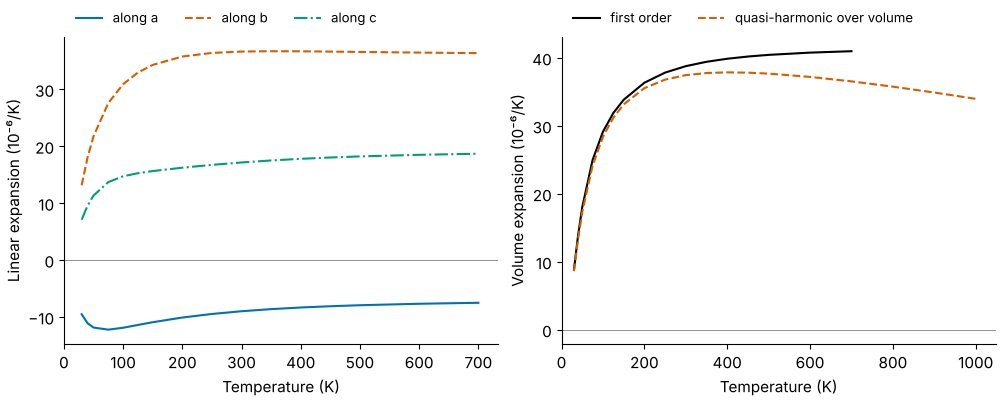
The coefficients of thermal expansion of ordering F1-7, along the conventional cell's axes to first order (left) and of its volume (right). The first-order curves end before the strain from warming passes 1.7% in the mean or 3% in one direction. The quasi-harmonic curve ends where its least free energy leaves the volumes in the fit, or at 1,000 K.

#### The quasi-harmonic approximation over volume

At each of these volumes the cell's shape and the atoms were relaxed in the static potential, and the phonons were calculated again. Energies are in meV per atom, the static one being measured from the static minimum.

| Change (%) | Volume (Å³/atom) | Static energy | Static pressure (GPa) | Lowest mode (THz) | Mean (THz) | Phonons' free energy at 0 K | 300 K | 600 K | 900 K | In the fit |
| --- | --- | --- | --- | --- | --- | --- | --- | --- | --- | --- |
| −3.5 | 12.527 | 2.08 | 1.544 | 0.17 | 10.263 | 63.67 | 21.53 | −84.07 | −226.33 | yes |
| −2.0 | 12.722 | 0.76 | 0.963 | 0.18 | 10.221 | 63.41 | 20.69 | −85.71 | −228.78 | yes |
| −1.0 | 12.851 | 0.18 | 0.463 | 0.09 | 10.189 | 63.21 | 20.22 | −86.57 | −230.05 | yes |
| 0.0 | 12.981 | 0.00 | 0.000 | 0.17 | 10.160 | 63.03 | 19.74 | −87.48 | −231.40 | yes |
| 1.0 | 13.111 | 0.17 | −0.413 | 0.18 | 10.136 | 62.88 | 19.33 | −88.26 | −232.56 | yes |
| 2.0 | 13.241 | 0.66 | −0.783 | 0.18 | 10.117 | 62.76 | 18.97 | −88.95 | −233.59 | yes |
| 3.5 | 13.436 | 1.90 | −1.251 | 0.17 | 10.095 | 62.62 | 18.45 | −89.96 | −235.10 | yes |
| 5.0 | 13.630 | 3.65 | −1.611 | 0.15 | 10.082 | 62.54 | 17.97 | −90.92 | −236.54 | yes |
| 7.0 | 13.890 | 6.56 | −1.949 | 0.16 | 10.080 | 62.53 | 17.53 | −91.84 | −237.92 | yes |
| 9.5 | 14.215 | 10.76 | −2.154 | 0.09 | 10.093 | 62.61 | 17.04 | −92.93 | −239.59 | yes |

The static energy is fitted by a third-order Birch–Murnaghan curve, which gives the calculated pressures within 0.13 GPa, and the phonons' free energy by a parabola, which misses it at 300 K by at most 0.043 meV per atom. Their sum F is least at the equilibrium volume. There B = V·∂²F/∂V², α = (∂s/∂V)/B with s the entropy, and Cp = Cv + T·V·B·α².

| T (K) | Volume (Å³/atom) | B (GPa) | α volume (10⁻⁶/K) | The same to first order | Cp (J/(K mol of atoms)) |
| --- | --- | --- | --- | --- | --- |
| 0 | 13.0227 | 41.8 | 0.0 | 0.0 | 0.000 |
| 50 | 13.0269 | 41.6 | 17.3 | 18.0 | 6.340 |
| 75 | 13.0337 | 41.3 | 24.1 | 25.0 | 9.153 |
| 100 | 13.0425 | 41.1 | 28.4 | 29.1 | 11.179 |
| 125 | 13.0522 | 40.9 | 31.2 | 31.9 | 12.791 |
| 150 | 13.0628 | 40.7 | 33.1 | 33.8 | 14.152 |
| 200 | 13.0851 | 40.3 | 35.5 | 36.3 | 16.368 |
| 250 | 13.1088 | 40.0 | 36.8 | 37.8 | 18.090 |
| 300 | 13.1332 | 39.7 | 37.4 | 38.8 | 19.432 |
| 350 | 13.1581 | 39.5 | 37.8 | 39.4 | 20.478 |
| 400 | 13.1830 | 39.2 | 37.9 | 39.9 | 21.296 |
| 450 | 13.2079 | 39.0 | 37.8 | 40.2 | 21.940 |
| 500 | 13.2328 | 38.8 | 37.7 | 40.4 | 22.452 |
| 600 | 13.2826 | 38.5 | 37.2 | 40.8 | 23.199 |
| 700 | 13.3315 | 38.2 | 36.5 | 41.0 | 23.704 |
| 800 | 13.3800 | 38.0 | 35.8 | none | 24.058 |
| 900 | 13.4273 | 37.9 | 34.9 | none | 24.314 |
| 1000 | 13.4737 | 37.8 | 34.0 | none | 24.506 |

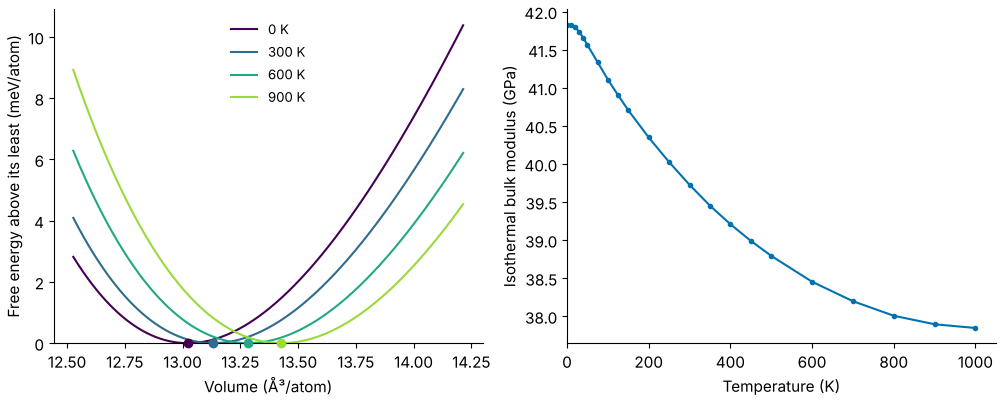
The fitted quasi-harmonic free energy of ordering F1-7 against volume, each curve measured from its own lowest value, with a dot on each minimum that lies inside the range (left). The bulk modulus is the curvature at the minimum (right).

#### Error bars

The first-order calculation was repeated with a supercell of 1440 atoms, a mesh of 6×6×4 and strains of ±1.0%. Its lowest mode is 0.03 THz. At 300 K the two runs give the following.

| Run | α along a (10⁻⁶/K) | along b | along c | α volume | γ = αBV/Cv | Static B (GPa) | Cp (J/(K mol of atoms)) | Entropy (J/(K mol of atoms)) |
| --- | --- | --- | --- | --- | --- | --- | --- | --- |
| Main | −8.99 | 36.63 | 17.15 | 38.77 | 0.68 | 43.40 | 19.50 | 26.46 |
| Repeated | 0.12 | 28.64 | 12.71 | 38.76 | 0.67 | 42.41 | 19.45 | 26.45 |

The fit over volume was repeated without an outer volume.

| Fit | B (GPa) | α volume (10⁻⁶/K) |
| --- | --- | --- |
| All volumes | 39.73 | 37.45 |
| Without the smallest | 42.46 | 33.80 |

| Value | Source | Arithmetic | Change |
| --- | --- | --- | --- |
| Volume expansion, first order (10⁻⁶/K) | supercell, mesh and strain | 38.76 − 38.77 | −0.01 |
| Volume expansion, first order (10⁻⁶/K) | the two theories | 37.45 − 38.77 | −1.32 |
| Volume expansion, quasi-harmonic over volume (10⁻⁶/K) | the two theories | 38.77 − 37.45 | 1.32 |
| Volume expansion, quasi-harmonic over volume (10⁻⁶/K) | the fit's range | 33.80 − 37.45 | −3.65 |
| Grüneisen parameter, αBV/Cv | supercell, mesh and strain | 0.67 − 0.68 | −0.01 |
| Grüneisen parameter, αBV/Cv | the two theories | −1.32 × 0.0176, which is BV/Cv in 10⁶ K | −0.02 |
| Cp (J/(K mol of atoms)) | supercell, mesh and strain | 19.45 − 19.50 | −0.05 |
| Cp (J/(K mol of atoms)) | the expansion's bar | 2 × 1.32/78.24 × 0.22, which is Cp − Cv; 78.24 is the sum of the principal expansions without their signs | 0.01 |
| Vibrational entropy (J/(K mol of atoms)) | supercell, mesh and strain | 26.45 − 26.46 | −0.01 |
| Static bulk modulus (GPa) | supercell, mesh and strain | 42.41 − 43.40 | −0.99 |
| Bulk modulus, quasi-harmonic over volume (GPa) | the fit's range | 42.46 − 39.73 | 2.73 |

A value's bar is the root of the sum of the squares of its changes, and at least one in the last place that is printed.

### Ordering F1-1

The ordering (P1, 48 atoms) was taken from DFT and relaxed again in the learned potential, since phonons need a structure at rest in the forces that are used. Its volume went from 12.272 to 12.975 Å³ per atom, a change of 5.7%, and the furthest that an atom moved within the cell was 0.740 Å. The conventional cell is then a = 8.293, b = 8.194 and c = 9.740 Å, with α = 91.5°, β = 91.9° and γ = 109.6°.

The force constants come from moving each of the 48 atoms of the primitive cell by ±0.02 Å along three axes, in a supercell of 3360 atoms whose shortest repeat is 37.8 Å. On a mesh of 8×8×6 wave vectors, which avoids Γ, the frequencies reach 34.64 THz and average 10.17 THz. The lowest is 0.18 THz, so none is imaginary.

The mesh's modes are spread as follows, per atom of the crystal. Each mode is divided among the elements by their shares of its kinetic energy.

| Frequency (THz) | All | O | P | V | Cu | As | Ta |
| --- | --- | --- | --- | --- | --- | --- | --- |
| 0.00 to 1.15 | 0.0448 | 0.0088 | 0.0007 | 0.0010 | 0.0245 | 0.0043 | 0.0056 |
| 1.15 to 2.31 | 0.3739 | 0.0520 | 0.0024 | 0.0041 | 0.2794 | 0.0189 | 0.0170 |
| 2.31 to 3.46 | 0.5246 | 0.0511 | 0.0021 | 0.0042 | 0.4363 | 0.0189 | 0.0122 |
| 3.46 to 4.62 | 0.2649 | 0.0897 | 0.0030 | 0.0056 | 0.1396 | 0.0176 | 0.0094 |
| 4.62 to 5.77 | 0.1489 | 0.0800 | 0.0025 | 0.0043 | 0.0473 | 0.0104 | 0.0044 |
| 5.77 to 6.93 | 0.1456 | 0.0839 | 0.0014 | 0.0036 | 0.0420 | 0.0119 | 0.0027 |
| 6.93 to 8.08 | 0.1426 | 0.0851 | 0.0011 | 0.0068 | 0.0294 | 0.0190 | 0.0011 |
| 8.08 to 9.24 | 0.0839 | 0.0450 | 0.0003 | 0.0017 | 0.0184 | 0.0169 | 0.0016 |
| 9.24 to 10.39 | 0.1042 | 0.0699 | 0.0053 | 0.0058 | 0.0125 | 0.0103 | 0.0005 |
| 10.39 to 11.55 | 0.0370 | 0.0263 | 0.0003 | 0.0006 | 0.0046 | 0.0046 | 0.0007 |
| 11.55 to 12.70 | 0.1117 | 0.0809 | 0.0006 | 0.0037 | 0.0196 | 0.0055 | 0.0013 |
| 12.70 to 13.86 | 0.1225 | 0.0949 | 0.0045 | 0.0020 | 0.0161 | 0.0046 | 0.0004 |
| 13.86 to 15.01 | 0.1022 | 0.0856 | 0.0006 | 0.0009 | 0.0077 | 0.0073 | 0.0001 |
| 15.01 to 16.17 | 0.0702 | 0.0552 | 0.0011 | 0.0005 | 0.0117 | 0.0016 | 0.0001 |
| 16.17 to 17.32 | 0.1101 | 0.0874 | 0.0011 | 0.0003 | 0.0189 | 0.0023 | 0.0001 |
| 17.32 to 18.48 | 0.0836 | 0.0648 | 0.0068 | 0.0001 | 0.0106 | 0.0012 | 0.0001 |
| 18.48 to 19.63 | 0.0294 | 0.0227 | 0.0043 | 0.0000 | 0.0022 | 0.0001 | 0.0000 |
| 20.79 to 21.94 | 0.0208 | 0.0184 | 0.0000 | 0.0004 | 0.0003 | 0.0000 | 0.0017 |
| 21.94 to 23.10 | 0.0604 | 0.0515 | 0.0000 | 0.0040 | 0.0005 | 0.0025 | 0.0019 |
| 23.10 to 24.25 | 0.0971 | 0.0831 | 0.0000 | 0.0043 | 0.0008 | 0.0079 | 0.0010 |
| 24.25 to 25.41 | 0.1185 | 0.1008 | 0.0000 | 0.0044 | 0.0008 | 0.0123 | 0.0002 |
| 25.41 to 26.56 | 0.0362 | 0.0306 | 0.0001 | 0.0036 | 0.0004 | 0.0015 | 0.0000 |
| 26.56 to 27.72 | 0.0416 | 0.0374 | 0.0004 | 0.0004 | 0.0006 | 0.0024 | 0.0004 |
| 27.72 to 28.87 | 0.0628 | 0.0518 | 0.0049 | 0.0002 | 0.0006 | 0.0054 | 0.0000 |
| 28.87 to 30.03 | 0.0024 | 0.0020 | 0.0004 | 0.0000 | 0.0000 | 0.0000 | 0.0000 |
| 30.03 to 31.18 | 0.0189 | 0.0155 | 0.0033 | 0.0000 | 0.0001 | 0.0000 | 0.0000 |
| 31.18 to 32.34 | 0.0204 | 0.0123 | 0.0080 | 0.0000 | 0.0000 | 0.0000 | 0.0000 |
| 33.49 to 34.65 | 0.0208 | 0.0135 | 0.0072 | 0.0000 | 0.0001 | 0.0000 | 0.0000 |

#### Heat capacity and entropy

With x = hν/kT, a mode adds k·x²eˣ/(eˣ − 1)² to the heat capacity, k[x/(eˣ − 1) − ln(1 − e⁻ˣ)] to the entropy, and hν/2 + kT ln(1 − e⁻ˣ) to the free energy. These are averaged over the mesh, and given per atom. The mean square frequency is 176.27 THz², which corresponds to a Debye temperature of (h/k)·√(5⟨ν²⟩/3) = 823 K.

| T (K) | Free energy (meV) | Energy (meV) | Entropy (k) | Cv (k) | Cv (J/(g K)) |
| --- | --- | --- | --- | --- | --- |
| 0 | 63.08 | 63.08 | 0.0000 | 0.0000 | 0.0000 |
| 30 | 62.96 | 63.38 | 0.1600 | 0.3718 | 0.0736 |
| 40 | 62.77 | 63.79 | 0.2959 | 0.5790 | 0.1147 |
| 50 | 62.45 | 64.37 | 0.4449 | 0.7575 | 0.1500 |
| 75 | 61.09 | 66.39 | 0.8201 | 1.0947 | 0.2168 |
| 100 | 58.94 | 69.02 | 1.1698 | 1.3371 | 0.2648 |
| 125 | 56.07 | 72.11 | 1.4896 | 1.5298 | 0.3029 |
| 150 | 52.54 | 75.59 | 1.7832 | 1.6920 | 0.3351 |
| 200 | 43.70 | 83.47 | 2.3078 | 1.9558 | 0.3873 |
| 250 | 32.74 | 92.36 | 2.7671 | 2.1601 | 0.4277 |
| 300 | 19.92 | 102.02 | 3.1756 | 2.3189 | 0.4592 |
| 350 | 5.44 | 112.29 | 3.5427 | 2.4421 | 0.4836 |
| 400 | −10.55 | 123.02 | 3.8753 | 2.5380 | 0.5026 |
| 450 | −27.91 | 134.13 | 4.1787 | 2.6132 | 0.5175 |
| 500 | −46.53 | 145.52 | 4.4573 | 2.6726 | 0.5292 |
| 600 | −87.13 | 168.95 | 4.9527 | 2.7585 | 0.5462 |
| 700 | −131.70 | 192.98 | 5.3825 | 2.8156 | 0.5575 |
| 800 | −179.74 | 217.42 | 5.7612 | 2.8551 | 0.5654 |
| 900 | −230.87 | 242.15 | 6.0992 | 2.8834 | 0.5710 |
| 1000 | −284.77 | 267.10 | 6.4041 | 2.9043 | 0.5751 |

#### Stiffness

The cell was strained by ±0.6% in each of the six Voigt directions, with shears as engineering strains, and its atoms were relaxed each time. x, y and z are the Cartesian axes in which the conventional cell's unit vectors are a = (1.000, −0.001, 0.031), b = (−0.334, 0.943, −0.013), c = (−0.064, −0.037, 0.997). Stresses are in GPa, and positive in tension.

| Strain | xx | yy | zz | yz | xz | xy | Energy (meV/atom) | Largest shift (Å) |
| --- | --- | --- | --- | --- | --- | --- | --- | --- |
| +xx | 0.417 | 0.222 | 0.227 | −0.032 | −0.078 | 0.047 | 0.104 | 0.020 |
| −xx | −0.424 | −0.231 | −0.235 | 0.035 | 0.073 | −0.046 | 0.104 | 0.020 |
| +yy | 0.223 | 0.460 | 0.334 | 0.170 | −0.011 | −0.006 | 0.114 | 0.031 |
| −yy | −0.232 | −0.473 | −0.347 | −0.168 | 0.008 | 0.008 | 0.116 | 0.032 |
| +zz | 0.229 | 0.332 | 0.457 | 0.124 | −0.021 | 0.019 | 0.113 | 0.019 |
| −zz | −0.235 | −0.348 | −0.478 | −0.128 | 0.013 | −0.016 | 0.116 | 0.020 |
| +yz | −0.033 | 0.171 | 0.126 | 0.220 | 0.026 | −0.024 | 0.053 | 0.010 |
| −yz | 0.034 | −0.169 | −0.126 | −0.221 | −0.026 | 0.024 | 0.055 | 0.011 |
| +xz | −0.076 | −0.011 | −0.018 | 0.026 | 0.114 | −0.060 | 0.029 | 0.010 |
| −xz | 0.077 | 0.011 | 0.018 | −0.027 | −0.116 | 0.061 | 0.029 | 0.010 |
| +xy | 0.049 | −0.006 | 0.019 | −0.025 | −0.061 | 0.136 | 0.034 | 0.008 |
| −xy | −0.047 | 0.007 | −0.018 | 0.023 | 0.060 | −0.134 | 0.034 | 0.009 |

Each column of the stiffness is the difference between two such stresses over 0.012. So C₁₁ = (0.417 − (−0.424))/0.012 = 70.0 GPa. Making the matrix symmetric and giving it the relaxed structure's symmetry changes no entry by more than 0.2 GPa.

| C (GPa) | xx | yy | zz | yz | xz | xy |
| --- | --- | --- | --- | --- | --- | --- |
| xx | 70.0 | 37.8 | 38.6 | −5.6 | −12.7 | 7.9 |
| yy | 37.8 | 77.7 | 56.7 | 28.2 | −1.7 | −1.1 |
| zz | 38.6 | 56.7 | 78.0 | 21.0 | −2.9 | 3.0 |
| yz | −5.6 | 28.2 | 21.0 | 36.7 | 4.4 | −4.0 |
| xz | −12.7 | −1.7 | −2.9 | 4.4 | 19.1 | −10.1 |
| xy | 7.9 | −1.1 | 3.0 | −4.0 | −10.1 | 22.5 |

Its least eigenvalue is 9.9 GPa, so it resists every strain. Its inverse is the compliance S, and one over the sum of S's upper left nine entries is the static bulk modulus under even pressure, 45.6 GPa.

#### Grüneisen parameters

The force constants were calculated again in each of the twelve strained cells. A mode with eigenvector e and angular frequency ω then has γᵢ = −⟨e|∂D/∂εᵢ|e⟩/(2ω²) = −∂ln ω/∂εᵢ, where D is the dynamical matrix, and its volume parameter is the mean of γ along x, y and z. The optical modes at Γ are these. Modes within 0.005 THz share their mean. No separate long-range electric term is added to the phonons, so the splitting of longitudinal from transverse optical modes is missing at Γ and rough near it.

| Mode | THz | Mostly | γ xx | γ yy | γ zz | γ volume |
| --- | --- | --- | --- | --- | --- | --- |
| 4 | 1.23 | Cu 54% | −0.22 | 1.23 | −2.95 | −0.65 |
| 5 | 1.42 | Cu 51% | −0.06 | 0.81 | 0.63 | 0.46 |
| 6 | 1.44 | Cu 60% | −1.07 | 0.18 | −0.42 | −0.44 |
| 7 | 1.59 | Cu 77% | 0.30 | 1.92 | −0.08 | 0.72 |
| 8 | 1.76 | Cu 83% | 0.60 | 1.08 | −0.51 | 0.39 |
| 9 | 1.81 | Cu 85% | 0.99 | 1.05 | 0.73 | 0.92 |
| 10 | 1.81 | Cu 79% | 1.69 | 1.48 | 0.43 | 1.20 |
| 11 | 1.86 | Cu 80% | 0.63 | 0.76 | 1.10 | 0.83 |
| 12 | 1.99 | Cu 83% | 0.19 | −1.06 | −1.05 | −0.64 |
| 13 | 2.04 | Cu 90% | −0.57 | −0.50 | −0.50 | −0.52 |
| 14 | 2.06 | Cu 84% | 1.53 | 1.95 | 2.16 | 1.88 |
| 15 | 2.13 | Cu 81% | 0.80 | 1.13 | 1.09 | 1.00 |
| 16 | 2.15 | Cu 69% | 0.91 | 3.10 | 0.98 | 1.66 |
| 17 | 2.20 | Cu 78% | −0.45 | 0.08 | −0.24 | −0.20 |
| 18 | 2.22 | Cu 87% | 0.81 | 0.63 | 0.05 | 0.50 |
| 19 | 2.27 | Cu 85% | −0.76 | −0.18 | 0.17 | −0.26 |
| 20 | 2.29 | Cu 82% | 1.13 | 0.56 | 0.23 | 0.64 |
| 21 | 2.34 | Cu 79% | 0.90 | 1.50 | 0.69 | 1.03 |
| 22 | 2.38 | Cu 87% | 0.18 | 0.82 | 0.17 | 0.39 |
| 23 | 2.45 | Cu 83% | 0.59 | 1.11 | 0.44 | 0.71 |
| 24 | 2.48 | Cu 76% | 0.62 | 1.00 | 0.76 | 0.79 |
| 25 | 2.52 | Cu 82% | 1.02 | 1.49 | 0.81 | 1.10 |
| 26 | 2.54 | Cu 85% | 0.14 | 0.87 | 1.07 | 0.69 |
| 27 | 2.58 | Cu 90% | 0.05 | 1.73 | 1.46 | 1.08 |
| 28 | 2.60 | Cu 82% | −0.07 | −0.05 | 0.02 | −0.03 |
| 29 | 2.67 | Cu 83% | 0.52 | 0.83 | 0.42 | 0.59 |
| 30 | 2.70 | Cu 83% | 0.18 | −0.18 | 0.11 | 0.04 |
| 31 | 2.71 | Cu 76% | 0.54 | 0.18 | 0.16 | 0.29 |
| 32 | 2.73 | Cu 85% | 0.24 | 0.45 | 0.28 | 0.32 |
| 33 | 2.81 | Cu 77% | 0.48 | −0.08 | 0.48 | 0.29 |
| 34 | 2.83 | Cu 83% | 0.37 | 0.75 | 1.00 | 0.70 |
| 35 | 2.85 | Cu 86% | 0.77 | 1.56 | 0.75 | 1.03 |
| 36 | 2.88 | Cu 81% | 0.81 | 1.94 | 1.02 | 1.26 |
| 37 | 2.95 | Cu 90% | 0.87 | 1.12 | 1.26 | 1.08 |
| 38 | 3.02 | Cu 81% | 1.03 | 1.40 | 1.67 | 1.36 |
| 39 | 3.10 | Cu 86% | 0.71 | 0.50 | 0.70 | 0.64 |
| 40 | 3.17 | Cu 85% | 1.23 | 1.50 | 2.05 | 1.59 |
| 41 | 3.20 | Cu 71% | 0.75 | 0.70 | 0.91 | 0.79 |
| 42 | 3.21 | Cu 82% | 0.48 | 0.75 | 0.55 | 0.59 |
| 43 | 3.23 | Cu 78% | 0.98 | 1.19 | 0.67 | 0.95 |
| 44 | 3.28 | Cu 76% | 0.50 | 0.58 | 0.76 | 0.61 |
| 45 | 3.39 | Cu 72% | 0.14 | 0.49 | 0.71 | 0.45 |
| 46 | 3.45 | Cu 77% | 0.53 | 1.19 | 1.28 | 1.00 |
| 47 | 3.51 | Cu 83% | 0.58 | 2.17 | 1.82 | 1.53 |
| 48 | 3.66 | Cu 52% | 0.97 | 1.16 | 1.08 | 1.07 |
| 49 | 3.88 | Cu 52% | 0.48 | 0.66 | 0.94 | 0.69 |
| 50 | 3.92 | Cu 51% | 0.40 | 0.94 | 1.00 | 0.78 |
| 51 | 4.01 | Cu 49% | 0.45 | 0.27 | 0.83 | 0.51 |
| 52 | 4.11 | Cu 54% | 0.29 | 0.84 | 0.62 | 0.58 |
| 53 | 4.17 | Cu 55% | 0.41 | 1.14 | 0.98 | 0.84 |
| 54 | 4.24 | O 48% | 0.75 | 0.66 | 0.80 | 0.74 |
| 55 | 4.27 | Cu 49% | 0.47 | 0.85 | 0.49 | 0.61 |
| 56 | 4.31 | Cu 47% | 1.44 | 0.95 | 1.06 | 1.15 |
| 57 | 4.36 | Cu 44% | 0.89 | 1.04 | 1.22 | 1.05 |
| 58 | 4.47 | O 46% | 1.76 | 1.92 | 1.96 | 1.88 |
| 59 | 4.60 | O 52% | 0.48 | 1.11 | 1.15 | 0.91 |
| 60 | 4.80 | O 45% | 0.87 | 0.72 | 1.03 | 0.87 |
| 61 | 4.92 | O 44% | 0.83 | 0.97 | 1.57 | 1.12 |
| 62 | 4.96 | O 66% | 1.25 | 1.21 | 0.76 | 1.07 |
| 63 | 5.18 | O 68% | 1.41 | 1.92 | 1.16 | 1.50 |
| 64 | 5.52 | O 56% | 0.59 | 0.24 | 0.35 | 0.39 |
| 65 | 5.68 | O 59% | 0.66 | −0.14 | 0.11 | 0.21 |
| 66 | 5.89 | O 50% | 0.39 | 0.10 | 0.15 | 0.21 |
| 67 | 6.05 | O 50% | 0.72 | 0.79 | 1.04 | 0.85 |
| 68 | 6.30 | O 61% | 0.90 | 0.50 | 0.63 | 0.68 |
| 69 | 6.33 | O 55% | 1.24 | 0.74 | 0.65 | 0.87 |
| 70 | 6.42 | O 60% | 0.70 | 0.97 | 0.70 | 0.79 |
| 71 | 6.73 | O 64% | 0.70 | −0.10 | 0.03 | 0.21 |
| 72 | 6.89 | O 55% | 0.68 | 0.12 | 0.13 | 0.31 |
| 73 | 6.95 | O 51% | 0.99 | 1.08 | 0.58 | 0.88 |
| 74 | 7.14 | O 57% | 0.42 | 0.49 | 0.35 | 0.42 |
| 75 | 7.34 | O 56% | 0.87 | 0.91 | 0.74 | 0.84 |
| 76 | 7.59 | O 54% | 0.50 | 0.14 | 0.27 | 0.30 |
| 77 | 7.66 | O 56% | 0.79 | 0.68 | 0.43 | 0.63 |
| 78 | 7.82 | O 70% | 0.08 | 0.77 | 0.09 | 0.31 |
| 79 | 7.99 | O 61% | 0.63 | 1.30 | 0.59 | 0.84 |
| 80 | 8.11 | O 55% | 0.41 | 1.21 | 0.50 | 0.70 |
| 81 | 8.32 | O 51% | 0.59 | 0.76 | 0.46 | 0.60 |
| 82 | 8.40 | O 59% | 0.77 | 1.07 | 0.60 | 0.82 |
| 83 | 8.58 | O 52% | 0.79 | 0.65 | 0.48 | 0.64 |
| 84 | 9.78 | O 73% | 0.90 | 1.15 | 0.83 | 0.96 |
| 85 | 9.82 | O 64% | 0.51 | 1.20 | 0.62 | 0.77 |
| 86 | 9.96 | O 70% | 0.87 | 0.96 | 0.76 | 0.86 |
| 87 | 10.11 | O 67% | 1.10 | 0.77 | 0.63 | 0.83 |
| 88 | 10.19 | O 64% | 0.88 | 0.19 | 0.49 | 0.52 |
| 89 | 10.56 | O 67% | 1.19 | 0.65 | 0.77 | 0.87 |
| 90 | 11.53 | O 77% | 0.84 | 1.24 | 0.76 | 0.95 |
| 91 | 11.76 | O 74% | 1.09 | 1.15 | 1.02 | 1.09 |
| 92 | 11.78 | O 70% | 1.50 | 1.16 | 1.16 | 1.27 |
| 93 | 11.89 | O 73% | 1.09 | 1.13 | 0.82 | 1.01 |
| 94 | 12.15 | O 71% | 1.18 | 0.82 | 0.84 | 0.95 |
| 95 | 12.40 | O 79% | 0.96 | 1.12 | 0.98 | 1.02 |
| 96 | 12.76 | O 83% | 0.47 | 0.13 | 0.36 | 0.32 |
| 97 | 12.92 | O 70% | 0.51 | 0.81 | 0.73 | 0.68 |
| 98 | 13.12 | O 74% | 0.53 | 0.56 | 0.53 | 0.54 |
| 99 | 13.31 | O 78% | 0.74 | 0.35 | 0.49 | 0.53 |
| 100 | 13.53 | O 75% | 0.78 | 0.32 | 0.51 | 0.54 |
| 101 | 13.70 | O 77% | 0.83 | 0.05 | 0.48 | 0.45 |
| 102 | 13.95 | O 86% | −0.04 | 0.48 | 0.49 | 0.31 |
| 103 | 14.29 | O 86% | −0.14 | 0.68 | 0.56 | 0.37 |
| 104 | 14.30 | O 84% | −0.08 | 0.89 | 0.51 | 0.44 |
| 105 | 14.63 | O 87% | 0.00 | 0.31 | 0.51 | 0.27 |
| 106 | 14.86 | O 76% | 0.17 | 0.87 | 0.55 | 0.53 |
| 107 | 15.45 | O 80% | 0.05 | 0.51 | 0.37 | 0.31 |
| 108 | 15.63 | O 76% | 0.10 | 0.63 | 0.43 | 0.39 |
| 109 | 15.99 | O 77% | −0.01 | 0.53 | 0.41 | 0.31 |
| 110 | 16.16 | O 83% | 0.24 | 0.44 | 0.39 | 0.35 |
| 111 | 16.28 | O 78% | 0.18 | 0.69 | 0.53 | 0.46 |
| 112 | 16.53 | O 78% | 0.07 | 0.54 | 0.41 | 0.34 |
| 113 | 16.79 | O 81% | −0.27 | 0.06 | −0.07 | −0.09 |
| 114 | 17.09 | O 80% | 0.02 | 0.64 | 0.44 | 0.37 |
| 115 | 17.32 | O 79% | 0.12 | 0.53 | 0.31 | 0.32 |
| 116 | 17.44 | O 84% | 0.09 | −0.07 | −0.07 | −0.02 |
| 117 | 17.50 | O 80% | 0.25 | 0.36 | 0.27 | 0.29 |
| 118 | 17.91 | O 70% | −0.04 | 0.05 | 0.16 | 0.06 |
| 119 | 18.51 | O 71% | 0.12 | 0.68 | 0.35 | 0.38 |
| 120 | 19.32 | O 80% | 0.02 | −0.32 | −0.24 | −0.18 |
| 121 | 21.03 | O 88% | 0.20 | 0.03 | 0.15 | 0.13 |
| 122 | 22.12 | O 90% | 0.25 | 0.03 | 0.35 | 0.21 |
| 123 | 22.35 | O 81% | 0.30 | 0.30 | 0.35 | 0.31 |
| 124 | 22.94 | O 85% | 0.17 | 0.31 | 0.33 | 0.27 |
| 125 | 23.24 | O 87% | 0.15 | 0.29 | 0.25 | 0.23 |
| 126 | 23.63 | O 90% | 0.17 | 0.10 | 0.27 | 0.18 |
| 127 | 23.67 | O 86% | 0.33 | 0.28 | 0.46 | 0.36 |
| 128 | 23.91 | O 83% | 0.42 | 0.26 | 0.52 | 0.40 |
| 129 | 24.23 | O 82% | 0.01 | −0.08 | 0.06 | 0.00 |
| 130 | 24.34 | O 76% | 0.18 | −0.08 | 0.11 | 0.07 |
| 131 | 24.63 | O 87% | 0.19 | 0.04 | 0.19 | 0.14 |
| 132 | 24.72 | O 85% | 0.23 | 0.06 | 0.22 | 0.17 |
| 133 | 24.74 | O 85% | 0.19 | 0.09 | 0.23 | 0.17 |
| 134 | 25.14 | O 91% | 0.36 | 0.06 | 0.41 | 0.28 |
| 135 | 25.27 | O 90% | 0.42 | 0.08 | 0.38 | 0.29 |
| 136 | 26.35 | O 79% | −0.20 | −0.26 | −0.08 | −0.18 |
| 137 | 26.90 | O 96% | −0.10 | −0.16 | 0.02 | −0.08 |
| 138 | 27.66 | O 86% | 0.01 | −0.05 | 0.22 | 0.06 |
| 139 | 27.70 | O 86% | −0.01 | −0.04 | 0.23 | 0.06 |
| 140 | 27.93 | O 84% | 0.02 | 0.08 | 0.26 | 0.12 |
| 141 | 28.17 | O 77% | 0.12 | 0.25 | 0.21 | 0.19 |
| 142 | 30.00 | O 82% | 0.29 | 0.09 | 0.36 | 0.25 |
| 143 | 31.16 | O 60% | 0.18 | 0.02 | 0.15 | 0.12 |
| 144 | 34.32 | O 65% | 0.05 | −0.16 | 0.15 | 0.01 |

Over the whole mesh, with the branches numbered by frequency at each wave vector:

| Branch | Range (THz) | Mean γ | Its standard deviation | Heat capacity at 300 K (k) | Mostly |
| --- | --- | --- | --- | --- | --- |
| 1 | 0.18 to 1.17 | 0.29 | 0.79 | 0.999 | Cu 54% |
| 2 | 0.24 to 1.22 | 0.40 | 0.78 | 0.998 | Cu 55% |
| 3 | 0.42 to 1.37 | 0.61 | 0.98 | 0.997 | Cu 55% |
| 4 | 1.15 to 1.45 | 0.29 | 0.70 | 0.996 | Cu 58% |
| 5 | 1.31 to 1.53 | 0.40 | 0.69 | 0.996 | Cu 61% |
| 6 | 1.39 to 1.66 | 0.38 | 0.87 | 0.995 | Cu 65% |
| 7 | 1.48 to 1.76 | 0.25 | 0.73 | 0.995 | Cu 69% |
| 8 | 1.60 to 1.77 | 0.28 | 0.62 | 0.994 | Cu 70% |
| 9 | 1.67 to 1.86 | 0.44 | 0.63 | 0.993 | Cu 73% |
| 10 | 1.72 to 1.88 | 0.49 | 0.61 | 0.993 | Cu 76% |
| 11 | 1.77 to 1.94 | 0.65 | 0.52 | 0.993 | Cu 75% |
| 12 | 1.83 to 2.00 | 0.68 | 0.57 | 0.992 | Cu 77% |
| 13 | 1.88 to 2.03 | 0.58 | 0.54 | 0.992 | Cu 79% |
| 14 | 1.91 to 2.07 | 0.52 | 0.55 | 0.991 | Cu 80% |
| 15 | 1.98 to 2.14 | 0.45 | 0.50 | 0.991 | Cu 82% |
| 16 | 2.04 to 2.19 | 0.61 | 0.57 | 0.991 | Cu 82% |
| 17 | 2.09 to 2.21 | 0.63 | 0.51 | 0.990 | Cu 84% |
| 18 | 2.14 to 2.25 | 0.55 | 0.50 | 0.990 | Cu 84% |
| 19 | 2.18 to 2.30 | 0.55 | 0.49 | 0.989 | Cu 85% |
| 20 | 2.21 to 2.35 | 0.56 | 0.49 | 0.989 | Cu 85% |
| 21 | 2.28 to 2.39 | 0.58 | 0.43 | 0.989 | Cu 85% |
| 22 | 2.32 to 2.41 | 0.56 | 0.39 | 0.988 | Cu 85% |
| 23 | 2.36 to 2.46 | 0.63 | 0.39 | 0.988 | Cu 85% |
| 24 | 2.39 to 2.49 | 0.80 | 0.35 | 0.987 | Cu 86% |
| 25 | 2.43 to 2.55 | 0.85 | 0.36 | 0.987 | Cu 86% |
| 26 | 2.46 to 2.59 | 0.95 | 0.36 | 0.987 | Cu 86% |
| 27 | 2.50 to 2.62 | 0.84 | 0.40 | 0.986 | Cu 86% |
| 28 | 2.54 to 2.67 | 0.71 | 0.38 | 0.986 | Cu 84% |
| 29 | 2.62 to 2.72 | 0.61 | 0.41 | 0.985 | Cu 84% |
| 30 | 2.65 to 2.76 | 0.70 | 0.35 | 0.985 | Cu 85% |
| 31 | 2.69 to 2.80 | 0.61 | 0.38 | 0.984 | Cu 84% |
| 32 | 2.74 to 2.86 | 0.89 | 0.38 | 0.984 | Cu 84% |
| 33 | 2.77 to 2.89 | 0.98 | 0.39 | 0.983 | Cu 85% |
| 34 | 2.83 to 2.91 | 0.95 | 0.35 | 0.983 | Cu 86% |
| 35 | 2.86 to 2.96 | 0.93 | 0.29 | 0.982 | Cu 85% |
| 36 | 2.89 to 3.01 | 0.99 | 0.28 | 0.981 | Cu 86% |
| 37 | 2.94 to 3.05 | 0.89 | 0.27 | 0.981 | Cu 85% |
| 38 | 2.97 to 3.14 | 0.91 | 0.29 | 0.980 | Cu 83% |
| 39 | 3.03 to 3.16 | 0.90 | 0.29 | 0.980 | Cu 82% |
| 40 | 3.08 to 3.21 | 0.98 | 0.28 | 0.979 | Cu 80% |
| 41 | 3.14 to 3.24 | 0.90 | 0.32 | 0.979 | Cu 80% |
| 42 | 3.19 to 3.29 | 0.91 | 0.33 | 0.978 | Cu 80% |
| 43 | 3.24 to 3.36 | 0.94 | 0.35 | 0.977 | Cu 79% |
| 44 | 3.28 to 3.41 | 1.00 | 0.32 | 0.976 | Cu 77% |
| 45 | 3.34 to 3.49 | 0.92 | 0.30 | 0.975 | Cu 73% |
| 46 | 3.41 to 3.55 | 0.75 | 0.28 | 0.975 | Cu 70% |
| 47 | 3.47 to 3.63 | 0.66 | 0.33 | 0.974 | Cu 67% |
| 48 | 3.51 to 3.70 | 0.53 | 0.25 | 0.973 | Cu 62% |
| 49 | 3.61 to 3.86 | 0.51 | 0.22 | 0.971 | Cu 59% |
| 50 | 3.71 to 3.95 | 0.47 | 0.26 | 0.970 | Cu 53% |
| 51 | 3.82 to 4.07 | 0.58 | 0.30 | 0.967 | Cu 51% |
| 52 | 3.97 to 4.17 | 0.71 | 0.37 | 0.965 | Cu 53% |
| 53 | 4.06 to 4.27 | 0.96 | 0.29 | 0.964 | Cu 52% |
| 54 | 4.17 to 4.39 | 0.94 | 0.26 | 0.962 | Cu 48% |
| 55 | 4.24 to 4.47 | 0.98 | 0.34 | 0.961 | Cu 48% |
| 56 | 4.32 to 4.51 | 1.00 | 0.30 | 0.960 | O 44% |
| 57 | 4.37 to 4.58 | 1.02 | 0.29 | 0.958 | O 44% |
| 58 | 4.49 to 4.65 | 1.04 | 0.26 | 0.957 | O 44% |
| 59 | 4.58 to 4.77 | 0.89 | 0.25 | 0.955 | O 43% |
| 60 | 4.69 to 4.92 | 0.70 | 0.21 | 0.952 | O 42% |
| 61 | 4.85 to 5.06 | 0.66 | 0.27 | 0.949 | O 53% |
| 62 | 4.97 to 5.18 | 0.60 | 0.28 | 0.947 | O 60% |
| 63 | 5.13 to 5.45 | 0.60 | 0.45 | 0.943 | O 59% |
| 64 | 5.28 to 5.60 | 0.79 | 0.44 | 0.939 | O 57% |
| 65 | 5.46 to 5.75 | 0.94 | 0.49 | 0.935 | O 60% |
| 66 | 5.71 to 5.92 | 0.81 | 0.33 | 0.931 | O 56% |
| 67 | 5.83 to 6.15 | 0.97 | 0.28 | 0.927 | O 57% |
| 68 | 5.98 to 6.28 | 0.75 | 0.35 | 0.923 | O 59% |
| 69 | 6.18 to 6.45 | 0.68 | 0.26 | 0.919 | O 54% |
| 70 | 6.38 to 6.55 | 0.60 | 0.22 | 0.916 | O 56% |
| 71 | 6.64 to 6.87 | 0.54 | 0.32 | 0.908 | O 62% |
| 72 | 6.74 to 6.94 | 0.46 | 0.22 | 0.906 | O 59% |
| 73 | 6.89 to 7.09 | 0.65 | 0.16 | 0.902 | O 58% |
| 74 | 7.04 to 7.35 | 0.56 | 0.12 | 0.897 | O 58% |
| 75 | 7.18 to 7.49 | 0.65 | 0.15 | 0.893 | O 60% |
| 76 | 7.42 to 7.63 | 0.65 | 0.22 | 0.888 | O 65% |
| 77 | 7.61 to 7.83 | 0.50 | 0.09 | 0.882 | O 57% |
| 78 | 7.77 to 7.98 | 0.46 | 0.09 | 0.878 | O 59% |
| 79 | 7.91 to 8.12 | 0.50 | 0.14 | 0.875 | O 61% |
| 80 | 8.09 to 8.25 | 0.58 | 0.21 | 0.869 | O 51% |
| 81 | 8.19 to 8.39 | 0.67 | 0.16 | 0.865 | O 56% |
| 82 | 8.34 to 8.49 | 0.68 | 0.12 | 0.861 | O 52% |
| 83 | 8.51 to 8.64 | 0.87 | 0.16 | 0.857 | O 56% |
| 84 | 9.63 to 9.79 | 0.76 | 0.07 | 0.821 | O 68% |
| 85 | 9.76 to 9.94 | 0.89 | 0.08 | 0.817 | O 68% |
| 86 | 9.94 to 10.14 | 0.80 | 0.10 | 0.811 | O 65% |
| 87 | 10.04 to 10.25 | 0.79 | 0.09 | 0.807 | O 67% |
| 88 | 10.19 to 10.36 | 0.71 | 0.11 | 0.802 | O 67% |
| 89 | 10.49 to 10.65 | 0.93 | 0.03 | 0.792 | O 68% |
| 90 | 11.35 to 11.64 | 1.11 | 0.10 | 0.760 | O 75% |
| 91 | 11.62 to 11.76 | 0.98 | 0.08 | 0.753 | O 74% |
| 92 | 11.76 to 11.89 | 0.93 | 0.10 | 0.748 | O 71% |
| 93 | 11.87 to 12.13 | 1.18 | 0.07 | 0.742 | O 71% |
| 94 | 12.09 to 12.24 | 1.05 | 0.09 | 0.737 | O 71% |
| 95 | 12.27 to 12.57 | 0.92 | 0.06 | 0.727 | O 76% |
| 96 | 12.68 to 12.79 | 0.49 | 0.07 | 0.716 | O 78% |
| 97 | 12.90 to 13.05 | 0.61 | 0.04 | 0.707 | O 77% |
| 98 | 13.13 to 13.35 | 0.50 | 0.05 | 0.698 | O 74% |
| 99 | 13.28 to 13.44 | 0.54 | 0.04 | 0.692 | O 78% |
| 100 | 13.39 to 13.63 | 0.48 | 0.05 | 0.688 | O 76% |
| 101 | 13.52 to 13.74 | 0.49 | 0.05 | 0.682 | O 81% |
| 102 | 13.84 to 14.05 | 0.26 | 0.09 | 0.670 | O 86% |
| 103 | 14.07 to 14.34 | 0.37 | 0.11 | 0.662 | O 85% |
| 104 | 14.26 to 14.46 | 0.36 | 0.09 | 0.656 | O 84% |
| 105 | 14.52 to 14.70 | 0.32 | 0.06 | 0.647 | O 87% |
| 106 | 14.87 to 15.04 | 0.52 | 0.02 | 0.633 | O 76% |
| 107 | 15.38 to 15.49 | 0.32 | 0.02 | 0.616 | O 80% |
| 108 | 15.56 to 15.75 | 0.41 | 0.03 | 0.607 | O 76% |
| 109 | 15.97 to 16.12 | 0.39 | 0.04 | 0.594 | O 79% |
| 110 | 16.13 to 16.24 | 0.50 | 0.05 | 0.588 | O 80% |
| 111 | 16.28 to 16.43 | 0.35 | 0.04 | 0.583 | O 79% |
| 112 | 16.49 to 16.56 | 0.31 | 0.03 | 0.576 | O 77% |
| 113 | 16.79 to 16.97 | −0.20 | 0.06 | 0.563 | O 81% |
| 114 | 17.05 to 17.12 | 0.39 | 0.03 | 0.556 | O 79% |
| 115 | 17.26 to 17.38 | 0.34 | 0.06 | 0.547 | O 81% |
| 116 | 17.36 to 17.48 | 0.22 | 0.08 | 0.544 | O 81% |
| 117 | 17.46 to 17.74 | 0.10 | 0.05 | 0.536 | O 82% |
| 118 | 17.92 to 17.99 | 0.04 | 0.01 | 0.524 | O 72% |
| 119 | 18.43 to 18.52 | 0.40 | 0.02 | 0.506 | O 70% |
| 120 | 19.31 to 19.38 | −0.18 | 0.00 | 0.476 | O 80% |
| 121 | 21.03 to 21.44 | 0.14 | 0.01 | 0.416 | O 88% |
| 122 | 22.11 to 22.28 | 0.21 | 0.01 | 0.384 | O 88% |
| 123 | 22.26 to 22.38 | 0.30 | 0.01 | 0.380 | O 82% |
| 124 | 22.94 to 23.27 | 0.27 | 0.01 | 0.359 | O 85% |
| 125 | 23.22 to 23.49 | 0.25 | 0.02 | 0.352 | O 87% |
| 126 | 23.44 to 23.65 | 0.24 | 0.06 | 0.344 | O 88% |
| 127 | 23.60 to 23.77 | 0.26 | 0.04 | 0.340 | O 87% |
| 128 | 23.87 to 24.13 | 0.34 | 0.04 | 0.332 | O 84% |
| 129 | 24.19 to 24.35 | 0.05 | 0.04 | 0.324 | O 81% |
| 130 | 24.34 to 24.60 | 0.07 | 0.02 | 0.319 | O 80% |
| 131 | 24.63 to 24.72 | 0.15 | 0.02 | 0.313 | O 85% |
| 132 | 24.70 to 24.81 | 0.18 | 0.01 | 0.311 | O 86% |
| 133 | 24.75 to 25.13 | 0.18 | 0.02 | 0.306 | O 85% |
| 134 | 25.04 to 25.20 | 0.26 | 0.02 | 0.301 | O 90% |
| 135 | 25.28 to 25.57 | 0.27 | 0.02 | 0.292 | O 89% |
| 136 | 26.35 to 26.57 | −0.14 | 0.02 | 0.268 | O 81% |
| 137 | 26.89 to 27.06 | −0.08 | 0.01 | 0.256 | O 94% |
| 138 | 27.60 to 27.72 | 0.07 | 0.01 | 0.240 | O 86% |
| 139 | 27.72 to 27.91 | 0.08 | 0.02 | 0.238 | O 85% |
| 140 | 27.93 to 28.16 | 0.13 | 0.03 | 0.232 | O 83% |
| 141 | 28.16 to 28.68 | 0.15 | 0.04 | 0.226 | O 80% |
| 142 | 30.01 to 30.18 | 0.24 | 0.01 | 0.192 | O 82% |
| 143 | 31.17 to 31.47 | 0.13 | 0.01 | 0.170 | O 60% |
| 144 | 34.32 to 34.64 | 0.01 | 0.00 | 0.124 | O 65% |

#### Expansion to first order

Warming at a fixed cell builds up a thermal pressure, positive in compression, whose slope with temperature is Σ c·γᵢ/V over the modes, where c is a mode's heat capacity. Letting the cell yield turns that into α = S·Σ c·γ/V. At 300 K, Cv = 2.3189 k per atom and V = 12.975 Å³ per atom, so Cv/V = 2.4675 MPa/K.

| Direction | γ, weighted by heat capacity | Thermal pressure's slope (MPa/K) | α (10⁻⁶/K) |
| --- | --- | --- | --- |
| xx | 0.551 | 1.359 | 13.00 |
| yy | 0.742 | 1.831 | 15.64 |
| zz | 0.599 | 1.477 | 2.95 |
| yz | 0.191 | 0.471 | −2.34 |
| xz | 0.060 | 0.148 | 4.58 |
| xy | −0.221 | −0.545 | −26.77 |

The first three add up to a volume coefficient of 31.6×10⁻⁶/K, and the shears are engineering strains. The tensor's principal values are 0.5, 3.1, 28.0×10⁻⁶/K. Zero-point motion alone swells the static cell by 0.47% in volume. The heat capacity at constant pressure adds T·V·α·C·α, which is 0.0183 k per atom at 300 K.

| T (K) | γ = αBV/Cv | α along a (10⁻⁶/K) | along b | along c | α volume | Volume over the static one (%) | Cp (J/(K mol of atoms)) |
| --- | --- | --- | --- | --- | --- | --- | --- |
| 30 | 0.720 | 2.28 | 7.41 | −1.02 | 6.25 | 0.473 | 3.092 |
| 40 | 0.742 | 3.66 | 10.62 | −0.69 | 10.02 | 0.481 | 4.817 |
| 50 | 0.749 | 4.82 | 13.07 | −0.22 | 13.23 | 0.493 | 6.305 |
| 75 | 0.740 | 7.02 | 17.00 | 0.67 | 18.91 | 0.534 | 9.119 |
| 100 | 0.721 | 8.56 | 19.29 | 1.14 | 22.50 | 0.586 | 11.147 |
| 125 | 0.699 | 9.70 | 20.78 | 1.43 | 24.96 | 0.645 | 12.762 |
| 150 | 0.678 | 10.56 | 21.80 | 1.65 | 26.75 | 0.710 | 14.125 |
| 200 | 0.638 | 11.78 | 23.00 | 2.04 | 29.14 | 0.850 | 16.349 |
| 250 | 0.607 | 12.59 | 23.56 | 2.41 | 30.61 | 1.000 | 18.079 |
| 300 | 0.584 | 13.17 | 23.81 | 2.74 | 31.59 | 1.156 | 19.432 |
| 350 | 0.566 | 13.59 | 23.90 | 3.03 | 32.27 | 1.315 | 20.489 |
| 400 | 0.553 | 13.91 | 23.92 | 3.27 | 32.75 | 1.478 | 21.319 |
| 450 | 0.543 | 14.15 | 23.90 | 3.46 | 33.11 | 1.643 | 21.977 |
| 500 | 0.535 | 14.34 | 23.87 | 3.63 | 33.39 | 1.809 | 22.503 |
| 600 | 0.525 | 14.62 | 23.80 | 3.87 | 33.76 | 2.145 | 23.281 |
| 700 | 0.518 | 14.79 | 23.74 | 4.03 | 34.00 | 2.484 | 23.819 |
| 800 | 0.513 | 14.92 | 23.69 | 4.15 | 34.16 | 2.825 | 24.210 |
| 900 | 0.509 | 15.01 | 23.65 | 4.23 | 34.27 | 3.167 | 24.508 |
| 1000 | 0.507 | 15.07 | 23.62 | 4.30 | 34.36 | 3.510 | 24.744 |

Under 30 K the mesh is too coarse for the few modes that count.

#### The quasi-harmonic approximation over volume

At each of these volumes the cell's shape and the atoms were relaxed in the static potential, and the phonons were calculated again. Energies are in meV per atom, the static one being measured from the static minimum.

| Change (%) | Volume (Å³/atom) | Static energy | Static pressure (GPa) | Lowest mode (THz) | Mean (THz) | Phonons' free energy at 0 K | 300 K | 600 K | 900 K | In the fit |
| --- | --- | --- | --- | --- | --- | --- | --- | --- | --- | --- |
| −3.5 | 12.521 | 2.54 | 1.895 | 0.17 | 10.291 | 63.84 | 21.70 | −83.87 | −226.07 | yes |
| −2.0 | 12.715 | 0.79 | 1.008 | 0.15 | 10.234 | 63.49 | 20.96 | −85.21 | −228.04 | yes |
| −1.0 | 12.845 | 0.19 | 0.481 | 0.17 | 10.197 | 63.26 | 20.34 | −86.37 | −229.75 | yes |
| 0.0 | 12.975 | 0.00 | 0.000 | 0.18 | 10.168 | 63.08 | 19.93 | −87.12 | −230.87 | yes |
| 1.0 | 13.105 | 0.18 | −0.431 | 0.16 | 10.142 | 62.91 | 19.49 | −87.95 | −232.09 | yes |
| 2.0 | 13.234 | 0.69 | −0.814 | 0.17 | 10.117 | 62.76 | 18.93 | −89.01 | −233.66 | yes |
| 3.5 | 13.429 | 1.97 | −1.288 | 0.16 | 10.096 | 62.63 | 18.52 | −89.80 | −234.84 | yes |
| 5.0 | 13.624 | 3.77 | −1.657 | 0.16 | 10.083 | 62.55 | 18.06 | −90.73 | −236.24 | yes |
| 7.0 | 13.883 | 6.76 | −2.017 | 0.16 | 10.080 | 62.53 | 17.62 | −91.64 | −237.62 | yes |
| 9.5 | 14.208 | 11.12 | −2.233 | 0.07 | 10.089 | 62.58 | 16.97 | −93.03 | −239.73 | yes |

The static energy is fitted by a third-order Birch–Murnaghan curve, which gives the calculated pressures within 0.06 GPa, and the phonons' free energy by a parabola, which misses it at 300 K by at most 0.129 meV per atom. Their sum F is least at the equilibrium volume. There B = V·∂²F/∂V², α = (∂s/∂V)/B with s the entropy, and Cp = Cv + T·V·B·α².

| T (K) | Volume (Å³/atom) | B (GPa) | α volume (10⁻⁶/K) | The same to first order | Cp (J/(K mol of atoms)) |
| --- | --- | --- | --- | --- | --- |
| 0 | 13.0290 | 46.3 | 0.0 | 0.0 | 0.000 |
| 50 | 13.0336 | 45.9 | 16.0 | 13.2 | 6.331 |
| 75 | 13.0395 | 45.6 | 21.9 | 18.9 | 9.139 |
| 100 | 13.0475 | 45.3 | 25.5 | 22.5 | 11.163 |
| 125 | 13.0564 | 45.0 | 28.0 | 25.0 | 12.776 |
| 150 | 13.0657 | 44.8 | 29.7 | 26.8 | 14.136 |
| 200 | 13.0859 | 44.2 | 32.1 | 29.1 | 16.353 |
| 250 | 13.1074 | 43.7 | 33.5 | 30.6 | 18.076 |
| 300 | 13.1298 | 43.2 | 34.5 | 31.6 | 19.419 |
| 350 | 13.1525 | 42.7 | 35.1 | 32.3 | 20.467 |
| 400 | 13.1757 | 42.3 | 35.5 | 32.8 | 21.286 |
| 450 | 13.1993 | 41.8 | 35.8 | 33.1 | 21.933 |
| 500 | 13.2229 | 41.4 | 36.0 | 33.4 | 22.447 |
| 600 | 13.2706 | 40.6 | 36.1 | 33.8 | 23.200 |
| 700 | 13.3187 | 39.9 | 36.0 | 34.0 | 23.710 |
| 800 | 13.3667 | 39.3 | 35.9 | 34.2 | 24.071 |
| 900 | 13.4144 | 38.7 | 35.5 | 34.3 | 24.336 |
| 1000 | 13.4620 | 38.2 | 35.2 | 34.4 | 24.535 |

#### Error bars

The first-order calculation was repeated with a supercell of 1440 atoms, a mesh of 6×6×4 and strains of ±1.0%. Its lowest mode is 0.06 THz. At 300 K the two runs give the following.

| Run | α along a (10⁻⁶/K) | along b | along c | α volume | γ = αBV/Cv | Static B (GPa) | Cp (J/(K mol of atoms)) | Entropy (J/(K mol of atoms)) |
| --- | --- | --- | --- | --- | --- | --- | --- | --- |
| Main | 13.17 | 23.81 | 2.74 | 31.59 | 0.58 | 45.60 | 19.43 | 26.40 |
| Repeated | 11.19 | 18.36 | 10.34 | 32.41 | 0.60 | 45.56 | 19.42 | 26.40 |

The fit over volume was repeated without an outer volume.

| Fit | B (GPa) | α volume (10⁻⁶/K) |
| --- | --- | --- |
| All volumes | 43.19 | 34.46 |
| Without the smallest | 43.75 | 34.16 |
| Without the largest | 44.05 | 33.62 |

| Value | Source | Arithmetic | Change |
| --- | --- | --- | --- |
| Volume expansion, first order (10⁻⁶/K) | supercell, mesh and strain | 32.41 − 31.59 | 0.82 |
| Volume expansion, first order (10⁻⁶/K) | the two theories | 34.46 − 31.59 | 2.87 |
| Volume expansion, quasi-harmonic over volume (10⁻⁶/K) | the two theories | 31.59 − 34.46 | −2.87 |
| Volume expansion, quasi-harmonic over volume (10⁻⁶/K) | the fit's range | 33.62 − 34.46 | −0.84 |
| Grüneisen parameter, αBV/Cv | supercell, mesh and strain | 0.60 − 0.58 | 0.02 |
| Grüneisen parameter, αBV/Cv | the two theories | 2.87 × 0.0185, which is BV/Cv in 10⁶ K | 0.05 |
| Cp (J/(K mol of atoms)) | supercell, mesh and strain | 19.42 − 19.43 | −0.01 |
| Cp (J/(K mol of atoms)) | the expansion's bar | 2 × 2.98/31.59 × 0.15, which is Cp − Cv | 0.03 |
| Vibrational entropy (J/(K mol of atoms)) | supercell, mesh and strain | 26.40 − 26.40 | 0.00 |
| Static bulk modulus (GPa) | supercell, mesh and strain | 45.56 − 45.60 | −0.04 |
| Bulk modulus, quasi-harmonic over volume (GPa) | the fit's range | 44.05 − 43.19 | 0.86 |

A value's bar is the root of the sum of the squares of its changes, and at least one in the last place that is printed.

### Ordering F1-11

The ordering (P1, 48 atoms) was taken from DFT and relaxed again in the learned potential, since phonons need a structure at rest in the forces that are used. Its volume went from 12.314 to 12.960 Å³ per atom, a change of 5.2%, and the furthest that an atom moved within the cell was 0.606 Å. The conventional cell is then a = 8.323, b = 8.138 and c = 9.780 Å, with α = 91.5°, β = 91.7° and γ = 109.9°.

The force constants come from moving each of the 48 atoms of the primitive cell by ±0.02 Å along three axes, in a supercell of 3408 atoms whose shortest repeat is 36.0 Å. On a mesh of 8×8×6 wave vectors, which avoids Γ, the frequencies reach 34.19 THz and average 10.15 THz. As interpolated, the lowest is imaginary, at 0.31i THz, and the 0.01% of the modes that are imaginary or under 0.1 THz are left out of every sum.

The softest interpolated modes were calculated again in supercells that hold their wave vectors, which are given in the conventional cell's reciprocal axes.

| q | Atoms in the supercell | Lowest mode as interpolated (THz) | Calculated directly (THz) |
| --- | --- | --- | --- |
| (−2/11, 2/11, −1/11) | 528 | 0.32i | 0.40 |
| (1/8, −1/8, 0) | 384 | 0.20i | 0.33 |

The mesh's modes are spread as follows, per atom of the crystal. Each mode is divided among the elements by their shares of its kinetic energy.

| Frequency (THz) | All | O | P | V | Cu | As | Ta |
| --- | --- | --- | --- | --- | --- | --- | --- |
| 0.00 to 1.14 | 0.0446 | 0.0086 | 0.0005 | 0.0012 | 0.0243 | 0.0042 | 0.0059 |
| 1.14 to 2.28 | 0.3619 | 0.0505 | 0.0022 | 0.0039 | 0.2694 | 0.0192 | 0.0167 |
| 2.28 to 3.42 | 0.5241 | 0.0517 | 0.0025 | 0.0041 | 0.4351 | 0.0184 | 0.0122 |
| 3.42 to 4.56 | 0.2589 | 0.0816 | 0.0026 | 0.0047 | 0.1441 | 0.0173 | 0.0086 |
| 4.56 to 5.70 | 0.1704 | 0.0867 | 0.0030 | 0.0057 | 0.0577 | 0.0121 | 0.0053 |
| 5.70 to 6.84 | 0.1310 | 0.0760 | 0.0011 | 0.0042 | 0.0369 | 0.0102 | 0.0026 |
| 6.84 to 7.98 | 0.1462 | 0.0843 | 0.0012 | 0.0071 | 0.0347 | 0.0178 | 0.0010 |
| 7.98 to 9.12 | 0.0921 | 0.0506 | 0.0002 | 0.0016 | 0.0186 | 0.0191 | 0.0019 |
| 9.12 to 10.26 | 0.0845 | 0.0600 | 0.0043 | 0.0021 | 0.0086 | 0.0094 | 0.0002 |
| 10.26 to 11.40 | 0.0423 | 0.0278 | 0.0008 | 0.0033 | 0.0051 | 0.0051 | 0.0001 |
| 11.40 to 12.54 | 0.1117 | 0.0854 | 0.0024 | 0.0014 | 0.0150 | 0.0059 | 0.0015 |
| 12.54 to 13.68 | 0.1157 | 0.0899 | 0.0027 | 0.0033 | 0.0161 | 0.0030 | 0.0006 |
| 13.68 to 14.82 | 0.1108 | 0.0901 | 0.0009 | 0.0018 | 0.0111 | 0.0067 | 0.0002 |
| 14.82 to 15.96 | 0.0702 | 0.0560 | 0.0017 | 0.0003 | 0.0096 | 0.0025 | 0.0001 |
| 15.96 to 17.10 | 0.1114 | 0.0882 | 0.0012 | 0.0005 | 0.0185 | 0.0030 | 0.0000 |
| 17.10 to 18.23 | 0.0826 | 0.0635 | 0.0053 | 0.0002 | 0.0125 | 0.0010 | 0.0001 |
| 18.23 to 19.37 | 0.0252 | 0.0192 | 0.0033 | 0.0000 | 0.0025 | 0.0001 | 0.0000 |
| 19.37 to 20.51 | 0.0165 | 0.0135 | 0.0021 | 0.0000 | 0.0009 | 0.0000 | 0.0000 |
| 20.51 to 21.65 | 0.0395 | 0.0335 | 0.0000 | 0.0034 | 0.0005 | 0.0001 | 0.0020 |
| 21.65 to 22.79 | 0.0230 | 0.0206 | 0.0000 | 0.0006 | 0.0002 | 0.0001 | 0.0016 |
| 22.79 to 23.93 | 0.0921 | 0.0791 | 0.0000 | 0.0022 | 0.0008 | 0.0091 | 0.0009 |
| 23.93 to 25.07 | 0.1177 | 0.0996 | 0.0000 | 0.0067 | 0.0007 | 0.0104 | 0.0004 |
| 25.07 to 26.21 | 0.0401 | 0.0348 | 0.0000 | 0.0002 | 0.0003 | 0.0047 | 0.0000 |
| 26.21 to 27.35 | 0.0544 | 0.0477 | 0.0001 | 0.0034 | 0.0008 | 0.0020 | 0.0003 |
| 27.35 to 28.49 | 0.0547 | 0.0462 | 0.0015 | 0.0006 | 0.0006 | 0.0057 | 0.0000 |
| 28.49 to 29.63 | 0.0368 | 0.0287 | 0.0075 | 0.0001 | 0.0002 | 0.0002 | 0.0000 |
| 29.63 to 30.77 | 0.0068 | 0.0042 | 0.0026 | 0.0000 | 0.0000 | 0.0000 | 0.0000 |
| 30.77 to 31.91 | 0.0140 | 0.0086 | 0.0054 | 0.0000 | 0.0000 | 0.0000 | 0.0000 |
| 33.05 to 34.19 | 0.0208 | 0.0134 | 0.0074 | 0.0000 | 0.0001 | 0.0000 | 0.0000 |

#### Heat capacity and entropy

With x = hν/kT, a mode adds k·x²eˣ/(eˣ − 1)² to the heat capacity, k[x/(eˣ − 1) − ln(1 − e⁻ˣ)] to the entropy, and hν/2 + kT ln(1 − e⁻ˣ) to the free energy. These are averaged over the mesh, and given per atom. The mean square frequency is 175.29 THz², which corresponds to a Debye temperature of (h/k)·√(5⟨ν²⟩/3) = 820 K.

| T (K) | Free energy (meV) | Energy (meV) | Entropy (k) | Cv (k) | Cv (J/(g K)) |
| --- | --- | --- | --- | --- | --- |
| 0 | 62.96 | 62.96 | 0.0000 | 0.0000 | 0.0000 |
| 30 | 62.84 | 63.26 | 0.1609 | 0.3731 | 0.0739 |
| 40 | 62.65 | 63.67 | 0.2972 | 0.5806 | 0.1150 |
| 50 | 62.33 | 64.25 | 0.4465 | 0.7593 | 0.1504 |
| 75 | 60.96 | 66.27 | 0.8225 | 1.0964 | 0.2171 |
| 100 | 58.80 | 68.91 | 1.1726 | 1.3382 | 0.2650 |
| 125 | 55.93 | 72.01 | 1.4926 | 1.5303 | 0.3030 |
| 150 | 52.39 | 75.48 | 1.7863 | 1.6923 | 0.3351 |
| 200 | 43.54 | 83.37 | 2.3109 | 1.9560 | 0.3873 |
| 250 | 32.57 | 92.25 | 2.7703 | 2.1606 | 0.4278 |
| 300 | 19.74 | 101.92 | 3.1789 | 2.3196 | 0.4593 |
| 350 | 5.24 | 112.19 | 3.5461 | 2.4430 | 0.4838 |
| 400 | −10.77 | 122.93 | 3.8788 | 2.5389 | 0.5028 |
| 450 | −28.15 | 134.04 | 4.1824 | 2.6141 | 0.5176 |
| 500 | −46.78 | 145.43 | 4.4610 | 2.6735 | 0.5294 |
| 600 | −87.41 | 168.87 | 4.9566 | 2.7592 | 0.5464 |
| 700 | −132.01 | 192.91 | 5.3864 | 2.8161 | 0.5576 |
| 800 | −180.09 | 217.35 | 5.7652 | 2.8555 | 0.5654 |
| 900 | −231.26 | 242.09 | 6.1033 | 2.8837 | 0.5710 |
| 1000 | −285.19 | 267.03 | 6.4082 | 2.9045 | 0.5752 |

#### Stiffness

The cell was strained by ±0.6% in each of the six Voigt directions, with shears as engineering strains, and its atoms were relaxed each time. x, y and z are the Cartesian axes in which the conventional cell's unit vectors are a = (0.341, −0.940, 0.001), b = (−1.000, 0.000, −0.001), c = (0.026, 0.040, −0.999). Stresses are in GPa, and positive in tension.

| Strain | xx | yy | zz | yz | xz | xy | Energy (meV/atom) | Largest shift (Å) |
| --- | --- | --- | --- | --- | --- | --- | --- | --- |
| +xx | 0.454 | 0.182 | 0.306 | 0.077 | 0.137 | 0.004 | 0.110 | 0.029 |
| −xx | −0.462 | −0.195 | −0.321 | −0.079 | −0.132 | −0.003 | 0.110 | 0.028 |
| +yy | 0.184 | 0.453 | 0.257 | −0.098 | 0.013 | 0.037 | 0.112 | 0.025 |
| −yy | −0.193 | −0.477 | −0.271 | 0.099 | −0.012 | −0.039 | 0.114 | 0.022 |
| +zz | 0.304 | 0.260 | 0.483 | 0.032 | 0.127 | 0.052 | 0.118 | 0.023 |
| −zz | −0.322 | −0.272 | −0.507 | −0.037 | −0.128 | −0.053 | 0.122 | 0.023 |
| +yz | 0.077 | −0.100 | 0.032 | 0.149 | 0.058 | −0.006 | 0.036 | 0.010 |
| −yz | −0.080 | 0.096 | −0.037 | −0.148 | −0.058 | 0.006 | 0.036 | 0.010 |
| +xz | 0.136 | 0.013 | 0.126 | 0.059 | 0.187 | 0.053 | 0.045 | 0.013 |
| −xz | −0.135 | −0.015 | −0.129 | −0.058 | −0.187 | −0.053 | 0.046 | 0.013 |
| +xy | 0.002 | 0.039 | 0.052 | −0.005 | 0.053 | 0.103 | 0.025 | 0.011 |
| −xy | −0.005 | −0.040 | −0.053 | 0.007 | −0.053 | −0.102 | 0.025 | 0.011 |

Each column of the stiffness is the difference between two such stresses over 0.012. So C₁₁ = (0.454 − (−0.462))/0.012 = 76.3 GPa. Making the matrix symmetric and giving it the relaxed structure's symmetry changes no entry by more than 0.2 GPa.

| C (GPa) | xx | yy | zz | yz | xz | xy |
| --- | --- | --- | --- | --- | --- | --- |
| xx | 76.3 | 31.4 | 52.2 | 13.1 | 22.5 | 0.6 |
| yy | 31.4 | 77.5 | 44.2 | −16.4 | 2.2 | 6.4 |
| zz | 52.2 | 44.2 | 82.5 | 5.8 | 21.3 | 8.7 |
| yz | 13.1 | −16.4 | 5.8 | 24.8 | 9.7 | −1.0 |
| xz | 22.5 | 2.2 | 21.3 | 9.7 | 31.2 | 8.9 |
| xy | 0.6 | 6.4 | 8.7 | −1.0 | 8.9 | 17.1 |

Its least eigenvalue is 9.3 GPa, so it resists every strain. Its inverse is the compliance S, and one over the sum of S's upper left nine entries is the static bulk modulus under even pressure, 45.7 GPa.

#### Grüneisen parameters

The force constants were calculated again in each of the twelve strained cells. A mode with eigenvector e and angular frequency ω then has γᵢ = −⟨e|∂D/∂εᵢ|e⟩/(2ω²) = −∂ln ω/∂εᵢ, where D is the dynamical matrix, and its volume parameter is the mean of γ along x, y and z. The optical modes at Γ are these. Modes within 0.005 THz share their mean. No separate long-range electric term is added to the phonons, so the splitting of longitudinal from transverse optical modes is missing at Γ and rough near it.

| Mode | THz | Mostly | γ xx | γ yy | γ zz | γ volume |
| --- | --- | --- | --- | --- | --- | --- |
| 4 | 1.23 | Cu 49% | 0.61 | −1.81 | −0.87 | −0.69 |
| 5 | 1.37 | Cu 58% | 0.84 | −0.62 | 0.49 | 0.24 |
| 6 | 1.43 | Cu 56% | 4.37 | 6.08 | 1.87 | 4.10 |
| 7 | 1.63 | Cu 80% | 1.34 | 0.24 | 0.52 | 0.70 |
| 8 | 1.72 | Cu 85% | 2.98 | −0.47 | 0.58 | 1.03 |
| 9 | 1.78 | Cu 80% | 1.73 | 1.04 | 2.09 | 1.62 |
| 10 | 1.79 | Cu 73% | 1.68 | 0.07 | 1.17 | 0.97 |
| 11 | 1.82 | Cu 79% | 3.44 | −1.05 | −0.10 | 0.76 |
| 12 | 1.97 | Cu 86% | 0.75 | −0.10 | 0.39 | 0.35 |
| 13 | 2.03 | Cu 89% | 0.91 | −1.49 | 0.69 | 0.04 |
| 14 | 2.05 | Cu 83% | 1.14 | 0.62 | 1.02 | 0.93 |
| 15 | 2.08 | Cu 82% | 1.51 | 0.53 | 1.05 | 1.03 |
| 16 | 2.13 | Cu 84% | −0.21 | −0.47 | 1.76 | 0.36 |
| 17 | 2.18 | Cu 84% | 0.51 | −0.17 | 0.27 | 0.20 |
| 18 | 2.21 | Cu 82% | 0.78 | −0.13 | 0.91 | 0.52 |
| 19 | 2.25 | Cu 81% | 1.57 | 1.16 | 1.73 | 1.49 |
| 20 | 2.28 | Cu 72% | 1.62 | 0.58 | 1.16 | 1.12 |
| 21 | 2.37 | Cu 86% | 0.17 | 0.27 | 0.52 | 0.32 |
| 22 | 2.38 | Cu 75% | 1.43 | 0.59 | 0.95 | 0.99 |
| 23 | 2.41 | Cu 87% | 0.66 | −0.46 | 0.37 | 0.19 |
| 24 | 2.45 | Cu 80% | 0.20 | −0.46 | −0.43 | −0.23 |
| 25 | 2.51 | Cu 81% | 0.09 | 0.99 | 0.28 | 0.45 |
| 26 | 2.57 | Cu 87% | 1.24 | 0.84 | 0.75 | 0.95 |
| 27 | 2.59 | Cu 87% | 0.97 | −0.04 | 0.60 | 0.51 |
| 28 | 2.62 | Cu 85% | 1.78 | 1.02 | 1.57 | 1.46 |
| 29 | 2.64 | Cu 82% | 1.20 | 1.12 | 1.27 | 1.20 |
| 30 | 2.69 | Cu 85% | 0.71 | 0.96 | 0.79 | 0.82 |
| 31 | 2.75 | Cu 84% | 1.14 | 0.70 | 0.98 | 0.94 |
| 32 | 2.78 | Cu 85% | 0.44 | −0.06 | 0.38 | 0.25 |
| 33 | 2.81 | Cu 78% | 3.27 | 1.03 | 1.46 | 1.92 |
| 34 | 2.83 | Cu 75% | 3.03 | 0.09 | 2.16 | 1.76 |
| 35 | 2.87 | Cu 78% | −0.34 | 0.05 | 0.17 | −0.04 |
| 36 | 2.91 | Cu 81% | 1.69 | 1.38 | 0.92 | 1.33 |
| 37 | 2.94 | Cu 84% | 0.88 | 0.11 | 1.25 | 0.75 |
| 38 | 3.03 | Cu 89% | 1.95 | 0.61 | 1.63 | 1.40 |
| 39 | 3.08 | Cu 85% | 1.34 | 0.23 | 0.94 | 0.84 |
| 40 | 3.10 | Cu 79% | 0.93 | 0.93 | 0.81 | 0.89 |
| 41 | 3.16 | Cu 66% | 1.37 | 1.24 | 1.50 | 1.37 |
| 42 | 3.20 | Cu 84% | 0.19 | 0.63 | 0.11 | 0.31 |
| 43 | 3.28 | Cu 83% | 0.67 | −0.05 | 0.34 | 0.32 |
| 44 | 3.31 | Cu 70% | 1.06 | 0.70 | 1.18 | 0.98 |
| 45 | 3.33 | Cu 87% | 1.33 | 1.06 | 1.64 | 1.35 |
| 46 | 3.48 | Cu 77% | 1.48 | 0.71 | 2.16 | 1.45 |
| 47 | 3.53 | Cu 76% | 0.71 | 0.13 | 0.37 | 0.40 |
| 48 | 3.71 | Cu 55% | 0.96 | 0.37 | 1.35 | 0.89 |
| 49 | 3.77 | Cu 52% | 1.28 | 1.06 | 1.21 | 1.18 |
| 50 | 3.87 | Cu 47% | 1.14 | 0.48 | 0.75 | 0.79 |
| 51 | 3.99 | Cu 51% | 0.91 | 0.68 | 1.08 | 0.89 |
| 52 | 4.04 | Cu 60% | 1.13 | 0.46 | 0.61 | 0.74 |
| 53 | 4.16 | Cu 51% | 1.05 | 0.69 | 0.92 | 0.89 |
| 54 | 4.22 | Cu 50% | 1.54 | 0.49 | 1.50 | 1.18 |
| 55 | 4.28 | Cu 49% | 0.57 | 0.67 | 0.42 | 0.55 |
| 56 | 4.31 | O 46% | 1.11 | 1.10 | 1.24 | 1.15 |
| 57 | 4.48 | O 50% | 0.78 | 0.41 | 0.47 | 0.55 |
| 58 | 4.56 | Cu 50% | 1.20 | 0.91 | 1.55 | 1.22 |
| 59 | 4.68 | O 40% | 1.50 | 0.91 | 1.94 | 1.45 |
| 60 | 4.71 | O 51% | 1.07 | 0.98 | 1.23 | 1.10 |
| 61 | 4.92 | O 62% | 0.43 | 0.57 | 0.45 | 0.48 |
| 62 | 4.98 | O 48% | 0.86 | 0.63 | 1.30 | 0.93 |
| 63 | 5.19 | O 61% | 1.42 | 1.24 | 0.92 | 1.19 |
| 64 | 5.30 | O 53% | 0.33 | 0.27 | 0.45 | 0.35 |
| 65 | 5.52 | O 54% | −0.08 | 0.29 | 0.24 | 0.15 |
| 66 | 5.83 | O 47% | 0.32 | 0.98 | 0.46 | 0.59 |
| 67 | 6.00 | O 56% | 1.07 | 1.55 | 1.10 | 1.24 |
| 68 | 6.24 | O 55% | 0.76 | 1.09 | 1.00 | 0.95 |
| 69 | 6.28 | O 53% | 0.33 | 0.93 | 0.83 | 0.70 |
| 70 | 6.61 | O 70% | −0.81 | 0.44 | −0.29 | −0.22 |
| 71 | 6.63 | O 58% | 0.59 | 0.47 | 0.63 | 0.56 |
| 72 | 6.84 | O 49% | 0.81 | 1.73 | 0.63 | 1.06 |
| 73 | 7.05 | O 59% | 1.02 | 1.02 | 0.74 | 0.93 |
| 74 | 7.12 | O 49% | −0.54 | 0.52 | 0.16 | 0.05 |
| 75 | 7.23 | O 53% | 0.64 | 1.08 | 0.78 | 0.83 |
| 76 | 7.44 | O 61% | 0.80 | 0.84 | 0.59 | 0.74 |
| 77 | 7.75 | O 65% | 0.36 | 0.42 | 0.05 | 0.28 |
| 78 | 7.83 | O 70% | 0.98 | 0.45 | 0.46 | 0.63 |
| 79 | 8.01 | O 57% | 0.04 | 0.46 | 0.09 | 0.20 |
| 80 | 8.09 | O 54% | 0.86 | 0.46 | 0.56 | 0.63 |
| 81 | 8.21 | O 47% | 0.62 | 0.32 | 0.47 | 0.47 |
| 82 | 8.39 | O 39% | 0.81 | 0.24 | 0.46 | 0.50 |
| 83 | 8.73 | O 72% | 1.56 | 1.10 | 0.75 | 1.14 |
| 84 | 9.44 | O 74% | 0.21 | 1.51 | 0.52 | 0.75 |
| 85 | 9.84 | O 71% | 0.58 | 1.13 | 0.75 | 0.82 |
| 86 | 9.93 | O 72% | 1.23 | 0.83 | 0.83 | 0.96 |
| 87 | 10.19 | O 70% | 1.09 | 1.42 | 0.97 | 1.16 |
| 88 | 10.29 | O 61% | 0.62 | 1.67 | 0.83 | 1.04 |
| 89 | 10.45 | O 67% | 0.74 | 1.30 | 0.85 | 0.96 |
| 90 | 11.60 | O 76% | 0.61 | 0.95 | 0.86 | 0.81 |
| 91 | 11.64 | O 80% | 0.72 | 1.28 | 1.05 | 1.02 |
| 92 | 12.03 | O 77% | 1.36 | 0.87 | 1.06 | 1.09 |
| 93 | 12.16 | O 81% | 0.95 | 1.03 | 0.99 | 0.99 |
| 94 | 12.34 | O 75% | 0.70 | 0.49 | 0.72 | 0.64 |
| 95 | 12.45 | O 75% | 0.53 | 0.93 | 0.80 | 0.75 |
| 96 | 12.66 | O 84% | −0.01 | 0.64 | 0.48 | 0.37 |
| 97 | 13.02 | O 68% | 0.74 | 1.05 | 0.88 | 0.89 |
| 98 | 13.38 | O 75% | 0.17 | 1.20 | 0.92 | 0.76 |
| 99 | 13.41 | O 78% | 0.32 | 0.63 | 0.66 | 0.54 |
| 100 | 13.53 | O 80% | 0.59 | 0.63 | 0.78 | 0.66 |
| 101 | 13.83 | O 79% | −0.29 | 1.03 | 0.60 | 0.45 |
| 102 | 14.25 | O 84% | 0.50 | −0.18 | 0.45 | 0.26 |
| 103 | 14.33 | O 87% | 0.46 | −0.07 | 0.41 | 0.27 |
| 104 | 14.44 | O 77% | 0.94 | −0.01 | 0.61 | 0.51 |
| 105 | 14.58 | O 81% | 0.87 | 0.02 | 0.61 | 0.50 |
| 106 | 14.78 | O 77% | 0.72 | 0.06 | 0.55 | 0.44 |
| 107 | 15.38 | O 82% | 0.54 | 0.21 | 0.54 | 0.43 |
| 108 | 15.67 | O 79% | 0.51 | −0.08 | 0.32 | 0.25 |
| 109 | 15.78 | O 78% | 0.87 | 0.02 | 0.70 | 0.53 |
| 110 | 16.17 | O 80% | 0.56 | 0.08 | 0.38 | 0.34 |
| 111 | 16.26 | O 77% | 0.86 | 0.13 | 0.64 | 0.55 |
| 112 | 16.45 | O 78% | 0.64 | 0.03 | 0.33 | 0.33 |
| 113 | 16.61 | O 82% | 0.11 | 0.08 | 0.16 | 0.12 |
| 114 | 16.95 | O 84% | −0.16 | 0.37 | 0.06 | 0.09 |
| 115 | 17.12 | O 78% | 0.42 | −0.05 | 0.47 | 0.28 |
| 116 | 17.39 | O 78% | 0.09 | 0.00 | 0.22 | 0.10 |
| 117 | 17.72 | O 80% | −0.51 | −0.09 | −0.28 | −0.29 |
| 118 | 18.06 | O 68% | 0.54 | 0.08 | 0.40 | 0.34 |
| 119 | 18.36 | O 75% | 0.33 | 0.04 | 0.29 | 0.22 |
| 120 | 19.35 | O 81% | −0.01 | 0.31 | 0.02 | 0.10 |
| 121 | 21.04 | O 89% | 0.11 | 0.09 | 0.19 | 0.13 |
| 122 | 21.62 | O 81% | 0.13 | 0.21 | 0.30 | 0.21 |
| 123 | 22.23 | O 91% | 0.05 | 0.12 | 0.24 | 0.14 |
| 124 | 22.98 | O 85% | 0.21 | 0.19 | 0.25 | 0.22 |
| 125 | 23.49 | O 85% | 0.30 | 0.37 | 0.46 | 0.38 |
| 126 | 23.64 | O 90% | −0.17 | 0.14 | 0.24 | 0.07 |
| 127 | 23.71 | O 84% | −0.06 | 0.20 | 0.30 | 0.15 |
| 128 | 23.97 | O 86% | −0.14 | 0.18 | 0.23 | 0.09 |
| 129 | 24.13 | O 76% | 0.01 | 0.20 | 0.16 | 0.13 |
| 130 | 24.17 | O 82% | 0.03 | −0.09 | 0.12 | 0.02 |
| 131 | 24.36 | O 90% | 0.11 | 0.16 | 0.32 | 0.20 |
| 132 | 24.57 | O 85% | 0.25 | 0.41 | 0.50 | 0.39 |
| 133 | 24.76 | O 89% | 0.09 | 0.26 | 0.25 | 0.20 |
| 134 | 25.05 | O 83% | 0.15 | 0.28 | 0.23 | 0.22 |
| 135 | 25.58 | O 91% | −0.18 | 0.25 | 0.28 | 0.12 |
| 136 | 26.68 | O 90% | −0.26 | −0.09 | 0.04 | −0.10 |
| 137 | 26.79 | O 86% | −0.25 | −0.10 | 0.02 | −0.11 |
| 138 | 27.29 | O 86% | −0.02 | −0.13 | 0.15 | 0.00 |
| 139 | 27.50 | O 87% | 0.00 | 0.14 | 0.29 | 0.14 |
| 140 | 27.85 | O 86% | −0.04 | −0.02 | 0.27 | 0.07 |
| 141 | 28.46 | O 76% | 0.31 | 0.26 | 0.33 | 0.30 |
| 142 | 29.30 | O 79% | 0.33 | 0.37 | 0.56 | 0.42 |
| 143 | 30.70 | O 61% | 0.14 | 0.16 | 0.15 | 0.15 |
| 144 | 33.81 | O 65% | −0.09 | 0.08 | 0.18 | 0.05 |

Over the whole mesh, with the branches numbered by frequency at each wave vector:

| Branch | Range (THz) | Mean γ | Its standard deviation | Heat capacity at 300 K (k) | Mostly |
| --- | --- | --- | --- | --- | --- |
| 1 | 0.31i to 1.16 | 0.63 | 1.15 | 0.988 | Cu 54% |
| 2 | 0.23 to 1.23 | 0.80 | 0.74 | 0.998 | Cu 55% |
| 3 | 0.41 to 1.33 | 1.05 | 0.92 | 0.997 | Cu 55% |
| 4 | 1.12 to 1.43 | 0.67 | 0.59 | 0.996 | Cu 57% |
| 5 | 1.31 to 1.51 | 0.73 | 0.62 | 0.996 | Cu 61% |
| 6 | 1.40 to 1.62 | 0.91 | 0.71 | 0.995 | Cu 65% |
| 7 | 1.47 to 1.69 | 0.85 | 0.62 | 0.995 | Cu 68% |
| 8 | 1.56 to 1.79 | 0.80 | 0.59 | 0.994 | Cu 71% |
| 9 | 1.66 to 1.84 | 0.68 | 0.51 | 0.994 | Cu 73% |
| 10 | 1.70 to 1.87 | 0.87 | 0.57 | 0.993 | Cu 75% |
| 11 | 1.78 to 1.92 | 1.00 | 0.63 | 0.993 | Cu 77% |
| 12 | 1.84 to 1.98 | 0.76 | 0.54 | 0.992 | Cu 79% |
| 13 | 1.88 to 2.03 | 0.79 | 0.54 | 0.992 | Cu 81% |
| 14 | 1.90 to 2.06 | 0.76 | 0.54 | 0.991 | Cu 82% |
| 15 | 1.97 to 2.12 | 0.82 | 0.49 | 0.991 | Cu 84% |
| 16 | 2.03 to 2.16 | 0.61 | 0.44 | 0.991 | Cu 84% |
| 17 | 2.07 to 2.20 | 0.67 | 0.41 | 0.990 | Cu 82% |
| 18 | 2.12 to 2.26 | 0.68 | 0.43 | 0.990 | Cu 82% |
| 19 | 2.19 to 2.31 | 0.69 | 0.52 | 0.989 | Cu 82% |
| 20 | 2.22 to 2.34 | 0.83 | 0.43 | 0.989 | Cu 83% |
| 21 | 2.27 to 2.39 | 0.75 | 0.41 | 0.989 | Cu 83% |
| 22 | 2.30 to 2.44 | 0.79 | 0.40 | 0.988 | Cu 84% |
| 23 | 2.34 to 2.47 | 0.70 | 0.36 | 0.988 | Cu 85% |
| 24 | 2.38 to 2.50 | 0.70 | 0.37 | 0.987 | Cu 85% |
| 25 | 2.40 to 2.54 | 0.73 | 0.35 | 0.987 | Cu 86% |
| 26 | 2.45 to 2.58 | 0.76 | 0.37 | 0.987 | Cu 85% |
| 27 | 2.52 to 2.63 | 0.78 | 0.38 | 0.986 | Cu 85% |
| 28 | 2.57 to 2.67 | 0.82 | 0.34 | 0.986 | Cu 85% |
| 29 | 2.61 to 2.69 | 0.82 | 0.38 | 0.985 | Cu 86% |
| 30 | 2.65 to 2.74 | 0.88 | 0.29 | 0.985 | Cu 85% |
| 31 | 2.68 to 2.79 | 0.94 | 0.33 | 0.984 | Cu 85% |
| 32 | 2.72 to 2.83 | 0.96 | 0.31 | 0.984 | Cu 83% |
| 33 | 2.77 to 2.89 | 1.05 | 0.31 | 0.983 | Cu 83% |
| 34 | 2.82 to 2.93 | 1.12 | 0.29 | 0.983 | Cu 85% |
| 35 | 2.86 to 2.97 | 1.11 | 0.26 | 0.982 | Cu 84% |
| 36 | 2.88 to 3.02 | 1.00 | 0.28 | 0.982 | Cu 83% |
| 37 | 2.92 to 3.06 | 1.06 | 0.36 | 0.981 | Cu 84% |
| 38 | 2.97 to 3.10 | 1.10 | 0.30 | 0.981 | Cu 83% |
| 39 | 3.02 to 3.15 | 1.11 | 0.31 | 0.980 | Cu 82% |
| 40 | 3.07 to 3.20 | 1.08 | 0.28 | 0.979 | Cu 82% |
| 41 | 3.11 to 3.23 | 0.90 | 0.33 | 0.979 | Cu 79% |
| 42 | 3.17 to 3.29 | 0.90 | 0.29 | 0.978 | Cu 78% |
| 43 | 3.24 to 3.37 | 1.10 | 0.34 | 0.977 | Cu 81% |
| 44 | 3.29 to 3.42 | 1.00 | 0.33 | 0.976 | Cu 78% |
| 45 | 3.33 to 3.48 | 0.93 | 0.33 | 0.976 | Cu 74% |
| 46 | 3.40 to 3.53 | 0.87 | 0.29 | 0.975 | Cu 71% |
| 47 | 3.47 to 3.61 | 0.78 | 0.30 | 0.974 | Cu 68% |
| 48 | 3.53 to 3.71 | 0.67 | 0.26 | 0.973 | Cu 63% |
| 49 | 3.61 to 3.81 | 0.64 | 0.29 | 0.971 | Cu 59% |
| 50 | 3.69 to 3.92 | 0.60 | 0.29 | 0.970 | Cu 56% |
| 51 | 3.80 to 4.02 | 0.67 | 0.30 | 0.968 | Cu 56% |
| 52 | 3.95 to 4.14 | 0.75 | 0.32 | 0.966 | Cu 54% |
| 53 | 4.10 to 4.26 | 0.98 | 0.38 | 0.964 | Cu 51% |
| 54 | 4.16 to 4.34 | 0.95 | 0.31 | 0.962 | Cu 50% |
| 55 | 4.25 to 4.44 | 0.93 | 0.24 | 0.961 | Cu 47% |
| 56 | 4.33 to 4.54 | 0.87 | 0.24 | 0.959 | Cu 45% |
| 57 | 4.42 to 4.60 | 0.95 | 0.21 | 0.958 | Cu 45% |
| 58 | 4.47 to 4.67 | 1.08 | 0.28 | 0.956 | Cu 45% |
| 59 | 4.60 to 4.77 | 0.87 | 0.32 | 0.955 | O 44% |
| 60 | 4.69 to 4.91 | 0.79 | 0.28 | 0.953 | O 46% |
| 61 | 4.81 to 5.00 | 0.80 | 0.25 | 0.950 | O 50% |
| 62 | 4.95 to 5.16 | 0.62 | 0.25 | 0.948 | O 55% |
| 63 | 5.03 to 5.35 | 0.47 | 0.23 | 0.945 | O 51% |
| 64 | 5.16 to 5.50 | 0.50 | 0.38 | 0.941 | O 55% |
| 65 | 5.40 to 5.64 | 1.03 | 0.44 | 0.937 | O 60% |
| 66 | 5.61 to 5.92 | 1.01 | 0.20 | 0.932 | O 57% |
| 67 | 5.68 to 6.08 | 0.94 | 0.17 | 0.929 | O 55% |
| 68 | 5.97 to 6.24 | 0.99 | 0.25 | 0.924 | O 59% |
| 69 | 6.16 to 6.46 | 0.86 | 0.30 | 0.919 | O 54% |
| 70 | 6.43 to 6.68 | 0.38 | 0.12 | 0.913 | O 60% |
| 71 | 6.61 to 6.77 | 0.38 | 0.23 | 0.910 | O 65% |
| 72 | 6.69 to 6.93 | 0.74 | 0.20 | 0.906 | O 55% |
| 73 | 6.86 to 7.07 | 0.73 | 0.16 | 0.902 | O 57% |
| 74 | 7.07 to 7.25 | 0.59 | 0.20 | 0.897 | O 54% |
| 75 | 7.22 to 7.46 | 0.55 | 0.19 | 0.893 | O 58% |
| 76 | 7.37 to 7.66 | 0.55 | 0.15 | 0.888 | O 60% |
| 77 | 7.64 to 7.79 | 0.43 | 0.22 | 0.882 | O 61% |
| 78 | 7.74 to 7.95 | 0.44 | 0.17 | 0.879 | O 59% |
| 79 | 7.83 to 8.05 | 0.32 | 0.11 | 0.875 | O 53% |
| 80 | 8.03 to 8.16 | 0.59 | 0.11 | 0.871 | O 56% |
| 81 | 8.19 to 8.40 | 0.61 | 0.16 | 0.866 | O 50% |
| 82 | 8.36 to 8.56 | 0.69 | 0.14 | 0.861 | O 48% |
| 83 | 8.58 to 8.88 | 0.99 | 0.11 | 0.852 | O 67% |
| 84 | 9.33 to 9.50 | 0.70 | 0.04 | 0.830 | O 75% |
| 85 | 9.62 to 9.93 | 0.78 | 0.05 | 0.819 | O 69% |
| 86 | 9.88 to 10.09 | 0.90 | 0.09 | 0.813 | O 70% |
| 87 | 10.10 to 10.26 | 1.18 | 0.08 | 0.805 | O 71% |
| 88 | 10.23 to 10.44 | 1.03 | 0.05 | 0.800 | O 67% |
| 89 | 10.45 to 10.61 | 1.02 | 0.06 | 0.794 | O 63% |
| 90 | 11.34 to 11.67 | 0.96 | 0.08 | 0.760 | O 79% |
| 91 | 11.66 to 11.91 | 0.95 | 0.10 | 0.750 | O 75% |
| 92 | 11.89 to 12.05 | 1.09 | 0.09 | 0.743 | O 76% |
| 93 | 12.08 to 12.35 | 0.77 | 0.12 | 0.735 | O 79% |
| 94 | 12.25 to 12.57 | 0.80 | 0.10 | 0.727 | O 75% |
| 95 | 12.41 to 12.64 | 0.78 | 0.13 | 0.723 | O 75% |
| 96 | 12.66 to 12.79 | 0.48 | 0.08 | 0.716 | O 81% |
| 97 | 12.81 to 13.06 | 0.80 | 0.06 | 0.709 | O 70% |
| 98 | 13.20 to 13.38 | 0.63 | 0.07 | 0.695 | O 79% |
| 99 | 13.32 to 13.51 | 0.61 | 0.10 | 0.691 | O 79% |
| 100 | 13.49 to 13.61 | 0.65 | 0.08 | 0.685 | O 80% |
| 101 | 13.74 to 13.93 | 0.43 | 0.06 | 0.674 | O 81% |
| 102 | 13.95 to 14.29 | 0.25 | 0.09 | 0.665 | O 84% |
| 103 | 14.21 to 14.47 | 0.34 | 0.11 | 0.656 | O 83% |
| 104 | 14.40 to 14.57 | 0.39 | 0.09 | 0.651 | O 81% |
| 105 | 14.61 to 14.77 | 0.52 | 0.07 | 0.644 | O 79% |
| 106 | 14.70 to 14.94 | 0.44 | 0.05 | 0.638 | O 80% |
| 107 | 15.38 to 15.50 | 0.50 | 0.05 | 0.616 | O 82% |
| 108 | 15.56 to 15.72 | 0.30 | 0.05 | 0.609 | O 78% |
| 109 | 15.78 to 16.03 | 0.48 | 0.04 | 0.598 | O 79% |
| 110 | 16.01 to 16.20 | 0.45 | 0.06 | 0.591 | O 78% |
| 111 | 16.17 to 16.34 | 0.45 | 0.08 | 0.586 | O 77% |
| 112 | 16.44 to 16.58 | 0.29 | 0.02 | 0.577 | O 78% |
| 113 | 16.60 to 16.86 | 0.08 | 0.03 | 0.568 | O 82% |
| 114 | 16.91 to 17.04 | 0.18 | 0.04 | 0.559 | O 81% |
| 115 | 17.08 to 17.18 | 0.30 | 0.02 | 0.554 | O 80% |
| 116 | 17.35 to 17.43 | 0.06 | 0.02 | 0.544 | O 79% |
| 117 | 17.70 to 17.80 | −0.29 | 0.02 | 0.532 | O 81% |
| 118 | 18.01 to 18.10 | 0.38 | 0.02 | 0.521 | O 68% |
| 119 | 18.30 to 18.37 | 0.19 | 0.02 | 0.511 | O 75% |
| 120 | 19.34 to 19.44 | 0.10 | 0.00 | 0.474 | O 82% |
| 121 | 21.02 to 21.38 | 0.13 | 0.01 | 0.418 | O 89% |
| 122 | 21.47 to 21.76 | 0.22 | 0.00 | 0.403 | O 80% |
| 123 | 22.25 to 22.51 | 0.13 | 0.01 | 0.378 | O 90% |
| 124 | 22.97 to 23.29 | 0.24 | 0.02 | 0.357 | O 85% |
| 125 | 23.37 to 23.57 | 0.23 | 0.06 | 0.346 | O 85% |
| 126 | 23.50 to 23.69 | 0.24 | 0.07 | 0.343 | O 87% |
| 127 | 23.65 to 23.87 | 0.18 | 0.05 | 0.338 | O 87% |
| 128 | 23.82 to 24.08 | 0.04 | 0.05 | 0.332 | O 84% |
| 129 | 24.07 to 24.17 | 0.08 | 0.02 | 0.328 | O 80% |
| 130 | 24.14 to 24.35 | 0.13 | 0.03 | 0.324 | O 84% |
| 131 | 24.36 to 24.49 | 0.23 | 0.04 | 0.319 | O 86% |
| 132 | 24.59 to 24.77 | 0.21 | 0.08 | 0.312 | O 85% |
| 133 | 24.77 to 24.96 | 0.27 | 0.04 | 0.308 | O 89% |
| 134 | 25.06 to 25.25 | 0.22 | 0.02 | 0.301 | O 83% |
| 135 | 25.58 to 25.79 | 0.11 | 0.01 | 0.287 | O 90% |
| 136 | 26.69 to 26.78 | −0.08 | 0.01 | 0.261 | O 95% |
| 137 | 26.79 to 26.99 | −0.11 | 0.02 | 0.258 | O 82% |
| 138 | 27.24 to 27.40 | 0.04 | 0.02 | 0.248 | O 86% |
| 139 | 27.50 to 27.86 | 0.10 | 0.03 | 0.242 | O 85% |
| 140 | 27.86 to 28.25 | 0.08 | 0.01 | 0.233 | O 85% |
| 141 | 28.46 to 28.65 | 0.28 | 0.01 | 0.222 | O 78% |
| 142 | 29.30 to 29.52 | 0.41 | 0.01 | 0.204 | O 78% |
| 143 | 30.71 to 30.89 | 0.16 | 0.01 | 0.179 | O 61% |
| 144 | 33.82 to 34.19 | 0.06 | 0.00 | 0.130 | O 64% |

#### Expansion to first order

Warming at a fixed cell builds up a thermal pressure, positive in compression, whose slope with temperature is Σ c·γᵢ/V over the modes, where c is a mode's heat capacity. Letting the cell yield turns that into α = S·Σ c·γ/V. At 300 K, Cv = 2.3196 k per atom and V = 12.960 Å³ per atom, so Cv/V = 2.4711 MPa/K.

| Direction | γ, weighted by heat capacity | Thermal pressure's slope (MPa/K) | α (10⁻⁶/K) |
| --- | --- | --- | --- |
| xx | 0.863 | 2.133 | 29.90 |
| yy | 0.511 | 1.263 | −3.81 |
| zz | 0.761 | 1.880 | 12.11 |
| yz | 0.054 | 0.132 | −4.88 |
| xz | 0.052 | 0.127 | −26.78 |
| xy | 0.014 | 0.035 | 9.91 |

The first three add up to a volume coefficient of 38.2×10⁻⁶/K, and the shears are engineering strains. The tensor's principal values are −4.5, 4.9, 37.8×10⁻⁶/K. Zero-point motion alone swells the static cell by 0.50% in volume. The heat capacity at constant pressure adds T·V·α·C·α, which is 0.0220 k per atom at 300 K.

| T (K) | γ = αBV/Cv | α along a (10⁻⁶/K) | along b | along c | α volume | Volume over the static one (%) | Cp (J/(K mol of atoms)) |
| --- | --- | --- | --- | --- | --- | --- | --- |
| 30 | 1.065 | −6.68 | 11.36 | 4.18 | 9.25 | 0.508 | 3.104 |
| 40 | 1.039 | −8.02 | 15.69 | 6.05 | 14.05 | 0.520 | 4.833 |
| 50 | 1.015 | −8.48 | 18.77 | 7.45 | 17.95 | 0.536 | 6.323 |
| 75 | 0.960 | −8.13 | 23.32 | 9.48 | 24.51 | 0.590 | 9.140 |
| 100 | 0.915 | −7.24 | 25.76 | 10.43 | 28.50 | 0.657 | 11.167 |
| 125 | 0.875 | −6.38 | 27.26 | 10.99 | 31.19 | 0.731 | 12.780 |
| 150 | 0.840 | −5.62 | 28.23 | 11.40 | 33.11 | 0.812 | 14.144 |
| 200 | 0.783 | −4.47 | 29.29 | 12.04 | 35.65 | 0.984 | 16.372 |
| 250 | 0.739 | −3.65 | 29.73 | 12.57 | 37.19 | 1.167 | 18.110 |
| 300 | 0.707 | −3.07 | 29.88 | 13.00 | 38.20 | 1.355 | 19.469 |
| 350 | 0.684 | −2.64 | 29.91 | 13.36 | 38.90 | 1.548 | 20.532 |
| 400 | 0.666 | −2.32 | 29.88 | 13.65 | 39.39 | 1.744 | 21.366 |
| 450 | 0.653 | −2.08 | 29.84 | 13.89 | 39.76 | 1.942 | 22.028 |
| 500 | 0.643 | −1.89 | 29.79 | 14.08 | 40.03 | 2.142 | 22.558 |
| 600 | 0.629 | −1.62 | 29.69 | 14.35 | 40.41 | 2.544 | 23.344 |
| 700 | 0.620 | −1.44 | 29.62 | 14.54 | 40.65 | 2.949 | 23.889 |
| 800 | 0.614 | −1.32 | 29.56 | 14.67 | 40.81 | 3.357 | 24.289 |

Under 30 K the mesh is too coarse for the few modes that count. By 900 K the strain from warming has passed 1.7% in the mean or 3% in one direction, and a theory of first order gives no value.

#### The quasi-harmonic approximation over volume

At each of these volumes the cell's shape and the atoms were relaxed in the static potential, and the phonons were calculated again. Energies are in meV per atom, the static one being measured from the static minimum.

| Change (%) | Volume (Å³/atom) | Static energy | Static pressure (GPa) | Lowest mode (THz) | Mean (THz) | Phonons' free energy at 0 K | 300 K | 600 K | 900 K | In the fit |
| --- | --- | --- | --- | --- | --- | --- | --- | --- | --- | --- |
| −3.5 | 12.506 | 2.56 | 1.906 | 0.32i | 10.278 | 63.76 | 21.65 | −83.87 | −226.04 | yes |
| −2.0 | 12.701 | 0.80 | 1.018 | 0.32i | 10.218 | 63.39 | 20.82 | −85.40 | −228.29 | yes |
| −1.0 | 12.830 | 0.19 | 0.482 | 0.31i | 10.181 | 63.16 | 20.24 | −86.47 | −229.87 | yes |
| 0.0 | 12.960 | 0.00 | 0.000 | 0.31i | 10.149 | 62.96 | 19.74 | −87.41 | −231.26 | yes |
| 1.0 | 13.089 | 0.18 | −0.436 | 0.32i | 10.122 | 62.79 | 19.30 | −88.23 | −232.48 | yes |
| 2.0 | 13.219 | 0.69 | −0.818 | 0.33i | 10.097 | 62.64 | 18.81 | −89.15 | −233.85 | yes |
| 3.5 | 13.413 | 1.99 | −1.306 | 0.34i | 10.071 | 62.47 | 18.21 | −90.33 | −235.59 | yes |
| 5.0 | 13.608 | 3.82 | −1.688 | 0.34i | 10.057 | 62.39 | 17.77 | −91.20 | −236.91 | yes |
| 7.0 | 13.867 | 6.87 | −2.056 | 0.37i | 10.049 | 62.34 | 17.19 | −92.38 | −238.69 | yes |
| 9.5 | 14.191 | 11.28 | −2.265 | 0.40i | 10.062 | 62.42 | 16.71 | −93.43 | −240.29 | yes |

Modes that are imaginary or under 0.1 THz are left out of the sums, and take their entropy with them. So the fit uses the longest run of volumes round the static one in which a real lowest mode keeps a third of its frequency, the share that is left out changes by under 0.05%, the cell relaxed, and the results lie on smooth curves.

The static energy is fitted by a third-order Birch–Murnaghan curve, which gives the calculated pressures within 0.07 GPa, and the phonons' free energy by a parabola, which misses it at 300 K by at most 0.038 meV per atom. Their sum F is least at the equilibrium volume. There B = V·∂²F/∂V², α = (∂s/∂V)/B with s the entropy, and Cp = Cv + T·V·B·α².

| T (K) | Volume (Å³/atom) | B (GPa) | α volume (10⁻⁶/K) | The same to first order | Cp (J/(K mol of atoms)) |
| --- | --- | --- | --- | --- | --- |
| 0 | 13.0163 | 46.8 | 0.0 | 0.0 | 0.000 |
| 50 | 13.0209 | 46.5 | 17.1 | 17.9 | 6.347 |
| 75 | 13.0276 | 46.2 | 23.3 | 24.5 | 9.157 |
| 100 | 13.0361 | 45.9 | 27.1 | 28.5 | 11.178 |
| 125 | 13.0453 | 45.6 | 29.7 | 31.2 | 12.788 |
| 150 | 13.0550 | 45.4 | 31.5 | 33.1 | 14.148 |
| 200 | 13.0765 | 44.8 | 34.0 | 35.6 | 16.367 |
| 250 | 13.0992 | 44.3 | 35.4 | 37.2 | 18.095 |
| 300 | 13.1228 | 43.9 | 36.3 | 38.2 | 19.443 |
| 350 | 13.1468 | 43.4 | 36.9 | 38.9 | 20.494 |
| 400 | 13.1713 | 43.0 | 37.2 | 39.4 | 21.315 |
| 450 | 13.1961 | 42.6 | 37.4 | 39.8 | 21.963 |
| 500 | 13.2205 | 42.2 | 37.4 | 40.0 | 22.478 |
| 600 | 13.2702 | 41.6 | 37.3 | 40.4 | 23.230 |
| 700 | 13.3195 | 41.0 | 37.0 | 40.6 | 23.739 |
| 800 | 13.3688 | 40.4 | 36.5 | 40.8 | 24.098 |
| 900 | 13.4172 | 40.0 | 35.9 | none | 24.359 |
| 1000 | 13.4648 | 39.7 | 35.2 | none | 24.554 |

#### Error bars

The first-order calculation was repeated with a supercell of 1440 atoms, a mesh of 6×6×4 and strains of ±1.0%. Its lowest mode is 0.07 THz. At 300 K the two runs give the following.

| Run | α along a (10⁻⁶/K) | along b | along c | α volume | γ = αBV/Cv | Static B (GPa) | Cp (J/(K mol of atoms)) | Entropy (J/(K mol of atoms)) |
| --- | --- | --- | --- | --- | --- | --- | --- | --- |
| Main | −3.07 | 29.88 | 13.00 | 38.20 | 0.71 | 45.75 | 19.47 | 26.43 |
| Repeated | −4.02 | 32.85 | 11.09 | 36.46 | 0.68 | 45.86 | 19.47 | 26.43 |

The fit over volume was repeated without an outer volume.

| Fit | B (GPa) | α volume (10⁻⁶/K) |
| --- | --- | --- |
| All volumes | 43.87 | 36.30 |
| Without the smallest | 44.59 | 36.02 |
| Without the largest | 43.83 | 36.31 |

| Value | Source | Arithmetic | Change |
| --- | --- | --- | --- |
| Volume expansion, first order (10⁻⁶/K) | supercell, mesh and strain | 36.46 − 38.20 | −1.74 |
| Volume expansion, first order (10⁻⁶/K) | the two theories | 36.30 − 38.20 | −1.90 |
| Volume expansion, quasi-harmonic over volume (10⁻⁶/K) | the two theories | 38.20 − 36.30 | 1.90 |
| Volume expansion, quasi-harmonic over volume (10⁻⁶/K) | the fit's range | 36.02 − 36.30 | −0.28 |
| Grüneisen parameter, αBV/Cv | supercell, mesh and strain | 0.68 − 0.71 | −0.03 |
| Grüneisen parameter, αBV/Cv | the two theories | −1.90 × 0.0185, which is BV/Cv in 10⁶ K | −0.04 |
| Cp (J/(K mol of atoms)) | supercell, mesh and strain | 19.47 − 19.47 | 0.00 |
| Cp (J/(K mol of atoms)) | the expansion's bar | 2 × 2.58/47.29 × 0.18, which is Cp − Cv; 47.29 is the sum of the principal expansions without their signs | 0.02 |
| Vibrational entropy (J/(K mol of atoms)) | supercell, mesh and strain | 26.43 − 26.43 | 0.00 |
| Static bulk modulus (GPa) | supercell, mesh and strain | 45.86 − 45.75 | 0.11 |
| Bulk modulus, quasi-harmonic over volume (GPa) | the fit's range | 44.59 − 43.87 | 0.72 |

A value's bar is the root of the sum of the squares of its changes, and at least one in the last place that is printed.

### The polymorph's values

| At 300 K | Value | Error bar | The bar covers | Spread among orderings |
| --- | --- | --- | --- | --- |
| Volume expansion, first order (10⁻⁶/K) | 35.4 | ±2.2 | supercell, mesh and strain; the two theories | 3.6 |
| Volume expansion, quasi-harmonic over volume (10⁻⁶/K) | 36.0 | ±3.4 | the two theories; the fit's range | 1.5 |
| Grüneisen parameter, αBV/Cv | 0.64 | ±0.04 | supercell, mesh and strain; the two theories | 0.05 |
| Cp (J/(K mol of atoms)) | 19.47 | ±0.04 | supercell, mesh and strain; the expansion's bar | 0.03 |
| Vibrational entropy (J/(K mol of atoms)) | 26.43 | ±0.01 | supercell, mesh and strain | 0.03 |
| Static bulk modulus (GPa) | 44.6 | ±0.5 | supercell, mesh and strain | 1.1 |
| Bulk modulus, quasi-harmonic over volume (GPa) | 41.6 | ±1.7 | the fit's range | 1.8 |
| Cp (J/(g K)) | 0.464 | ±0.001 | supercell, mesh and strain; the expansion's bar | 0.001 |
| Debye temperature of the hot limit, from the mean square frequency (K) | 822 | not calculated | nothing | 1 |

The linear expansion of ordering F1-7 at 300 K, to first order and in 10⁻⁶/K, is:

| Run | Along a | Along b | Along c | Least principal value | Middle | Greatest |
| --- | --- | --- | --- | --- | --- | --- |
| Main | −9.0 | 36.6 | 17.1 | −19.7 | 14.1 | 44.4 |
| Repeated with other settings | 0.1 | 28.6 | 12.7 | −3.7 | 6.7 | 35.8 |

As a test, six supercells were drawn from the harmonic phonons' own distribution of displacements, with zero-point motion. This is the rms force that the harmonic constants miss in them, as a share of the whole, at the first of 100, 300 and 600 K where it passes 40%. The test's supercell is smaller than the phonons', and has harmonic constants of its own. A large share need not shift an element's mean frequency much.

| T (K) | All atoms of ordering F1-7 | O | P | V | Cu | As | Ta |
| --- | --- | --- | --- | --- | --- | --- | --- |
| 600 | 37% | 37% | 26% | 32% | 48% | 29% | 31% |

| T (K) | All atoms of ordering F1-1 | O | P | V | Cu | As | Ta |
| --- | --- | --- | --- | --- | --- | --- | --- |
| 600 | 38% | 38% | 27% | 30% | 47% | 29% | 32% |

| T (K) | All atoms of ordering F1-11 | O | P | V | Cu | As | Ta |
| --- | --- | --- | --- | --- | --- | --- | --- |
| 600 | 37% | 38% | 25% | 39% | 48% | 28% | 31% |

Each error bar is the weighted mean of the orderings' own. No bar covers anharmonicity beyond the quasi-harmonic level or the functional's error. For these phonons DFT's structure of ordering F1-7 was relaxed afresh in the learned potential, which changed it by 5.6% in volume and up to 0.64 Å in an atom's place. The phonons are those of the result, which can differ from the search's structure too. For these phonons DFT's structure of ordering F1-1 was relaxed afresh in the learned potential, which changed it by 5.7% in volume and up to 0.74 Å in an atom's place. The phonons are those of the result, which can differ from the search's structure too. For these phonons DFT's structure of ordering F1-11 was relaxed afresh in the learned potential, which changed it by 5.2% in volume and up to 0.61 Å in an atom's place. The phonons are those of the result, which can differ from the search's structure too. With the force constants interpolated between the supercell's own wave vectors, ordering F1-11 has imaginary modes down to 0.32i THz, which are left out of any sum that meets them. At q = (−2/11, 2/11, −1/11) in the conventional cell's reciprocal axes, interpolation gives 0.32i THz, and a supercell that holds that wave vector gives 0.40 THz. So that mode is an artefact of the interpolation. False softness tends to overstate the atoms' thermal motion, and makes other values that hang on the lowest modes less sure. For Cu in ordering F1-7 48% of the rms force isn't harmonic at 600 K, so that element's motion is rough from there. For Cu in ordering F1-1 47% of the rms force isn't harmonic at 600 K, so that element's motion is rough from there. For Cu in ordering F1-11 48% of the rms force isn't harmonic at 600 K, so that element's motion is rough from there. No separate long-range electric term is added to the phonons, so the splitting of longitudinal from transverse optical modes is missing at Γ and rough near it. Values above room temperature assume that the phase survives.

## Thermal conductivity of the lattice of polymorph F1

The phonons here are calculated in the learned interatomic potential that was used for the structure search.

Phonons carry heat in two ways. Each mode travels as a particle until it is scattered, which gives κ = Σ c·v·v·τ/V from its heat capacity c, group velocity v and lifetime τ. Where branches lie closer together than their widths, heat also passes between them like a wave. That second part, the coherence, comes from the terms of the Green–Kubo formula that join two different branches at one wave vector, each weighted by a Lorentzian of their difference in frequency with the sum of their widths. It is negligible in simple crystals, but its share grows with temperature, and it can dominate in large or soft cells. Both need the modes' widths, and so the cubic part of the energy.

Polymorph F1 is an ensemble of orderings. The values are for ordering F1-7 (P1, 48 atoms), ordering F1-1 (P1, 48 atoms) and ordering F1-11 (P1, 48 atoms), which stand for 47%, 47% and 6% of its weight at 300 K, each for itself and for any uncalculated orderings that are assigned to it. Its values are their averages with those weights, scaled to add up to one, at every temperature, and a spread is their weighted standard deviation. Each is a periodic ordering, so disorder within a crystal isn't included.

### Ordering F1-7

The structure (48 atoms in the primitive cell) is at rest in the potential, and its harmonic constants come from a supercell of 3360 atoms.

#### How anharmonic it is

Six supercells were drawn at each temperature from the harmonic phonons' own distribution of displacements, with zero-point motion and without modes under 0.3 THz. The measure is the rms of the force that the harmonic constants miss, over the rms of the whole force. The test's supercell is smaller than the phonons', and has harmonic constants of its own. Perturbation theory is taken here to be rough where that passes 0.4.

| T (K) | All atoms | O | P | V | Cu | As | Ta |
| --- | --- | --- | --- | --- | --- | --- | --- |
| 100 | 0.193 | 0.194 | 0.180 | 0.156 | 0.233 | 0.181 | 0.186 |
| 300 | 0.259 | 0.259 | 0.209 | 0.203 | 0.346 | 0.221 | 0.235 |
| 600 | 0.371 | 0.368 | 0.258 | 0.325 | 0.480 | 0.286 | 0.314 |

#### Third-order force constants

Each atom of the primitive cell was moved by ±0.03 Å along each axis, together with each atom within 5.17 Å of it, in a supercell of 144 atoms. That took 76,392 supercells. From the force F on a third atom, Φ = −[F(+,+) − F(+,−) − F(−,+) + F(−,−)]/(4h²), where h is the step. The constants were kept for the 45,612 ordered sets of three atoms, the first in the primitive cell, that all lie within that range of one another. They should not depend on the order of the three, and averaging over the orders changed them by 0.45%. They should also sum to zero over any one atom, since moving the whole crystal costs nothing. The cut-off breaks that rule slightly, and restoring it changed them by 0.50%.

#### Widths

A mode decays into two others, or merges with one, at a rate given by the golden rule, and its width is that rate over 2π. The sum runs over a mesh of 100 wave vectors, of which 51 are distinct, with tetrahedra for the conservation of energy. Natural isotopes add a width that doesn't depend on temperature. Widths here are full widths in THz, and a lifetime is τ = 1/(2π × width). These are the optical modes at Γ. The rule fails for a mode that is wider than its frequency, and overstates the isotopes' width in a flat branch. No separate long-range electric term is added to the phonons, so the splitting of longitudinal from transverse optical modes is missing at Γ and rough near it.

| Mode | THz | Width at 100 K | 300 K | 600 K | From isotopes | Lifetime at 300 K (ps) |
| --- | --- | --- | --- | --- | --- | --- |
| 4 | 1.25 | 0.0203 | 0.0706 | 0.1439 | 0.0000 | 2.25 |
| 5 | 1.32 | 0.0206 | 0.0721 | 0.1472 | 0.0000 | 2.21 |
| 6 | 1.47 | 0.0181 | 0.0655 | 0.1341 | 0.0001 | 2.43 |
| 7 | 1.60 | 0.0170 | 0.0590 | 0.1203 | 0.0002 | 2.69 |
| 8 | 1.72 | 0.0125 | 0.0429 | 0.0875 | 0.0003 | 3.68 |
| 9 | 1.80 | 0.0133 | 0.0464 | 0.0948 | 0.0003 | 3.41 |
| 10 | 1.80 | 0.0127 | 0.0448 | 0.0916 | 0.0005 | 3.51 |
| 11 | 1.85 | 0.0138 | 0.0488 | 0.0999 | 0.0003 | 3.24 |
| 12 | 1.94 | 0.0162 | 0.0572 | 0.1172 | 0.0005 | 2.76 |
| 13 | 2.00 | 0.0141 | 0.0496 | 0.1015 | 0.0005 | 3.18 |
| 14 | 2.04 | 0.0162 | 0.0583 | 0.1200 | 0.0008 | 2.70 |
| 15 | 2.07 | 0.0133 | 0.0473 | 0.0968 | 0.0006 | 3.32 |
| 16 | 2.14 | 0.0194 | 0.0713 | 0.1465 | 0.0007 | 2.21 |
| 17 | 2.17 | 0.0202 | 0.0705 | 0.1437 | 0.0009 | 2.23 |
| 18 | 2.26 | 0.0133 | 0.0476 | 0.0977 | 0.0005 | 3.31 |
| 19 | 2.28 | 0.0148 | 0.0527 | 0.1079 | 0.0011 | 2.96 |
| 20 | 2.30 | 0.0172 | 0.0607 | 0.1242 | 0.0007 | 2.59 |
| 21 | 2.33 | 0.0157 | 0.0540 | 0.1102 | 0.0014 | 2.87 |
| 22 | 2.40 | 0.0205 | 0.0745 | 0.1530 | 0.0005 | 2.12 |
| 23 | 2.43 | 0.0308 | 0.1085 | 0.2219 | 0.0006 | 1.46 |
| 24 | 2.48 | 0.0213 | 0.0772 | 0.1588 | 0.0008 | 2.04 |
| 25 | 2.50 | 0.0213 | 0.0750 | 0.1535 | 0.0010 | 2.09 |
| 26 | 2.56 | 0.0160 | 0.0582 | 0.1194 | 0.0014 | 2.67 |
| 27 | 2.58 | 0.0239 | 0.0844 | 0.1728 | 0.0014 | 1.85 |
| 28 | 2.63 | 0.0143 | 0.0508 | 0.1042 | 0.0012 | 3.06 |
| 29 | 2.65 | 0.0198 | 0.0703 | 0.1442 | 0.0017 | 2.21 |
| 30 | 2.69 | 0.0188 | 0.0665 | 0.1366 | 0.0015 | 2.34 |
| 31 | 2.72 | 0.0215 | 0.0747 | 0.1524 | 0.0009 | 2.11 |
| 32 | 2.77 | 0.0154 | 0.0543 | 0.1117 | 0.0020 | 2.82 |
| 33 | 2.81 | 0.0204 | 0.0719 | 0.1471 | 0.0011 | 2.18 |
| 34 | 2.83 | 0.0280 | 0.0961 | 0.1959 | 0.0015 | 1.63 |
| 35 | 2.86 | 0.0201 | 0.0690 | 0.1406 | 0.0017 | 2.25 |
| 36 | 2.88 | 0.0195 | 0.0678 | 0.1390 | 0.0016 | 2.29 |
| 37 | 2.94 | 0.0212 | 0.0743 | 0.1526 | 0.0013 | 2.11 |
| 38 | 2.96 | 0.0253 | 0.0849 | 0.1728 | 0.0018 | 1.83 |
| 39 | 3.06 | 0.0221 | 0.0747 | 0.1525 | 0.0019 | 2.08 |
| 40 | 3.11 | 0.0249 | 0.0833 | 0.1699 | 0.0020 | 1.87 |
| 41 | 3.16 | 0.0299 | 0.1020 | 0.2087 | 0.0009 | 1.55 |
| 42 | 3.22 | 0.0271 | 0.0923 | 0.1882 | 0.0019 | 1.69 |
| 43 | 3.23 | 0.0234 | 0.0773 | 0.1570 | 0.0015 | 2.02 |
| 44 | 3.31 | 0.0327 | 0.1076 | 0.2185 | 0.0021 | 1.45 |
| 45 | 3.40 | 0.0404 | 0.1317 | 0.2668 | 0.0015 | 1.19 |
| 46 | 3.43 | 0.0295 | 0.0961 | 0.1946 | 0.0014 | 1.63 |
| 47 | 3.60 | 0.0445 | 0.1411 | 0.2852 | 0.0026 | 1.11 |
| 48 | 3.63 | 0.0446 | 0.1479 | 0.3017 | 0.0006 | 1.07 |
| 49 | 3.85 | 0.0513 | 0.1700 | 0.3460 | 0.0002 | 0.935 |
| 50 | 3.94 | 0.0630 | 0.2008 | 0.4061 | 0.0006 | 0.790 |
| 51 | 3.95 | 0.0458 | 0.1482 | 0.3008 | 0.0006 | 1.07 |
| 52 | 4.08 | 0.0596 | 0.1960 | 0.3988 | 0.0006 | 0.809 |
| 53 | 4.12 | 0.0564 | 0.1854 | 0.3783 | 0.0003 | 0.857 |
| 54 | 4.25 | 0.0604 | 0.1950 | 0.3953 | 0.0010 | 0.812 |
| 55 | 4.27 | 0.0636 | 0.2094 | 0.4259 | 0.0010 | 0.756 |
| 56 | 4.30 | 0.0771 | 0.2447 | 0.4955 | 0.0004 | 0.649 |
| 57 | 4.35 | 0.0717 | 0.2321 | 0.4723 | 0.0006 | 0.684 |
| 58 | 4.48 | 0.0802 | 0.2505 | 0.5068 | 0.0007 | 0.634 |
| 59 | 4.67 | 0.0817 | 0.2601 | 0.5278 | 0.0002 | 0.611 |
| 60 | 4.71 | 0.0893 | 0.2658 | 0.5339 | 0.0002 | 0.598 |
| 61 | 4.77 | 0.0997 | 0.3210 | 0.6518 | 0.0006 | 0.495 |
| 62 | 4.97 | 0.0691 | 0.2124 | 0.4299 | 0.0002 | 0.749 |
| 63 | 5.14 | 0.1105 | 0.3529 | 0.7162 | 0.0003 | 0.451 |
| 64 | 5.49 | 0.0969 | 0.3249 | 0.6672 | 0.0003 | 0.489 |
| 65 | 5.63 | 0.0656 | 0.2369 | 0.4939 | 0.0004 | 0.671 |
| 66 | 5.86 | 0.1288 | 0.4009 | 0.8130 | 0.0002 | 0.397 |
| 67 | 6.04 | 0.1199 | 0.3664 | 0.7432 | 0.0004 | 0.434 |
| 68 | 6.22 | 0.1096 | 0.3420 | 0.6971 | 0.0002 | 0.465 |
| 69 | 6.34 | 0.0940 | 0.3090 | 0.6374 | 0.0000 | 0.515 |
| 70 | 6.38 | 0.1278 | 0.4168 | 0.8571 | 0.0008 | 0.381 |
| 71 | 6.70 | 0.1003 | 0.3497 | 0.7257 | 0.0007 | 0.454 |
| 72 | 6.89 | 0.1018 | 0.3357 | 0.6916 | 0.0012 | 0.472 |
| 73 | 7.02 | 0.1043 | 0.3264 | 0.6691 | 0.0004 | 0.487 |
| 74 | 7.05 | 0.1053 | 0.3421 | 0.7086 | 0.0000 | 0.465 |
| 75 | 7.30 | 0.1071 | 0.3256 | 0.6642 | 0.0004 | 0.488 |
| 76 | 7.41 | 0.0810 | 0.2835 | 0.5954 | 0.0003 | 0.561 |
| 77 | 7.60 | 0.0848 | 0.2825 | 0.5833 | 0.0011 | 0.561 |
| 78 | 7.93 | 0.0921 | 0.2997 | 0.6241 | 0.0002 | 0.531 |
| 79 | 7.97 | 0.1019 | 0.3712 | 0.7865 | 0.0010 | 0.428 |
| 80 | 8.01 | 0.0879 | 0.3050 | 0.6401 | 0.0013 | 0.520 |
| 81 | 8.29 | 0.1029 | 0.3275 | 0.6771 | 0.0009 | 0.485 |
| 82 | 8.32 | 0.0946 | 0.2839 | 0.5763 | 0.0011 | 0.558 |
| 83 | 8.54 | 0.0871 | 0.2699 | 0.5555 | 0.0055 | 0.578 |
| 84 | 9.68 | 0.1233 | 0.4031 | 0.8554 | 0.0028 | 0.392 |
| 85 | 9.89 | 0.1194 | 0.3647 | 0.7524 | 0.0010 | 0.435 |
| 86 | 9.97 | 0.1330 | 0.3891 | 0.7906 | 0.0017 | 0.407 |
| 87 | 10.03 | 0.0968 | 0.3178 | 0.6660 | 0.0026 | 0.497 |
| 88 | 10.22 | 0.1259 | 0.3865 | 0.7975 | 0.0009 | 0.411 |
| 89 | 10.41 | 0.1141 | 0.3563 | 0.7343 | 0.0019 | 0.444 |
| 90 | 11.53 | 0.1934 | 0.6106 | 1.2883 | 0.0029 | 0.259 |
| 91 | 11.81 | 0.1921 | 0.5566 | 1.1580 | 0.0026 | 0.285 |
| 92 | 12.03 | 0.1201 | 0.3752 | 0.7798 | 0.0041 | 0.420 |
| 93 | 12.05 | 0.2144 | 0.6262 | 1.3056 | 0.0030 | 0.253 |
| 94 | 12.08 | 0.1657 | 0.5159 | 1.0933 | 0.0044 | 0.306 |
| 95 | 12.27 | 0.1758 | 0.5285 | 1.1003 | 0.0067 | 0.297 |
| 96 | 12.70 | 0.1245 | 0.3442 | 0.6990 | 0.0100 | 0.449 |
| 97 | 12.90 | 0.1737 | 0.4308 | 0.8530 | 0.0077 | 0.363 |
| 98 | 13.17 | 0.2704 | 0.6430 | 1.2795 | 0.0074 | 0.245 |
| 99 | 13.21 | 0.1740 | 0.4792 | 0.9771 | 0.0065 | 0.328 |
| 100 | 13.63 | 0.2627 | 0.6227 | 1.2310 | 0.0009 | 0.255 |
| 101 | 13.76 | 0.2661 | 0.6542 | 1.3376 | 0.0063 | 0.241 |
| 102 | 14.05 | 0.1973 | 0.5199 | 1.0532 | 0.0058 | 0.303 |
| 103 | 14.33 | 0.2134 | 0.4907 | 0.9678 | 0.0024 | 0.323 |
| 104 | 14.43 | 0.1634 | 0.4021 | 0.8050 | 0.0063 | 0.390 |
| 105 | 14.69 | 0.2053 | 0.5014 | 0.9984 | 0.0168 | 0.307 |
| 106 | 14.84 | 0.1575 | 0.3913 | 0.7846 | 0.0003 | 0.406 |
| 107 | 15.34 | 0.1645 | 0.3812 | 0.7488 | 0.0167 | 0.400 |
| 108 | 15.60 | 0.1674 | 0.3926 | 0.7827 | 0.0154 | 0.390 |
| 109 | 15.83 | 0.1767 | 0.3961 | 0.7775 | 0.0003 | 0.402 |
| 110 | 16.07 | 0.1918 | 0.4089 | 0.7879 | 0.0420 | 0.353 |
| 111 | 16.28 | 0.1442 | 0.3497 | 0.7066 | 0.0347 | 0.414 |
| 112 | 16.62 | 0.2288 | 0.4779 | 0.9205 | 0.0064 | 0.329 |
| 113 | 16.69 | 0.1301 | 0.2995 | 0.5897 | 0.0116 | 0.512 |
| 114 | 17.06 | 0.1078 | 0.2616 | 0.5274 | 0.1032 | 0.436 |
| 115 | 17.27 | 0.1241 | 0.2903 | 0.5764 | 0.0200 | 0.513 |
| 116 | 17.45 | 0.1158 | 0.2749 | 0.5495 | 0.0747 | 0.455 |
| 117 | 17.67 | 0.1420 | 0.3130 | 0.6191 | 0.0058 | 0.499 |
| 118 | 18.09 | 0.1888 | 0.4138 | 0.8406 | 0.0011 | 0.384 |
| 119 | 18.42 | 0.1341 | 0.2827 | 0.5499 | 0.0117 | 0.541 |
| 120 | 19.46 | 0.2018 | 0.4144 | 0.8286 | 0.0467 | 0.345 |
| 121 | 21.13 | 0.1204 | 0.2209 | 0.4082 | 0.1042 | 0.489 |
| 122 | 21.75 | 0.1192 | 0.2042 | 0.3705 | 0.0049 | 0.761 |
| 123 | 22.12 | 0.1328 | 0.2492 | 0.4627 | 0.0279 | 0.574 |
| 124 | 22.92 | 0.0982 | 0.1724 | 0.3137 | 0.0321 | 0.778 |
| 125 | 23.17 | 0.1204 | 0.2056 | 0.3717 | 0.0982 | 0.524 |
| 126 | 23.24 | 0.1615 | 0.2570 | 0.4548 | 0.0020 | 0.615 |
| 127 | 23.59 | 0.2657 | 0.3899 | 0.6732 | 0.0000 | 0.408 |
| 128 | 23.78 | 0.2689 | 0.4158 | 0.7277 | 0.0066 | 0.377 |
| 129 | 23.95 | 0.3930 | 0.5588 | 0.9527 | 0.0000 | 0.285 |
| 130 | 24.59 | 0.0544 | 0.0843 | 0.1473 | 0.2313 | 0.504 |
| 131 | 24.78 | 0.0774 | 0.1196 | 0.2084 | 0.0643 | 0.865 |
| 132 | 24.91 | 0.0659 | 0.0997 | 0.1730 | 0.0808 | 0.881 |
| 133 | 25.07 | 0.1015 | 0.1582 | 0.2757 | 0.0309 | 0.842 |
| 134 | 25.16 | 0.1804 | 0.2817 | 0.4917 | 0.0175 | 0.532 |
| 135 | 25.27 | 0.1734 | 0.2585 | 0.4442 | 0.0823 | 0.467 |
| 136 | 26.81 | 0.1050 | 0.1829 | 0.3275 | 0.0109 | 0.821 |
| 137 | 27.06 | 0.1331 | 0.2177 | 0.3841 | 0.0721 | 0.549 |
| 138 | 27.48 | 0.2471 | 0.3266 | 0.5346 | 0.0000 | 0.487 |
| 139 | 27.70 | 0.1675 | 0.2240 | 0.3676 | 0.0012 | 0.707 |
| 140 | 27.91 | 0.1842 | 0.2477 | 0.4077 | 0.0158 | 0.604 |
| 141 | 28.18 | 0.1106 | 0.1674 | 0.2901 | 0.0112 | 0.891 |
| 142 | 30.04 | 0.2404 | 0.3442 | 0.5781 | 0.0000 | 0.462 |
| 143 | 31.13 | 0.1317 | 0.1901 | 0.3174 | 0.0000 | 0.837 |
| 144 | 34.22 | 0.1534 | 0.2073 | 0.3319 | 0.0000 | 0.768 |

Over the whole mesh at 300 K, with the branches numbered by frequency and the means weighted by heat capacity:

| Branch | Mean THz | Heat capacity (kJ/(m³ K)) | Mean speed (km/s) | Mean width (THz) | Particle conductivity (mW/(m K)) |
| --- | --- | --- | --- | --- | --- |
| 1 | 0.80 | 21.9 | 1.451 | 0.0299 | 149.6 |
| 2 | 0.96 | 21.9 | 1.593 | 0.0310 | 196.2 |
| 3 | 1.18 | 21.9 | 1.192 | 0.0437 | 75.6 |
| 4 | 1.31 | 22.1 | 0.691 | 0.0513 | 15.2 |
| 5 | 1.42 | 22.1 | 0.744 | 0.0531 | 17.3 |
| 6 | 1.51 | 22.0 | 0.542 | 0.0523 | 9.3 |
| 7 | 1.60 | 22.0 | 0.549 | 0.0572 | 7.4 |
| 8 | 1.67 | 22.0 | 0.498 | 0.0555 | 7.2 |
| 9 | 1.73 | 22.0 | 0.369 | 0.0564 | 3.5 |
| 10 | 1.79 | 22.0 | 0.376 | 0.0567 | 3.5 |
| 11 | 1.84 | 22.0 | 0.345 | 0.0569 | 3.0 |
| 12 | 1.90 | 22.0 | 0.264 | 0.0563 | 1.8 |
| 13 | 1.95 | 22.0 | 0.277 | 0.0564 | 2.3 |
| 14 | 2.01 | 22.0 | 0.289 | 0.0572 | 2.3 |
| 15 | 2.05 | 22.0 | 0.239 | 0.0539 | 1.6 |
| 16 | 2.10 | 22.0 | 0.245 | 0.0573 | 1.5 |
| 17 | 2.15 | 21.9 | 0.275 | 0.0578 | 1.9 |
| 18 | 2.19 | 21.9 | 0.261 | 0.0592 | 1.7 |
| 19 | 2.23 | 21.9 | 0.235 | 0.0597 | 1.4 |
| 20 | 2.27 | 21.9 | 0.274 | 0.0619 | 1.8 |
| 21 | 2.32 | 21.9 | 0.270 | 0.0625 | 1.7 |
| 22 | 2.36 | 21.9 | 0.239 | 0.0641 | 1.3 |
| 23 | 2.41 | 21.9 | 0.225 | 0.0664 | 1.3 |
| 24 | 2.45 | 21.9 | 0.249 | 0.0667 | 1.4 |
| 25 | 2.50 | 21.9 | 0.283 | 0.0681 | 1.7 |
| 26 | 2.53 | 21.9 | 0.259 | 0.0690 | 1.6 |
| 27 | 2.58 | 21.8 | 0.218 | 0.0683 | 1.0 |
| 28 | 2.62 | 21.8 | 0.226 | 0.0691 | 1.1 |
| 29 | 2.66 | 21.8 | 0.178 | 0.0708 | 0.7 |
| 30 | 2.70 | 21.8 | 0.227 | 0.0716 | 1.1 |
| 31 | 2.74 | 21.8 | 0.199 | 0.0732 | 0.8 |
| 32 | 2.78 | 21.8 | 0.202 | 0.0759 | 0.8 |
| 33 | 2.82 | 21.8 | 0.181 | 0.0756 | 0.6 |
| 34 | 2.86 | 21.8 | 0.192 | 0.0789 | 0.7 |
| 35 | 2.91 | 21.8 | 0.217 | 0.0822 | 1.0 |
| 36 | 2.94 | 21.8 | 0.211 | 0.0787 | 0.9 |
| 37 | 2.99 | 21.7 | 0.230 | 0.0797 | 1.0 |
| 38 | 3.03 | 21.7 | 0.213 | 0.0847 | 0.8 |
| 39 | 3.07 | 21.7 | 0.174 | 0.0877 | 0.5 |
| 40 | 3.12 | 21.7 | 0.221 | 0.0914 | 0.8 |
| 41 | 3.18 | 21.7 | 0.254 | 0.0988 | 1.0 |
| 42 | 3.24 | 21.7 | 0.288 | 0.1029 | 1.3 |
| 43 | 3.30 | 21.7 | 0.239 | 0.1062 | 0.8 |
| 44 | 3.35 | 21.6 | 0.314 | 0.1099 | 1.4 |
| 45 | 3.41 | 21.6 | 0.325 | 0.1181 | 1.4 |
| 46 | 3.48 | 21.6 | 0.365 | 0.1293 | 1.5 |
| 47 | 3.54 | 21.6 | 0.396 | 0.1335 | 1.7 |
| 48 | 3.62 | 21.6 | 0.344 | 0.1359 | 1.3 |
| 49 | 3.69 | 21.5 | 0.566 | 0.1478 | 4.0 |
| 50 | 3.81 | 21.5 | 0.652 | 0.1603 | 3.8 |
| 51 | 3.94 | 21.4 | 0.627 | 0.1696 | 3.7 |
| 52 | 4.06 | 21.4 | 0.476 | 0.1876 | 1.9 |
| 53 | 4.17 | 21.4 | 0.342 | 0.2095 | 0.9 |
| 54 | 4.26 | 21.3 | 0.350 | 0.2287 | 0.9 |
| 55 | 4.33 | 21.3 | 0.323 | 0.2263 | 0.7 |
| 56 | 4.40 | 21.3 | 0.351 | 0.2389 | 0.8 |
| 57 | 4.47 | 21.2 | 0.424 | 0.2384 | 1.0 |
| 58 | 4.55 | 21.2 | 0.438 | 0.2418 | 1.2 |
| 59 | 4.65 | 21.2 | 0.369 | 0.2421 | 0.8 |
| 60 | 4.78 | 21.1 | 0.491 | 0.2414 | 1.5 |
| 61 | 4.91 | 21.1 | 0.323 | 0.2659 | 0.6 |
| 62 | 5.03 | 21.0 | 0.396 | 0.2776 | 0.8 |
| 63 | 5.20 | 20.9 | 0.569 | 0.3121 | 1.5 |
| 64 | 5.42 | 20.8 | 0.540 | 0.3250 | 1.3 |
| 65 | 5.60 | 20.7 | 0.542 | 0.3189 | 1.3 |
| 66 | 5.77 | 20.6 | 0.531 | 0.3481 | 1.2 |
| 67 | 5.94 | 20.6 | 0.597 | 0.3477 | 1.4 |
| 68 | 6.10 | 20.5 | 0.552 | 0.3404 | 1.2 |
| 69 | 6.28 | 20.4 | 0.442 | 0.3344 | 0.8 |
| 70 | 6.41 | 20.3 | 0.295 | 0.3513 | 0.3 |
| 71 | 6.64 | 20.2 | 0.395 | 0.3433 | 0.6 |
| 72 | 6.84 | 20.1 | 0.385 | 0.3798 | 0.5 |
| 73 | 6.97 | 20.0 | 0.323 | 0.3742 | 0.4 |
| 74 | 7.16 | 19.9 | 0.454 | 0.3340 | 0.8 |
| 75 | 7.35 | 19.8 | 0.471 | 0.3076 | 0.9 |
| 76 | 7.49 | 19.7 | 0.393 | 0.2980 | 0.8 |
| 77 | 7.64 | 19.6 | 0.386 | 0.2943 | 0.6 |
| 78 | 7.88 | 19.4 | 0.288 | 0.3088 | 0.4 |
| 79 | 8.01 | 19.4 | 0.362 | 0.3410 | 0.5 |
| 80 | 8.09 | 19.3 | 0.277 | 0.3281 | 0.3 |
| 81 | 8.26 | 19.2 | 0.280 | 0.3083 | 0.3 |
| 82 | 8.35 | 19.1 | 0.244 | 0.3424 | 0.2 |
| 83 | 8.55 | 19.0 | 0.262 | 0.2861 | 0.3 |
| 84 | 9.65 | 18.2 | 0.221 | 0.3467 | 0.2 |
| 85 | 9.85 | 18.1 | 0.300 | 0.3780 | 0.3 |
| 86 | 9.98 | 18.0 | 0.258 | 0.3682 | 0.2 |
| 87 | 10.13 | 17.9 | 0.321 | 0.3621 | 0.3 |
| 88 | 10.27 | 17.8 | 0.282 | 0.3809 | 0.3 |
| 89 | 10.46 | 17.6 | 0.181 | 0.3758 | 0.1 |
| 90 | 11.54 | 16.8 | 0.440 | 0.6126 | 0.3 |
| 91 | 11.76 | 16.6 | 0.318 | 0.5660 | 0.2 |
| 92 | 11.91 | 16.5 | 0.395 | 0.5216 | 0.3 |
| 93 | 12.09 | 16.4 | 0.402 | 0.4851 | 0.3 |
| 94 | 12.21 | 16.3 | 0.402 | 0.5144 | 0.3 |
| 95 | 12.32 | 16.2 | 0.216 | 0.4847 | 0.1 |
| 96 | 12.72 | 15.9 | 0.233 | 0.3987 | 0.1 |
| 97 | 12.94 | 15.7 | 0.259 | 0.4829 | 0.1 |
| 98 | 13.15 | 15.5 | 0.265 | 0.5198 | 0.1 |
| 99 | 13.32 | 15.4 | 0.332 | 0.6462 | 0.2 |
| 100 | 13.54 | 15.2 | 0.365 | 0.5455 | 0.2 |
| 101 | 13.77 | 15.0 | 0.315 | 0.6250 | 0.2 |
| 102 | 14.03 | 14.8 | 0.447 | 0.5317 | 0.4 |
| 103 | 14.28 | 14.6 | 0.394 | 0.4569 | 0.4 |
| 104 | 14.45 | 14.5 | 0.335 | 0.4429 | 0.2 |
| 105 | 14.70 | 14.3 | 0.280 | 0.5046 | 0.2 |
| 106 | 14.96 | 14.0 | 0.366 | 0.4616 | 0.3 |
| 107 | 15.37 | 13.7 | 0.126 | 0.4625 | 0.0 |
| 108 | 15.65 | 13.5 | 0.346 | 0.4183 | 0.3 |
| 109 | 15.89 | 13.3 | 0.277 | 0.4107 | 0.2 |
| 110 | 16.09 | 13.1 | 0.313 | 0.4244 | 0.2 |
| 111 | 16.29 | 13.0 | 0.145 | 0.3912 | 0.0 |
| 112 | 16.66 | 12.7 | 0.145 | 0.4552 | 0.0 |
| 113 | 16.76 | 12.6 | 0.169 | 0.4158 | 0.1 |
| 114 | 17.06 | 12.3 | 0.107 | 0.3338 | 0.0 |
| 115 | 17.30 | 12.1 | 0.156 | 0.3661 | 0.1 |
| 116 | 17.46 | 12.0 | 0.192 | 0.3430 | 0.1 |
| 117 | 17.78 | 11.8 | 0.339 | 0.3084 | 0.3 |
| 118 | 18.12 | 11.5 | 0.080 | 0.5419 | 0.0 |
| 119 | 18.38 | 11.3 | 0.168 | 0.3241 | 0.1 |
| 120 | 19.48 | 10.4 | 0.091 | 0.6127 | 0.0 |
| 121 | 21.13 | 9.2 | 0.230 | 0.3299 | 0.1 |
| 122 | 21.86 | 8.7 | 0.411 | 0.3335 | 0.4 |
| 123 | 22.20 | 8.5 | 0.393 | 0.2719 | 0.3 |
| 124 | 22.86 | 8.1 | 0.303 | 0.2679 | 0.2 |
| 125 | 23.17 | 7.9 | 0.141 | 0.3017 | 0.0 |
| 126 | 23.31 | 7.8 | 0.254 | 0.2563 | 0.2 |
| 127 | 23.64 | 7.6 | 0.168 | 0.5312 | 0.0 |
| 128 | 23.82 | 7.4 | 0.304 | 0.5472 | 0.1 |
| 129 | 24.12 | 7.3 | 0.368 | 0.4388 | 0.2 |
| 130 | 24.61 | 7.0 | 0.095 | 0.3248 | 0.0 |
| 131 | 24.80 | 6.9 | 0.208 | 0.2065 | 0.1 |
| 132 | 24.96 | 6.8 | 0.242 | 0.2413 | 0.1 |
| 133 | 25.09 | 6.7 | 0.281 | 0.2964 | 0.1 |
| 134 | 25.25 | 6.6 | 0.286 | 0.3385 | 0.1 |
| 135 | 25.43 | 6.5 | 0.394 | 0.3674 | 0.2 |
| 136 | 26.85 | 5.7 | 0.151 | 0.3554 | 0.0 |
| 137 | 27.11 | 5.6 | 0.364 | 0.2717 | 0.2 |
| 138 | 27.54 | 5.4 | 0.279 | 0.5333 | 0.1 |
| 139 | 27.77 | 5.3 | 0.216 | 0.3589 | 0.1 |
| 140 | 28.01 | 5.2 | 0.411 | 0.3774 | 0.2 |
| 141 | 28.34 | 5.0 | 0.645 | 0.4010 | 0.4 |
| 142 | 30.09 | 4.2 | 0.180 | 0.4117 | 0.0 |
| 143 | 31.26 | 3.8 | 0.371 | 0.6196 | 0.1 |
| 144 | 34.36 | 2.8 | 0.441 | 0.2733 | 0.1 |

The heat capacity comes to 2.47 MJ/(m³ K), and the last column to 0.583 W/(m K). The mean mode moves at 0.36 km/s and has a width of 0.24 THz, against a mean spacing between branches of 34.57/144 = 0.24 THz. Weighted by the particle conductivity, the median speed is 2.03 km/s, the median lifetime 5.8 ps and the median mean free path 14 nm.

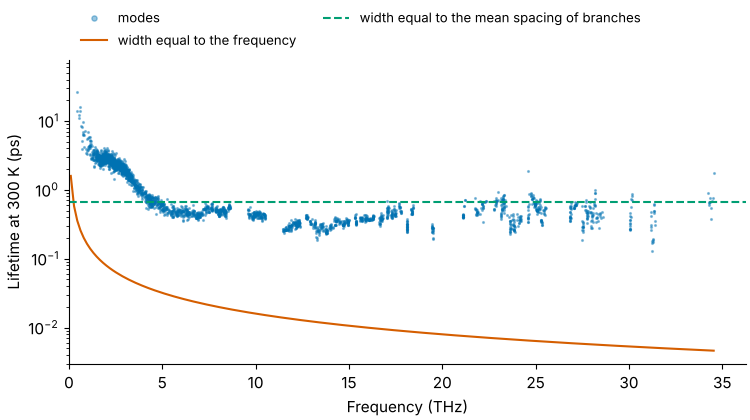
The lifetimes at 300 K of 2,500 modes of ordering F1-7, picked at random from the mesh's distinct wave vectors. Modes below the dashed line overlap their neighbours, as do some above it where branches crowd. Below the solid line a mode would hardly oscillate, and none of those drawn lies there.

#### The conductivity

Conductivities are in W/(m K). x, y and z are the Cartesian axes in which the conventional cell's unit vectors are a = (0.339, −0.941, 0.001), b = (−1.000, −0.001, 0.000), c = (0.026, 0.041, −0.999).

| T (K) | xx | yy | zz | yz | xz | xy | Mean as particles | Mean between branches | Mean in total | Width ÷ frequency, capped at 100%, mean by heat capacity |
| --- | --- | --- | --- | --- | --- | --- | --- | --- | --- | --- |
| 50 | 4.571 | 4.544 | 5.047 | −0.572 | 1.479 | 0.269 | 4.650 | 0.070 | 4.721 | 0.4% |
| 100 | 2.080 | 2.017 | 2.211 | −0.278 | 0.728 | 0.159 | 1.885 | 0.218 | 2.102 | 1.1% |
| 150 | 1.527 | 1.456 | 1.587 | −0.210 | 0.569 | 0.137 | 1.199 | 0.324 | 1.523 | 1.7% |
| 200 | 1.302 | 1.220 | 1.325 | −0.179 | 0.508 | 0.128 | 0.884 | 0.398 | 1.282 | 2.4% |
| 300 | 1.116 | 1.016 | 1.095 | −0.149 | 0.459 | 0.120 | 0.583 | 0.492 | 1.076 | 3.5% |
| 400 | 1.040 | 0.928 | 0.994 | −0.133 | 0.439 | 0.115 | 0.437 | 0.550 | 0.987 | 4.6% |
| 500 | 1.001 | 0.881 | 0.937 | −0.123 | 0.429 | 0.111 | 0.350 | 0.589 | 0.940 | 5.6% |
| 600 | 0.978 | 0.852 | 0.903 | −0.115 | 0.422 | 0.107 | 0.293 | 0.618 | 0.911 | 6.7% |
| 750 | 0.959 | 0.826 | 0.871 | −0.105 | 0.417 | 0.103 | 0.234 | 0.651 | 0.885 | 8.3% |
| 900 | 0.949 | 0.811 | 0.852 | −0.098 | 0.413 | 0.100 | 0.196 | 0.675 | 0.871 | 9.9% |

At 300 K the principal values are 0.566, 1.10 and 1.57, and the terms between branches give 46% of the mean. From 300 to 600 K the mean goes as T to the power −0.24, where particles with a classical heat capacity would give −1. The value at 50 K hangs on few modes, and is the least sure.

With the heat capacity C, the mean conductivity gives the diffusivity κ/C, which sets how fast a change of temperature spreads, and the effusivity √(κC), which sets how much heat a surface takes up.

| T (K) | κ (W/(m K)) | C (MJ/(m³ K)) | Diffusivity (mm²/s) | Effusivity (W √s/(m² K)) |
| --- | --- | --- | --- | --- |
| 100 | 2.10 | 1.42 | 1.48 | 1730 |
| 300 | 1.08 | 2.47 | 0.436 | 1630 |
| 600 | 0.911 | 2.93 | 0.310 | 1630 |

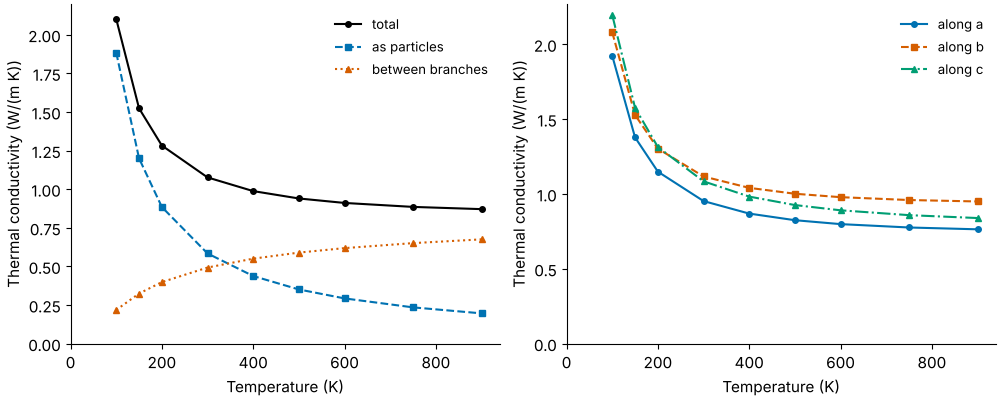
The lattice's thermal conductivity of ordering F1-7, from the first run (on a mesh, with Lorentzian lines), as the mean over directions with its two parts (left), and in total along the conventional cell's axes (right).

#### Which phonons carry it

| Frequency (THz) | Particle conductivity at 300 K (mW/(m K)) |
| --- | --- |
| 0.00 to 1.73 | 479.0 |
| 1.73 to 3.45 | 52.2 |
| 3.45 to 5.18 | 27.3 |
| 5.18 to 6.91 | 9.3 |
| 6.91 to 8.64 | 5.6 |
| 8.64 to 10.36 | 1.3 |
| 10.36 to 12.09 | 1.1 |
| 12.09 to 13.82 | 1.6 |
| 13.82 to 15.54 | 1.5 |
| 15.54 to 17.27 | 0.8 |
| 17.27 to 19.00 | 0.5 |
| 19.00 to 20.73 | 0.0 |
| 20.73 to 22.45 | 0.9 |
| 22.45 to 24.18 | 0.7 |
| 24.18 to 25.91 | 0.7 |
| 25.91 to 27.63 | 0.3 |
| 27.63 to 29.36 | 0.7 |
| 29.36 to 31.09 | 0.0 |
| 31.09 to 32.82 | 0.1 |
| 32.82 to 34.54 | 0.1 |

| Mean free path up to (nm) | Share of the particle conductivity |
| --- | --- |
| 0.12 | 0.5% |
| 0.24 | 2.3% |
| 0.48 | 6.5% |
| 0.96 | 12.6% |
| 1.9 | 19.5% |
| 3.9 | 26.3% |
| 7.7 | 36.6% |
| 15 | 49.8% |
| 31 | 76.8% |

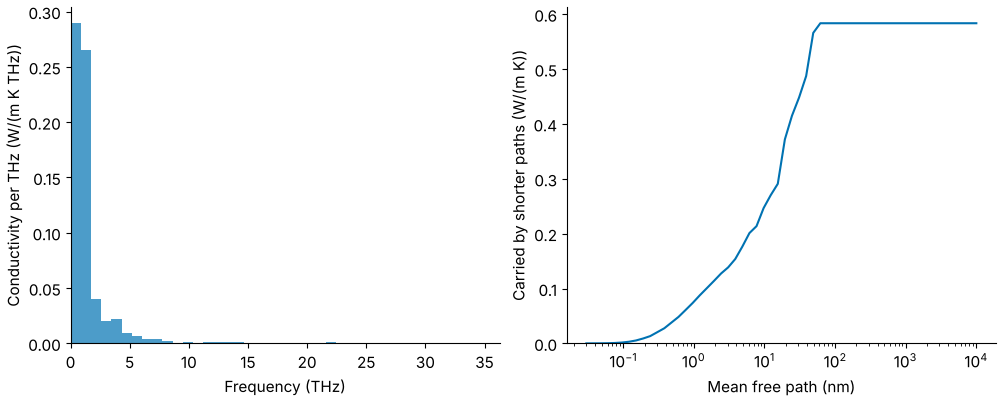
Which phonons of ordering F1-7 carry the particle part of the conductivity at 300 K, by frequency (left) and accumulated over mean free path (right). Half of it comes from under 0.9 THz, and half from paths shorter than 14 nm.

Walls a distance L apart add a rate of about v/L to each mode. This is the mean conductivity with them, taking the terms between branches as unchanged, beside that of an isotopically pure crystal.

| T (K) | Large crystal | L = 10 nm | L = 30 nm | L = 100 nm | L = 1,000 nm | No isotopes |
| --- | --- | --- | --- | --- | --- | --- |
| 100 | 2.10 | 0.737 | 1.07 | 1.49 | 1.99 | 2.11 |
| 300 | 1.08 | 0.785 | 0.898 | 0.996 | 1.07 | 1.08 |
| 600 | 0.911 | 0.804 | 0.855 | 0.889 | 0.908 | 0.912 |

#### Convergence

At 300 K, as means over directions in W/(m K):

| Run | Wave vectors | Range of the constants (Å) | As particles | Between branches | Total |
| --- | --- | --- | --- | --- | --- |
| Main | 100 | 5.17 | 0.583 | 0.492 | 1.076 |
| Coarser mesh | 36 | 5.17 | 0.519 | 0.493 | 1.012 |
| Coarser mesh and shorter range | 36 | 4.24 | 0.405 | 0.506 | 0.911 |

The runs' differences give an error bar on the mean at 300 K. Where the finer mesh gives more, what a mesh misses is taken to go as its spacing.

| Source | Arithmetic | Change (W/(m K)) |
| --- | --- | --- |
| Mesh, carried on to an endless one | (1.076 − 1.012)/(∛(100/36) − 1) | 0.158 |
| Range of the constants | 0.911 − 1.012 | −0.101 |

The root of the sum of their squares is 0.188 W/(m K).

A finite mesh misses the longest sound waves, and relaxation times treat collisions that keep the crystal momentum as if they resisted the flow. Both tend to make the value too low, and leaving out four-phonon scattering and defects makes it too high.

### Ordering F1-1

The structure (48 atoms in the primitive cell) is at rest in the potential, and its harmonic constants come from a supercell of 3360 atoms.

#### How anharmonic it is

Six supercells were drawn at each temperature from the harmonic phonons' own distribution of displacements, with zero-point motion and without modes under 0.3 THz. The measure is the rms of the force that the harmonic constants miss, over the rms of the whole force. The test's supercell is smaller than the phonons', and has harmonic constants of its own. Perturbation theory is taken here to be rough where that passes 0.4.

| T (K) | All atoms | O | P | V | Cu | As | Ta |
| --- | --- | --- | --- | --- | --- | --- | --- |
| 100 | 0.200 | 0.198 | 0.168 | 0.169 | 0.234 | 0.214 | 0.163 |
| 300 | 0.243 | 0.242 | 0.204 | 0.200 | 0.332 | 0.196 | 0.221 |
| 600 | 0.375 | 0.382 | 0.274 | 0.296 | 0.470 | 0.290 | 0.323 |

#### Third-order force constants

Each atom of the primitive cell was moved by ±0.03 Å along each axis, together with each atom within 5.38 Å of it, in a supercell of 144 atoms. That took 84,960 supercells. From the force F on a third atom, Φ = −[F(+,+) − F(+,−) − F(−,+) + F(−,−)]/(4h²), where h is the step. The constants were kept for the 57,414 ordered sets of three atoms, the first in the primitive cell, that all lie within that range of one another. They should not depend on the order of the three, and averaging over the orders changed them by 0.51%. They should also sum to zero over any one atom, since moving the whole crystal costs nothing. The cut-off breaks that rule slightly, and restoring it changed them by 0.46%.

#### Widths

A mode decays into two others, or merges with one, at a rate given by the golden rule, and its width is that rate over 2π. The sum runs over a mesh of 100 wave vectors, of which 51 are distinct, with tetrahedra for the conservation of energy. Natural isotopes add a width that doesn't depend on temperature. Widths here are full widths in THz, and a lifetime is τ = 1/(2π × width). These are the optical modes at Γ. The rule fails for a mode that is wider than its frequency, and overstates the isotopes' width in a flat branch. No separate long-range electric term is added to the phonons, so the splitting of longitudinal from transverse optical modes is missing at Γ and rough near it.

| Mode | THz | Width at 100 K | 300 K | 600 K | From isotopes | Lifetime at 300 K (ps) |
| --- | --- | --- | --- | --- | --- | --- |
| 4 | 1.23 | 0.0171 | 0.0591 | 0.1203 | 0.0000 | 2.69 |
| 5 | 1.42 | 0.0171 | 0.0620 | 0.1275 | 0.0000 | 2.56 |
| 6 | 1.44 | 0.0233 | 0.0823 | 0.1681 | 0.0001 | 1.93 |
| 7 | 1.59 | 0.0170 | 0.0584 | 0.1189 | 0.0002 | 2.72 |
| 8 | 1.76 | 0.0149 | 0.0522 | 0.1066 | 0.0004 | 3.03 |
| 9 | 1.81 | 0.0117 | 0.0419 | 0.0859 | 0.0005 | 3.75 |
| 10 | 1.81 | 0.0135 | 0.0479 | 0.0980 | 0.0005 | 3.29 |
| 11 | 1.86 | 0.0127 | 0.0453 | 0.0928 | 0.0004 | 3.49 |
| 12 | 1.99 | 0.0112 | 0.0410 | 0.0845 | 0.0007 | 3.82 |
| 13 | 2.04 | 0.0128 | 0.0452 | 0.0924 | 0.0008 | 3.46 |
| 14 | 2.06 | 0.0159 | 0.0574 | 0.1179 | 0.0005 | 2.75 |
| 15 | 2.13 | 0.0170 | 0.0603 | 0.1234 | 0.0006 | 2.61 |
| 16 | 2.15 | 0.0232 | 0.0834 | 0.1709 | 0.0007 | 1.89 |
| 17 | 2.20 | 0.0151 | 0.0536 | 0.1097 | 0.0006 | 2.94 |
| 18 | 2.22 | 0.0203 | 0.0714 | 0.1458 | 0.0009 | 2.20 |
| 19 | 2.27 | 0.0151 | 0.0526 | 0.1074 | 0.0008 | 2.98 |
| 20 | 2.29 | 0.0153 | 0.0554 | 0.1140 | 0.0008 | 2.83 |
| 21 | 2.34 | 0.0166 | 0.0594 | 0.1216 | 0.0009 | 2.64 |
| 22 | 2.38 | 0.0235 | 0.0850 | 0.1742 | 0.0013 | 1.85 |
| 23 | 2.45 | 0.0205 | 0.0735 | 0.1512 | 0.0013 | 2.13 |
| 24 | 2.48 | 0.0191 | 0.0679 | 0.1392 | 0.0008 | 2.32 |
| 25 | 2.52 | 0.0216 | 0.0794 | 0.1634 | 0.0011 | 1.98 |
| 26 | 2.54 | 0.0186 | 0.0657 | 0.1345 | 0.0009 | 2.39 |
| 27 | 2.58 | 0.0200 | 0.0721 | 0.1481 | 0.0014 | 2.17 |
| 28 | 2.60 | 0.0140 | 0.0491 | 0.1007 | 0.0012 | 3.16 |
| 29 | 2.67 | 0.0202 | 0.0724 | 0.1485 | 0.0016 | 2.15 |
| 30 | 2.70 | 0.0157 | 0.0559 | 0.1147 | 0.0010 | 2.80 |
| 31 | 2.71 | 0.0219 | 0.0759 | 0.1549 | 0.0013 | 2.06 |
| 32 | 2.73 | 0.0206 | 0.0722 | 0.1476 | 0.0010 | 2.17 |
| 33 | 2.81 | 0.0163 | 0.0578 | 0.1192 | 0.0011 | 2.70 |
| 34 | 2.83 | 0.0341 | 0.1132 | 0.2298 | 0.0015 | 1.39 |
| 35 | 2.85 | 0.0228 | 0.0774 | 0.1577 | 0.0023 | 2.00 |
| 36 | 2.88 | 0.0204 | 0.0703 | 0.1434 | 0.0010 | 2.23 |
| 37 | 2.95 | 0.0228 | 0.0775 | 0.1579 | 0.0026 | 1.99 |
| 38 | 3.02 | 0.0242 | 0.0796 | 0.1614 | 0.0016 | 1.96 |
| 39 | 3.10 | 0.0207 | 0.0703 | 0.1434 | 0.0018 | 2.21 |
| 40 | 3.17 | 0.0274 | 0.0916 | 0.1863 | 0.0013 | 1.71 |
| 41 | 3.20 | 0.0269 | 0.0935 | 0.1915 | 0.0009 | 1.69 |
| 42 | 3.21 | 0.0231 | 0.0769 | 0.1564 | 0.0010 | 2.04 |
| 43 | 3.23 | 0.0250 | 0.0857 | 0.1754 | 0.0019 | 1.82 |
| 44 | 3.28 | 0.0330 | 0.1087 | 0.2213 | 0.0016 | 1.44 |
| 45 | 3.39 | 0.0251 | 0.0837 | 0.1704 | 0.0006 | 1.89 |
| 46 | 3.45 | 0.0339 | 0.1126 | 0.2292 | 0.0011 | 1.40 |
| 47 | 3.51 | 0.0385 | 0.1254 | 0.2542 | 0.0010 | 1.26 |
| 48 | 3.66 | 0.0487 | 0.1589 | 0.3224 | 0.0004 | 0.999 |
| 49 | 3.88 | 0.0539 | 0.1786 | 0.3641 | 0.0001 | 0.890 |
| 50 | 3.92 | 0.0466 | 0.1558 | 0.3190 | 0.0004 | 1.02 |
| 51 | 4.01 | 0.0611 | 0.2034 | 0.4141 | 0.0000 | 0.782 |
| 52 | 4.11 | 0.0483 | 0.1556 | 0.3162 | 0.0006 | 1.02 |
| 53 | 4.17 | 0.0680 | 0.2204 | 0.4473 | 0.0018 | 0.716 |
| 54 | 4.24 | 0.0741 | 0.2402 | 0.4874 | 0.0005 | 0.661 |
| 55 | 4.27 | 0.0627 | 0.2098 | 0.4273 | 0.0011 | 0.755 |
| 56 | 4.31 | 0.0612 | 0.2059 | 0.4215 | 0.0008 | 0.770 |
| 57 | 4.36 | 0.0758 | 0.2464 | 0.5016 | 0.0004 | 0.645 |
| 58 | 4.47 | 0.0975 | 0.3004 | 0.6061 | 0.0008 | 0.528 |
| 59 | 4.60 | 0.0720 | 0.2253 | 0.4571 | 0.0002 | 0.706 |
| 60 | 4.80 | 0.0761 | 0.2456 | 0.4996 | 0.0007 | 0.646 |
| 61 | 4.92 | 0.0717 | 0.2179 | 0.4399 | 0.0002 | 0.730 |
| 62 | 4.96 | 0.1148 | 0.3663 | 0.7431 | 0.0007 | 0.434 |
| 63 | 5.18 | 0.1081 | 0.3565 | 0.7291 | 0.0001 | 0.446 |
| 64 | 5.52 | 0.0945 | 0.3067 | 0.6268 | 0.0002 | 0.519 |
| 65 | 5.68 | 0.0763 | 0.2662 | 0.5514 | 0.0006 | 0.596 |
| 66 | 5.89 | 0.0967 | 0.3096 | 0.6312 | 0.0002 | 0.514 |
| 67 | 6.05 | 0.1079 | 0.3256 | 0.6599 | 0.0006 | 0.488 |
| 68 | 6.30 | 0.0942 | 0.3038 | 0.6236 | 0.0003 | 0.523 |
| 69 | 6.33 | 0.1310 | 0.4252 | 0.8743 | 0.0011 | 0.373 |
| 70 | 6.42 | 0.1009 | 0.3287 | 0.6764 | 0.0012 | 0.482 |
| 71 | 6.73 | 0.0810 | 0.2846 | 0.5924 | 0.0020 | 0.555 |
| 72 | 6.89 | 0.1130 | 0.3774 | 0.7829 | 0.0024 | 0.419 |
| 73 | 6.95 | 0.1010 | 0.3064 | 0.6218 | 0.0011 | 0.518 |
| 74 | 7.14 | 0.0875 | 0.2832 | 0.5833 | 0.0006 | 0.561 |
| 75 | 7.34 | 0.1288 | 0.3901 | 0.7948 | 0.0007 | 0.407 |
| 76 | 7.59 | 0.0966 | 0.3186 | 0.6600 | 0.0006 | 0.499 |
| 77 | 7.66 | 0.1069 | 0.3379 | 0.6953 | 0.0002 | 0.471 |
| 78 | 7.82 | 0.0684 | 0.2337 | 0.4896 | 0.0006 | 0.679 |
| 79 | 7.99 | 0.1390 | 0.4345 | 0.8897 | 0.0013 | 0.365 |
| 80 | 8.11 | 0.0938 | 0.3552 | 0.7646 | 0.0001 | 0.448 |
| 81 | 8.32 | 0.0966 | 0.3065 | 0.6409 | 0.0028 | 0.515 |
| 82 | 8.40 | 0.0908 | 0.3005 | 0.6238 | 0.0023 | 0.526 |
| 83 | 8.58 | 0.1055 | 0.3173 | 0.6498 | 0.0033 | 0.497 |
| 84 | 9.78 | 0.1347 | 0.4009 | 0.8225 | 0.0003 | 0.397 |
| 85 | 9.82 | 0.1160 | 0.3588 | 0.7415 | 0.0060 | 0.436 |
| 86 | 9.96 | 0.0948 | 0.2862 | 0.5858 | 0.0011 | 0.554 |
| 87 | 10.11 | 0.1178 | 0.3551 | 0.7307 | 0.0014 | 0.446 |
| 88 | 10.19 | 0.1626 | 0.4813 | 0.9857 | 0.0026 | 0.329 |
| 89 | 10.56 | 0.1217 | 0.3910 | 0.8113 | 0.0059 | 0.401 |
| 90 | 11.53 | 0.2135 | 0.6348 | 1.3290 | 0.0038 | 0.249 |
| 91 | 11.76 | 0.1876 | 0.5910 | 1.2430 | 0.0000 | 0.269 |
| 92 | 11.78 | 0.1608 | 0.5103 | 1.0684 | 0.0014 | 0.311 |
| 93 | 11.89 | 0.1877 | 0.5620 | 1.1859 | 0.0001 | 0.283 |
| 94 | 12.15 | 0.1783 | 0.5036 | 1.0234 | 0.0121 | 0.309 |
| 95 | 12.40 | 0.1825 | 0.4859 | 0.9770 | 0.0040 | 0.325 |
| 96 | 12.76 | 0.1271 | 0.3385 | 0.6920 | 0.0072 | 0.460 |
| 97 | 12.92 | 0.1696 | 0.4369 | 0.8849 | 0.0070 | 0.359 |
| 98 | 13.12 | 0.2394 | 0.5858 | 1.1634 | 0.0000 | 0.272 |
| 99 | 13.31 | 0.2454 | 0.5953 | 1.1898 | 0.0045 | 0.265 |
| 100 | 13.53 | 0.2505 | 0.6040 | 1.2022 | 0.0044 | 0.262 |
| 101 | 13.70 | 0.2766 | 0.6831 | 1.3788 | 0.0048 | 0.231 |
| 102 | 13.95 | 0.2171 | 0.5651 | 1.1254 | 0.0192 | 0.272 |
| 103 | 14.29 | 0.1766 | 0.4309 | 0.8575 | 0.0008 | 0.369 |
| 104 | 14.30 | 0.1702 | 0.4384 | 0.9132 | 0.0010 | 0.362 |
| 105 | 14.63 | 0.1903 | 0.4718 | 0.9467 | 0.0158 | 0.326 |
| 106 | 14.86 | 0.1609 | 0.3945 | 0.7905 | 0.0000 | 0.403 |
| 107 | 15.45 | 0.1755 | 0.3950 | 0.7734 | 0.0494 | 0.358 |
| 108 | 15.63 | 0.1869 | 0.4105 | 0.7969 | 0.0240 | 0.366 |
| 109 | 15.99 | 0.1841 | 0.4072 | 0.7968 | 0.0002 | 0.391 |
| 110 | 16.16 | 0.1791 | 0.4067 | 0.7942 | 0.0062 | 0.385 |
| 111 | 16.28 | 0.1738 | 0.3869 | 0.7559 | 0.0000 | 0.411 |
| 112 | 16.53 | 0.2250 | 0.4798 | 0.9336 | 0.0905 | 0.279 |
| 113 | 16.79 | 0.1576 | 0.3474 | 0.6798 | 0.0000 | 0.458 |
| 114 | 17.09 | 0.0996 | 0.2394 | 0.4798 | 0.1490 | 0.410 |
| 115 | 17.32 | 0.1212 | 0.2638 | 0.5132 | 0.0558 | 0.498 |
| 116 | 17.44 | 0.0983 | 0.2471 | 0.5047 | 0.0179 | 0.601 |
| 117 | 17.50 | 0.1566 | 0.3262 | 0.6293 | 0.0013 | 0.486 |
| 118 | 17.91 | 0.1837 | 0.4183 | 0.8550 | 0.0000 | 0.381 |
| 119 | 18.51 | 0.1241 | 0.2763 | 0.5516 | 0.0043 | 0.567 |
| 120 | 19.32 | 0.1492 | 0.3017 | 0.5835 | 0.0651 | 0.434 |
| 121 | 21.03 | 0.0902 | 0.1748 | 0.3273 | 0.0202 | 0.816 |
| 122 | 22.12 | 0.0721 | 0.1610 | 0.3111 | 0.0140 | 0.910 |
| 123 | 22.35 | 0.1729 | 0.2797 | 0.4979 | 0.0468 | 0.488 |
| 124 | 22.94 | 0.1308 | 0.2123 | 0.3785 | 0.0000 | 0.750 |
| 125 | 23.24 | 0.2573 | 0.3841 | 0.6678 | 0.1491 | 0.298 |
| 126 | 23.63 | 0.2739 | 0.4191 | 0.7326 | 0.0054 | 0.375 |
| 127 | 23.67 | 0.3670 | 0.5275 | 0.9028 | 0.0345 | 0.283 |
| 128 | 23.91 | 0.1555 | 0.2499 | 0.4417 | 0.0229 | 0.584 |
| 129 | 24.23 | 0.0891 | 0.1353 | 0.2356 | 0.0953 | 0.690 |
| 130 | 24.34 | 0.1006 | 0.1523 | 0.2643 | 0.0002 | 1.04 |
| 131 | 24.63 | 0.1573 | 0.2339 | 0.4027 | 0.0000 | 0.680 |
| 132 | 24.72 | 0.1172 | 0.1786 | 0.3097 | 0.0463 | 0.708 |
| 133 | 24.74 | 0.1032 | 0.1563 | 0.2708 | 0.0806 | 0.672 |
| 134 | 25.14 | 0.1981 | 0.3002 | 0.5187 | 0.1128 | 0.385 |
| 135 | 25.27 | 0.2952 | 0.4418 | 0.7589 | 0.0016 | 0.359 |
| 136 | 26.35 | 0.2940 | 0.3965 | 0.6578 | 0.0002 | 0.401 |
| 137 | 26.90 | 0.1192 | 0.1874 | 0.3248 | 0.0263 | 0.745 |
| 138 | 27.66 | 0.1961 | 0.2623 | 0.4310 | 0.1350 | 0.401 |
| 139 | 27.70 | 0.3484 | 0.4483 | 0.7254 | 0.0146 | 0.344 |
| 140 | 27.93 | 0.2002 | 0.2644 | 0.4322 | 0.0027 | 0.596 |
| 141 | 28.17 | 0.2636 | 0.3595 | 0.5969 | 0.0124 | 0.428 |
| 142 | 30.00 | 0.1730 | 0.2643 | 0.4556 | 0.0000 | 0.602 |
| 143 | 31.16 | 0.3118 | 0.4138 | 0.6682 | 0.0000 | 0.385 |
| 144 | 34.32 | 0.1115 | 0.1576 | 0.2567 | 0.0000 | 1.01 |

Over the whole mesh at 300 K, with the branches numbered by frequency and the means weighted by heat capacity:

| Branch | Mean THz | Heat capacity (kJ/(m³ K)) | Mean speed (km/s) | Mean width (THz) | Particle conductivity (mW/(m K)) |
| --- | --- | --- | --- | --- | --- |
| 1 | 0.81 | 21.9 | 1.482 | 0.0287 | 163.4 |
| 2 | 0.97 | 21.9 | 1.626 | 0.0301 | 197.5 |
| 3 | 1.19 | 21.9 | 1.157 | 0.0428 | 71.3 |
| 4 | 1.31 | 22.1 | 0.676 | 0.0504 | 14.0 |
| 5 | 1.42 | 22.1 | 0.756 | 0.0528 | 17.1 |
| 6 | 1.52 | 22.1 | 0.599 | 0.0555 | 10.5 |
| 7 | 1.61 | 22.0 | 0.533 | 0.0586 | 7.1 |
| 8 | 1.68 | 22.0 | 0.495 | 0.0567 | 6.8 |
| 9 | 1.75 | 22.0 | 0.360 | 0.0549 | 3.4 |
| 10 | 1.81 | 22.0 | 0.327 | 0.0532 | 3.0 |
| 11 | 1.85 | 22.0 | 0.321 | 0.0539 | 2.7 |
| 12 | 1.91 | 22.0 | 0.349 | 0.0543 | 3.3 |
| 13 | 1.96 | 22.0 | 0.322 | 0.0555 | 2.7 |
| 14 | 2.01 | 22.0 | 0.316 | 0.0548 | 3.1 |
| 15 | 2.06 | 22.0 | 0.286 | 0.0536 | 2.3 |
| 16 | 2.11 | 22.0 | 0.310 | 0.0589 | 2.4 |
| 17 | 2.15 | 22.0 | 0.266 | 0.0594 | 2.1 |
| 18 | 2.19 | 21.9 | 0.250 | 0.0618 | 1.6 |
| 19 | 2.24 | 21.9 | 0.268 | 0.0590 | 1.8 |
| 20 | 2.28 | 21.9 | 0.242 | 0.0649 | 1.4 |
| 21 | 2.32 | 21.9 | 0.251 | 0.0626 | 1.4 |
| 22 | 2.37 | 21.9 | 0.227 | 0.0630 | 1.2 |
| 23 | 2.41 | 21.9 | 0.221 | 0.0660 | 1.1 |
| 24 | 2.45 | 21.9 | 0.214 | 0.0639 | 1.1 |
| 25 | 2.48 | 21.9 | 0.241 | 0.0689 | 1.3 |
| 26 | 2.52 | 21.9 | 0.245 | 0.0689 | 1.5 |
| 27 | 2.57 | 21.9 | 0.227 | 0.0706 | 1.0 |
| 28 | 2.61 | 21.8 | 0.231 | 0.0686 | 1.1 |
| 29 | 2.66 | 21.8 | 0.235 | 0.0700 | 1.1 |
| 30 | 2.70 | 21.8 | 0.229 | 0.0737 | 1.1 |
| 31 | 2.75 | 21.8 | 0.217 | 0.0734 | 1.0 |
| 32 | 2.79 | 21.8 | 0.247 | 0.0794 | 1.2 |
| 33 | 2.84 | 21.8 | 0.223 | 0.0808 | 0.9 |
| 34 | 2.88 | 21.8 | 0.199 | 0.0777 | 0.7 |
| 35 | 2.92 | 21.8 | 0.201 | 0.0830 | 0.7 |
| 36 | 2.96 | 21.8 | 0.189 | 0.0827 | 0.6 |
| 37 | 3.00 | 21.7 | 0.208 | 0.0841 | 0.8 |
| 38 | 3.04 | 21.7 | 0.229 | 0.0834 | 1.0 |
| 39 | 3.09 | 21.7 | 0.233 | 0.0894 | 0.8 |
| 40 | 3.14 | 21.7 | 0.200 | 0.0913 | 0.6 |
| 41 | 3.19 | 21.7 | 0.243 | 0.0930 | 1.0 |
| 42 | 3.24 | 21.7 | 0.245 | 0.0982 | 0.9 |
| 43 | 3.29 | 21.7 | 0.269 | 0.1004 | 1.2 |
| 44 | 3.34 | 21.6 | 0.280 | 0.1068 | 1.1 |
| 45 | 3.42 | 21.6 | 0.337 | 0.1108 | 1.5 |
| 46 | 3.48 | 21.6 | 0.341 | 0.1192 | 1.5 |
| 47 | 3.54 | 21.6 | 0.387 | 0.1314 | 1.7 |
| 48 | 3.61 | 21.6 | 0.368 | 0.1297 | 1.6 |
| 49 | 3.69 | 21.5 | 0.560 | 0.1408 | 4.4 |
| 50 | 3.81 | 21.5 | 0.587 | 0.1603 | 3.1 |
| 51 | 3.94 | 21.4 | 0.741 | 0.1697 | 4.8 |
| 52 | 4.08 | 21.4 | 0.444 | 0.1796 | 1.9 |
| 53 | 4.17 | 21.4 | 0.309 | 0.2059 | 0.7 |
| 54 | 4.26 | 21.3 | 0.385 | 0.2228 | 1.0 |
| 55 | 4.33 | 21.3 | 0.407 | 0.2328 | 1.0 |
| 56 | 4.41 | 21.3 | 0.391 | 0.2447 | 0.9 |
| 57 | 4.49 | 21.2 | 0.382 | 0.2555 | 0.9 |
| 58 | 4.57 | 21.2 | 0.383 | 0.2680 | 0.9 |
| 59 | 4.67 | 21.2 | 0.439 | 0.2610 | 1.1 |
| 60 | 4.80 | 21.1 | 0.565 | 0.2405 | 2.1 |
| 61 | 4.97 | 21.0 | 0.364 | 0.2637 | 0.7 |
| 62 | 5.09 | 21.0 | 0.384 | 0.2839 | 0.7 |
| 63 | 5.26 | 20.9 | 0.559 | 0.3019 | 1.5 |
| 64 | 5.45 | 20.8 | 0.626 | 0.3098 | 1.6 |
| 65 | 5.64 | 20.7 | 0.597 | 0.3199 | 1.5 |
| 66 | 5.82 | 20.6 | 0.377 | 0.3035 | 0.7 |
| 67 | 5.99 | 20.5 | 0.691 | 0.3475 | 1.8 |
| 68 | 6.14 | 20.5 | 0.549 | 0.3282 | 1.2 |
| 69 | 6.34 | 20.4 | 0.449 | 0.3386 | 0.8 |
| 70 | 6.46 | 20.3 | 0.339 | 0.3306 | 0.5 |
| 71 | 6.74 | 20.1 | 0.401 | 0.3392 | 0.6 |
| 72 | 6.85 | 20.1 | 0.390 | 0.3475 | 0.6 |
| 73 | 6.98 | 20.0 | 0.409 | 0.3566 | 0.6 |
| 74 | 7.17 | 19.9 | 0.556 | 0.3201 | 1.2 |
| 75 | 7.33 | 19.8 | 0.520 | 0.3280 | 1.1 |
| 76 | 7.52 | 19.7 | 0.345 | 0.3388 | 0.5 |
| 77 | 7.73 | 19.5 | 0.420 | 0.3149 | 0.7 |
| 78 | 7.87 | 19.5 | 0.394 | 0.3299 | 0.7 |
| 79 | 7.98 | 19.4 | 0.357 | 0.3307 | 0.5 |
| 80 | 8.18 | 19.3 | 0.314 | 0.3326 | 0.4 |
| 81 | 8.30 | 19.2 | 0.279 | 0.3096 | 0.3 |
| 82 | 8.42 | 19.1 | 0.224 | 0.3188 | 0.2 |
| 83 | 8.58 | 19.0 | 0.220 | 0.3520 | 0.2 |
| 84 | 9.70 | 18.2 | 0.244 | 0.3498 | 0.2 |
| 85 | 9.84 | 18.1 | 0.227 | 0.3731 | 0.2 |
| 86 | 10.01 | 18.0 | 0.276 | 0.3943 | 0.2 |
| 87 | 10.15 | 17.9 | 0.300 | 0.3717 | 0.3 |
| 88 | 10.28 | 17.8 | 0.265 | 0.4008 | 0.2 |
| 89 | 10.57 | 17.6 | 0.214 | 0.3837 | 0.1 |
| 90 | 11.50 | 16.8 | 0.415 | 0.5823 | 0.3 |
| 91 | 11.69 | 16.7 | 0.245 | 0.6061 | 0.1 |
| 92 | 11.83 | 16.6 | 0.243 | 0.6131 | 0.1 |
| 93 | 12.01 | 16.4 | 0.416 | 0.5209 | 0.4 |
| 94 | 12.15 | 16.3 | 0.249 | 0.4848 | 0.1 |
| 95 | 12.43 | 16.1 | 0.461 | 0.4549 | 0.5 |
| 96 | 12.73 | 15.9 | 0.161 | 0.3879 | 0.1 |
| 97 | 12.96 | 15.7 | 0.196 | 0.4133 | 0.1 |
| 98 | 13.23 | 15.5 | 0.283 | 0.5820 | 0.1 |
| 99 | 13.37 | 15.4 | 0.237 | 0.5874 | 0.1 |
| 100 | 13.50 | 15.2 | 0.385 | 0.5821 | 0.2 |
| 101 | 13.65 | 15.1 | 0.388 | 0.6034 | 0.2 |
| 102 | 13.96 | 14.9 | 0.304 | 0.5186 | 0.2 |
| 103 | 14.20 | 14.7 | 0.467 | 0.4508 | 0.5 |
| 104 | 14.36 | 14.5 | 0.302 | 0.4582 | 0.2 |
| 105 | 14.61 | 14.3 | 0.264 | 0.5207 | 0.1 |
| 106 | 14.96 | 14.0 | 0.271 | 0.5078 | 0.1 |
| 107 | 15.44 | 13.7 | 0.171 | 0.4575 | 0.1 |
| 108 | 15.67 | 13.5 | 0.303 | 0.4115 | 0.2 |
| 109 | 16.04 | 13.2 | 0.212 | 0.4282 | 0.1 |
| 110 | 16.18 | 13.0 | 0.205 | 0.4312 | 0.1 |
| 111 | 16.34 | 12.9 | 0.248 | 0.4240 | 0.1 |
| 112 | 16.52 | 12.8 | 0.125 | 0.5114 | 0.0 |
| 113 | 16.87 | 12.5 | 0.202 | 0.4321 | 0.1 |
| 114 | 17.09 | 12.3 | 0.089 | 0.3557 | 0.0 |
| 115 | 17.32 | 12.1 | 0.168 | 0.2882 | 0.1 |
| 116 | 17.42 | 12.1 | 0.214 | 0.2938 | 0.1 |
| 117 | 17.63 | 11.9 | 0.405 | 0.3139 | 0.4 |
| 118 | 17.95 | 11.6 | 0.101 | 0.4764 | 0.0 |
| 119 | 18.47 | 11.2 | 0.139 | 0.3379 | 0.0 |
| 120 | 19.34 | 10.6 | 0.092 | 0.3861 | 0.0 |
| 121 | 21.16 | 9.2 | 0.500 | 0.2272 | 0.8 |
| 122 | 22.18 | 8.5 | 0.225 | 0.2744 | 0.1 |
| 123 | 22.32 | 8.4 | 0.139 | 0.3976 | 0.0 |
| 124 | 23.03 | 8.0 | 0.313 | 0.2516 | 0.2 |
| 125 | 23.28 | 7.8 | 0.266 | 0.5037 | 0.1 |
| 126 | 23.53 | 7.6 | 0.278 | 0.6024 | 0.1 |
| 127 | 23.69 | 7.5 | 0.278 | 0.5595 | 0.1 |
| 128 | 23.98 | 7.4 | 0.371 | 0.2302 | 0.3 |
| 129 | 24.25 | 7.2 | 0.203 | 0.1812 | 0.1 |
| 130 | 24.44 | 7.1 | 0.356 | 0.1506 | 0.4 |
| 131 | 24.66 | 6.9 | 0.129 | 0.2641 | 0.0 |
| 132 | 24.75 | 6.9 | 0.156 | 0.2756 | 0.0 |
| 133 | 24.91 | 6.8 | 0.466 | 0.2537 | 0.5 |
| 134 | 25.13 | 6.7 | 0.205 | 0.3076 | 0.1 |
| 135 | 25.46 | 6.5 | 0.399 | 0.3641 | 0.2 |
| 136 | 26.46 | 5.9 | 0.305 | 0.4401 | 0.1 |
| 137 | 26.98 | 5.7 | 0.248 | 0.3194 | 0.1 |
| 138 | 27.65 | 5.3 | 0.170 | 0.4250 | 0.0 |
| 139 | 27.78 | 5.3 | 0.188 | 0.3550 | 0.0 |
| 140 | 28.03 | 5.1 | 0.326 | 0.3698 | 0.1 |
| 141 | 28.33 | 5.0 | 0.639 | 0.3948 | 0.4 |
| 142 | 30.06 | 4.3 | 0.193 | 0.3714 | 0.0 |
| 143 | 31.29 | 3.8 | 0.376 | 0.4124 | 0.1 |
| 144 | 34.45 | 2.7 | 0.415 | 0.2398 | 0.1 |

The heat capacity comes to 2.47 MJ/(m³ K), and the last column to 0.600 W/(m K). The mean mode moves at 0.36 km/s and has a width of 0.24 THz, against a mean spacing between branches of 34.64/144 = 0.24 THz. Weighted by the particle conductivity, the median speed is 1.94 km/s, the median lifetime 5.7 ps and the median mean free path 13 nm.

#### The conductivity

Conductivities are in W/(m K). x, y and z are the Cartesian axes in which the conventional cell's unit vectors are a = (1.000, −0.001, 0.031), b = (−0.334, 0.943, −0.013), c = (−0.064, −0.037, 0.997).

| T (K) | xx | yy | zz | yz | xz | xy | Mean as particles | Mean between branches | Mean in total | Width ÷ frequency, capped at 100%, mean by heat capacity |
| --- | --- | --- | --- | --- | --- | --- | --- | --- | --- | --- |
| 50 | 4.737 | 4.916 | 4.861 | 1.161 | −1.010 | 0.437 | 4.765 | 0.072 | 4.838 | 0.4% |
| 100 | 2.060 | 2.263 | 2.142 | 0.595 | −0.493 | 0.179 | 1.935 | 0.220 | 2.155 | 1.1% |
| 150 | 1.463 | 1.673 | 1.537 | 0.474 | −0.378 | 0.125 | 1.232 | 0.326 | 1.558 | 1.7% |
| 200 | 1.212 | 1.428 | 1.281 | 0.427 | −0.329 | 0.100 | 0.908 | 0.399 | 1.307 | 2.4% |
| 300 | 0.996 | 1.219 | 1.059 | 0.389 | −0.286 | 0.076 | 0.600 | 0.492 | 1.092 | 3.5% |
| 400 | 0.904 | 1.130 | 0.962 | 0.375 | −0.266 | 0.062 | 0.450 | 0.549 | 0.999 | 4.6% |
| 500 | 0.854 | 1.082 | 0.909 | 0.367 | −0.254 | 0.053 | 0.361 | 0.587 | 0.948 | 5.6% |
| 600 | 0.823 | 1.053 | 0.876 | 0.363 | −0.245 | 0.046 | 0.301 | 0.616 | 0.917 | 6.7% |
| 750 | 0.796 | 1.026 | 0.847 | 0.360 | −0.236 | 0.038 | 0.242 | 0.648 | 0.890 | 8.3% |
| 900 | 0.781 | 1.012 | 0.829 | 0.359 | −0.229 | 0.032 | 0.202 | 0.672 | 0.874 | 9.9% |

At 300 K the principal values are 0.567, 1.14 and 1.57, and the terms between branches give 45% of the mean. From 300 to 600 K the mean goes as T to the power −0.25, where particles with a classical heat capacity would give −1. The value at 50 K hangs on few modes, and is the least sure.

With the heat capacity C, the mean conductivity gives the diffusivity κ/C, which sets how fast a change of temperature spreads, and the effusivity √(κC), which sets how much heat a surface takes up.

| T (K) | κ (W/(m K)) | C (MJ/(m³ K)) | Diffusivity (mm²/s) | Effusivity (W √s/(m² K)) |
| --- | --- | --- | --- | --- |
| 100 | 2.16 | 1.42 | 1.52 | 1750 |
| 300 | 1.09 | 2.47 | 0.443 | 1640 |
| 600 | 0.917 | 2.93 | 0.313 | 1640 |

#### Which phonons carry it

| Frequency (THz) | Particle conductivity at 300 K (mW/(m K)) |
| --- | --- |
| 0.00 to 1.73 | 487.3 |
| 1.73 to 3.46 | 56.4 |
| 3.46 to 5.19 | 29.1 |
| 5.19 to 6.92 | 10.5 |
| 6.92 to 8.65 | 6.3 |
| 8.65 to 10.38 | 1.0 |
| 10.38 to 12.11 | 1.0 |
| 12.11 to 13.84 | 1.5 |
| 13.84 to 15.57 | 1.2 |
| 15.57 to 17.31 | 0.6 |
| 17.31 to 19.04 | 0.6 |
| 19.04 to 20.77 | 0.0 |
| 20.77 to 22.50 | 0.9 |
| 22.50 to 24.23 | 0.8 |
| 24.23 to 25.96 | 1.3 |
| 25.96 to 27.69 | 0.2 |
| 27.69 to 29.42 | 0.6 |
| 29.42 to 31.15 | 0.0 |
| 31.15 to 32.88 | 0.1 |
| 32.88 to 34.61 | 0.1 |

| Mean free path up to (nm) | Share of the particle conductivity |
| --- | --- |
| 0.12 | 0.5% |
| 0.24 | 2.1% |
| 0.48 | 6.4% |
| 0.96 | 12.4% |
| 1.9 | 19.8% |
| 3.9 | 27.2% |
| 7.7 | 36.7% |
| 15 | 53.0% |
| 31 | 76.4% |
| 62 | 95.7% |

Walls a distance L apart add a rate of about v/L to each mode. This is the mean conductivity with them, taking the terms between branches as unchanged, beside that of an isotopically pure crystal.

| T (K) | Large crystal | L = 10 nm | L = 30 nm | L = 100 nm | L = 1,000 nm | No isotopes |
| --- | --- | --- | --- | --- | --- | --- |
| 100 | 2.16 | 0.754 | 1.09 | 1.52 | 2.04 | 2.17 |
| 300 | 1.09 | 0.792 | 0.908 | 1.01 | 1.08 | 1.09 |
| 600 | 0.917 | 0.807 | 0.859 | 0.895 | 0.915 | 0.919 |

#### Convergence

At 300 K, as means over directions in W/(m K):

| Run | Wave vectors | Range of the constants (Å) | As particles | Between branches | Total |
| --- | --- | --- | --- | --- | --- |
| Main | 100 | 5.38 | 0.600 | 0.492 | 1.092 |
| Coarser mesh | 36 | 5.38 | 0.522 | 0.492 | 1.014 |
| Coarser mesh and shorter range | 36 | 4.41 | 0.458 | 0.498 | 0.956 |

The runs' differences give an error bar on the mean at 300 K. Where the finer mesh gives more, what a mesh misses is taken to go as its spacing.

| Source | Arithmetic | Change (W/(m K)) |
| --- | --- | --- |
| Mesh, carried on to an endless one | (1.092 − 1.014)/(∛(100/36) − 1) | 0.192 |
| Range of the constants | 0.956 − 1.014 | −0.058 |

The root of the sum of their squares is 0.201 W/(m K).

A finite mesh misses the longest sound waves, and relaxation times treat collisions that keep the crystal momentum as if they resisted the flow. Both tend to make the value too low, and leaving out four-phonon scattering and defects makes it too high.

### Ordering F1-11

The structure (48 atoms in the primitive cell) is at rest in the potential, and its harmonic constants come from a supercell of 3408 atoms.

#### How anharmonic it is

Six supercells were drawn at each temperature from the harmonic phonons' own distribution of displacements, with zero-point motion and without modes under 0.3 THz. The measure is the rms of the force that the harmonic constants miss, over the rms of the whole force. The test's supercell is smaller than the phonons', and has harmonic constants of its own. Perturbation theory is taken here to be rough where that passes 0.4.

| T (K) | All atoms | O | P | V | Cu | As | Ta |
| --- | --- | --- | --- | --- | --- | --- | --- |
| 100 | 0.185 | 0.185 | 0.147 | 0.179 | 0.236 | 0.170 | 0.194 |
| 300 | 0.247 | 0.245 | 0.211 | 0.226 | 0.323 | 0.205 | 0.229 |
| 600 | 0.374 | 0.382 | 0.255 | 0.392 | 0.479 | 0.280 | 0.310 |

#### Third-order force constants

Each atom of the primitive cell was moved by ±0.03 Å along each axis, together with each atom within 5.38 Å of it, in a supercell of 144 atoms. That took 84,240 supercells. From the force F on a third atom, Φ = −[F(+,+) − F(+,−) − F(−,+) + F(−,−)]/(4h²), where h is the step. The constants were kept for the 56,310 ordered sets of three atoms, the first in the primitive cell, that all lie within that range of one another. They should not depend on the order of the three, and averaging over the orders changed them by 0.41%. They should also sum to zero over any one atom, since moving the whole crystal costs nothing. The cut-off breaks that rule slightly, and restoring it changed them by 0.46%.

#### Widths

A mode decays into two others, or merges with one, at a rate given by the golden rule, and its width is that rate over 2π. The sum runs over a mesh of 100 wave vectors, of which 51 are distinct, with tetrahedra for the conservation of energy. Natural isotopes add a width that doesn't depend on temperature. Widths here are full widths in THz, and a lifetime is τ = 1/(2π × width). These are the optical modes at Γ. The rule fails for a mode that is wider than its frequency, and overstates the isotopes' width in a flat branch. No separate long-range electric term is added to the phonons, so the splitting of longitudinal from transverse optical modes is missing at Γ and rough near it.

| Mode | THz | Width at 100 K | 300 K | 600 K | From isotopes | Lifetime at 300 K (ps) |
| --- | --- | --- | --- | --- | --- | --- |
| 4 | 1.23 | 0.0213 | 0.0729 | 0.1483 | 0.0000 | 2.18 |
| 5 | 1.37 | 0.0217 | 0.0754 | 0.1538 | 0.0000 | 2.11 |
| 6 | 1.43 | 0.0229 | 0.0807 | 0.1647 | 0.0001 | 1.97 |
| 7 | 1.63 | 0.0165 | 0.0574 | 0.1171 | 0.0004 | 2.76 |
| 8 | 1.72 | 0.0202 | 0.0700 | 0.1423 | 0.0004 | 2.26 |
| 9 | 1.78 | 0.0157 | 0.0549 | 0.1121 | 0.0003 | 2.88 |
| 10 | 1.79 | 0.0134 | 0.0476 | 0.0973 | 0.0004 | 3.32 |
| 11 | 1.82 | 0.0137 | 0.0477 | 0.0974 | 0.0005 | 3.31 |
| 12 | 1.97 | 0.0194 | 0.0681 | 0.1393 | 0.0013 | 2.29 |
| 13 | 2.03 | 0.0172 | 0.0616 | 0.1263 | 0.0007 | 2.56 |
| 14 | 2.05 | 0.0152 | 0.0559 | 0.1150 | 0.0006 | 2.82 |
| 15 | 2.08 | 0.0166 | 0.0587 | 0.1199 | 0.0007 | 2.68 |
| 16 | 2.13 | 0.0216 | 0.0746 | 0.1523 | 0.0008 | 2.11 |
| 17 | 2.18 | 0.0153 | 0.0528 | 0.1077 | 0.0007 | 2.98 |
| 18 | 2.21 | 0.0221 | 0.0792 | 0.1620 | 0.0007 | 1.99 |
| 19 | 2.25 | 0.0273 | 0.0983 | 0.2012 | 0.0007 | 1.61 |
| 20 | 2.28 | 0.0178 | 0.0643 | 0.1321 | 0.0007 | 2.45 |
| 21 | 2.37 | 0.0207 | 0.0717 | 0.1463 | 0.0009 | 2.19 |
| 22 | 2.38 | 0.0210 | 0.0738 | 0.1511 | 0.0009 | 2.13 |
| 23 | 2.41 | 0.0191 | 0.0660 | 0.1350 | 0.0014 | 2.36 |
| 24 | 2.45 | 0.0169 | 0.0602 | 0.1233 | 0.0009 | 2.61 |
| 25 | 2.51 | 0.0166 | 0.0597 | 0.1223 | 0.0011 | 2.62 |
| 26 | 2.57 | 0.0193 | 0.0654 | 0.1334 | 0.0011 | 2.39 |
| 27 | 2.59 | 0.0195 | 0.0699 | 0.1436 | 0.0010 | 2.24 |
| 28 | 2.62 | 0.0261 | 0.0923 | 0.1888 | 0.0010 | 1.71 |
| 29 | 2.64 | 0.0223 | 0.0784 | 0.1605 | 0.0010 | 2.00 |
| 30 | 2.69 | 0.0194 | 0.0716 | 0.1480 | 0.0016 | 2.17 |
| 31 | 2.75 | 0.0210 | 0.0741 | 0.1520 | 0.0012 | 2.11 |
| 32 | 2.78 | 0.0178 | 0.0618 | 0.1263 | 0.0009 | 2.53 |
| 33 | 2.81 | 0.0301 | 0.1008 | 0.2049 | 0.0015 | 1.55 |
| 34 | 2.83 | 0.0346 | 0.1172 | 0.2384 | 0.0011 | 1.35 |
| 35 | 2.87 | 0.0212 | 0.0753 | 0.1543 | 0.0012 | 2.08 |
| 36 | 2.91 | 0.0245 | 0.0859 | 0.1762 | 0.0015 | 1.82 |
| 37 | 2.94 | 0.0257 | 0.0877 | 0.1789 | 0.0017 | 1.78 |
| 38 | 3.03 | 0.0302 | 0.0997 | 0.2020 | 0.0017 | 1.57 |
| 39 | 3.08 | 0.0335 | 0.1084 | 0.2195 | 0.0012 | 1.45 |
| 40 | 3.10 | 0.0254 | 0.0860 | 0.1755 | 0.0017 | 1.81 |
| 41 | 3.16 | 0.0261 | 0.0921 | 0.1891 | 0.0008 | 1.71 |
| 42 | 3.20 | 0.0308 | 0.0997 | 0.2021 | 0.0013 | 1.58 |
| 43 | 3.28 | 0.0303 | 0.0998 | 0.2028 | 0.0026 | 1.55 |
| 44 | 3.31 | 0.0326 | 0.1093 | 0.2227 | 0.0010 | 1.44 |
| 45 | 3.33 | 0.0291 | 0.0950 | 0.1928 | 0.0023 | 1.63 |
| 46 | 3.48 | 0.0490 | 0.1598 | 0.3241 | 0.0018 | 0.984 |
| 47 | 3.53 | 0.0324 | 0.1049 | 0.2125 | 0.0012 | 1.50 |
| 48 | 3.71 | 0.0495 | 0.1617 | 0.3279 | 0.0007 | 0.980 |
| 49 | 3.77 | 0.0500 | 0.1618 | 0.3282 | 0.0002 | 0.982 |
| 50 | 3.87 | 0.0525 | 0.1733 | 0.3535 | 0.0001 | 0.918 |
| 51 | 3.99 | 0.0543 | 0.1778 | 0.3613 | 0.0001 | 0.895 |
| 52 | 4.04 | 0.0675 | 0.2126 | 0.4298 | 0.0013 | 0.744 |
| 53 | 4.16 | 0.0574 | 0.1913 | 0.3898 | 0.0009 | 0.828 |
| 54 | 4.22 | 0.0618 | 0.1934 | 0.3906 | 0.0003 | 0.822 |
| 55 | 4.28 | 0.0595 | 0.1966 | 0.4004 | 0.0005 | 0.807 |
| 56 | 4.31 | 0.0733 | 0.2313 | 0.4681 | 0.0005 | 0.687 |
| 57 | 4.48 | 0.0745 | 0.2311 | 0.4665 | 0.0009 | 0.686 |
| 58 | 4.56 | 0.0789 | 0.2471 | 0.5011 | 0.0009 | 0.642 |
| 59 | 4.68 | 0.0829 | 0.2508 | 0.5049 | 0.0010 | 0.632 |
| 60 | 4.71 | 0.0726 | 0.2349 | 0.4781 | 0.0002 | 0.677 |
| 61 | 4.92 | 0.0942 | 0.2976 | 0.6037 | 0.0007 | 0.533 |
| 62 | 4.98 | 0.0940 | 0.2866 | 0.5777 | 0.0000 | 0.555 |
| 63 | 5.19 | 0.1017 | 0.3322 | 0.6769 | 0.0005 | 0.478 |
| 64 | 5.30 | 0.0993 | 0.3173 | 0.6465 | 0.0004 | 0.501 |
| 65 | 5.52 | 0.0912 | 0.2811 | 0.5695 | 0.0010 | 0.564 |
| 66 | 5.83 | 0.1206 | 0.3760 | 0.7619 | 0.0006 | 0.423 |
| 67 | 6.00 | 0.1403 | 0.4414 | 0.8974 | 0.0003 | 0.360 |
| 68 | 6.24 | 0.1205 | 0.3829 | 0.7826 | 0.0002 | 0.415 |
| 69 | 6.28 | 0.1193 | 0.3541 | 0.7150 | 0.0005 | 0.449 |
| 70 | 6.61 | 0.0804 | 0.2992 | 0.6379 | 0.0015 | 0.529 |
| 71 | 6.63 | 0.1145 | 0.3729 | 0.7675 | 0.0007 | 0.426 |
| 72 | 6.84 | 0.1175 | 0.3682 | 0.7557 | 0.0016 | 0.430 |
| 73 | 7.05 | 0.1162 | 0.3533 | 0.7160 | 0.0000 | 0.451 |
| 74 | 7.12 | 0.1042 | 0.3146 | 0.6398 | 0.0007 | 0.505 |
| 75 | 7.23 | 0.1105 | 0.3516 | 0.7219 | 0.0002 | 0.452 |
| 76 | 7.44 | 0.1000 | 0.3419 | 0.7157 | 0.0003 | 0.465 |
| 77 | 7.75 | 0.0961 | 0.3293 | 0.6894 | 0.0004 | 0.483 |
| 78 | 7.83 | 0.1065 | 0.3323 | 0.6800 | 0.0013 | 0.477 |
| 79 | 8.01 | 0.1020 | 0.3449 | 0.7161 | 0.0010 | 0.460 |
| 80 | 8.09 | 0.1022 | 0.3468 | 0.7231 | 0.0022 | 0.456 |
| 81 | 8.21 | 0.0879 | 0.2884 | 0.6013 | 0.0003 | 0.551 |
| 82 | 8.39 | 0.0789 | 0.2710 | 0.5703 | 0.0003 | 0.587 |
| 83 | 8.73 | 0.1117 | 0.3389 | 0.6956 | 0.0029 | 0.466 |
| 84 | 9.44 | 0.1466 | 0.5659 | 1.2373 | 0.0041 | 0.279 |
| 85 | 9.84 | 0.1067 | 0.3360 | 0.6954 | 0.0013 | 0.472 |
| 86 | 9.93 | 0.1196 | 0.4153 | 0.8930 | 0.0013 | 0.382 |
| 87 | 10.19 | 0.1422 | 0.4169 | 0.8588 | 0.0042 | 0.378 |
| 88 | 10.29 | 0.1660 | 0.4772 | 0.9671 | 0.0029 | 0.332 |
| 89 | 10.45 | 0.1267 | 0.3902 | 0.8048 | 0.0000 | 0.408 |
| 90 | 11.60 | 0.1910 | 0.5805 | 1.2148 | 0.0014 | 0.273 |
| 91 | 11.64 | 0.2189 | 0.7202 | 1.5379 | 0.0003 | 0.221 |
| 92 | 12.03 | 0.2255 | 0.5891 | 1.1841 | 0.0021 | 0.269 |
| 93 | 12.16 | 0.1641 | 0.4756 | 0.9827 | 0.0027 | 0.333 |
| 94 | 12.34 | 0.2023 | 0.5171 | 1.0335 | 0.0007 | 0.307 |
| 95 | 12.45 | 0.1525 | 0.4646 | 0.9652 | 0.0047 | 0.339 |
| 96 | 12.66 | 0.1147 | 0.3410 | 0.7304 | 0.0000 | 0.467 |
| 97 | 13.02 | 0.2330 | 0.5885 | 1.1856 | 0.0012 | 0.270 |
| 98 | 13.38 | 0.1703 | 0.4327 | 0.8622 | 0.0164 | 0.354 |
| 99 | 13.41 | 0.2400 | 0.5943 | 1.1881 | 0.0107 | 0.263 |
| 100 | 13.53 | 0.2339 | 0.6113 | 1.2407 | 0.0049 | 0.258 |
| 101 | 13.83 | 0.1861 | 0.4702 | 0.9449 | 0.0213 | 0.324 |
| 102 | 14.25 | 0.1786 | 0.4572 | 0.9188 | 0.0005 | 0.348 |
| 103 | 14.33 | 0.1687 | 0.4618 | 0.9449 | 0.0056 | 0.341 |
| 104 | 14.44 | 0.1814 | 0.4649 | 0.9383 | 0.0027 | 0.340 |
| 105 | 14.58 | 0.1568 | 0.3909 | 0.7908 | 0.0000 | 0.407 |
| 106 | 14.78 | 0.2081 | 0.4680 | 0.9172 | 0.0024 | 0.338 |
| 107 | 15.38 | 0.1960 | 0.4383 | 0.8507 | 0.0000 | 0.363 |
| 108 | 15.67 | 0.1930 | 0.4526 | 0.8928 | 0.0167 | 0.339 |
| 109 | 15.78 | 0.1956 | 0.4393 | 0.8851 | 0.0000 | 0.362 |
| 110 | 16.17 | 0.1694 | 0.3806 | 0.7458 | 0.0032 | 0.415 |
| 111 | 16.26 | 0.1648 | 0.3519 | 0.6783 | 0.0300 | 0.417 |
| 112 | 16.45 | 0.2204 | 0.4635 | 0.8920 | 0.0065 | 0.339 |
| 113 | 16.61 | 0.1543 | 0.3618 | 0.7255 | 0.0000 | 0.440 |
| 114 | 16.95 | 0.1563 | 0.3793 | 0.7675 | 0.0134 | 0.405 |
| 115 | 17.12 | 0.1734 | 0.3666 | 0.7106 | 0.0463 | 0.385 |
| 116 | 17.39 | 0.1281 | 0.2880 | 0.5673 | 0.2810 | 0.280 |
| 117 | 17.72 | 0.1366 | 0.3075 | 0.6099 | 0.1702 | 0.333 |
| 118 | 18.06 | 0.1531 | 0.3780 | 0.8197 | 0.0496 | 0.372 |
| 119 | 18.36 | 0.1328 | 0.2906 | 0.5902 | 0.0523 | 0.464 |
| 120 | 19.35 | 0.4812 | 0.8075 | 1.4859 | 0.0020 | 0.197 |
| 121 | 21.04 | 0.1771 | 0.3069 | 0.5581 | 0.0854 | 0.406 |
| 122 | 21.62 | 0.1547 | 0.2702 | 0.4937 | 0.0518 | 0.494 |
| 123 | 22.23 | 0.0774 | 0.1752 | 0.3393 | 0.0000 | 0.908 |
| 124 | 22.98 | 0.1375 | 0.2235 | 0.3992 | 0.0276 | 0.634 |
| 125 | 23.49 | 0.4736 | 0.6720 | 1.1464 | 0.0513 | 0.220 |
| 126 | 23.64 | 0.1321 | 0.2573 | 0.4790 | 0.0163 | 0.582 |
| 127 | 23.71 | 0.2620 | 0.3876 | 0.6695 | 0.0086 | 0.402 |
| 128 | 23.97 | 0.3681 | 0.5408 | 0.9315 | 0.0206 | 0.283 |
| 129 | 24.13 | 0.0674 | 0.1046 | 0.1835 | 0.0279 | 1.20 |
| 130 | 24.17 | 0.1324 | 0.1986 | 0.3444 | 0.0077 | 0.771 |
| 131 | 24.36 | 0.1644 | 0.2527 | 0.4402 | 0.0000 | 0.630 |
| 132 | 24.57 | 0.1351 | 0.2136 | 0.3751 | 0.0000 | 0.745 |
| 133 | 24.76 | 0.1085 | 0.1651 | 0.2861 | 0.0474 | 0.749 |
| 134 | 25.05 | 0.0517 | 0.0841 | 0.1492 | 0.0000 | 1.89 |
| 135 | 25.58 | 0.1631 | 0.2487 | 0.4296 | 0.0080 | 0.620 |
| 136 | 26.68 | 0.1490 | 0.2324 | 0.4029 | 0.0000 | 0.685 |
| 137 | 26.79 | 0.2269 | 0.3282 | 0.5559 | 0.0000 | 0.485 |
| 138 | 27.29 | 0.1410 | 0.1965 | 0.3278 | 0.0972 | 0.542 |
| 139 | 27.50 | 0.1166 | 0.1578 | 0.2604 | 0.0000 | 1.01 |
| 140 | 27.85 | 0.1368 | 0.1869 | 0.3094 | 0.0008 | 0.848 |
| 141 | 28.46 | 0.0944 | 0.1621 | 0.2929 | 0.0000 | 0.982 |
| 142 | 29.30 | 0.1230 | 0.1904 | 0.3305 | 0.0000 | 0.836 |
| 143 | 30.70 | 0.0919 | 0.1672 | 0.3007 | 0.0000 | 0.952 |
| 144 | 33.81 | 0.2028 | 0.2572 | 0.4015 | 0.0000 | 0.619 |

Over the whole mesh at 300 K, with the branches numbered by frequency and the means weighted by heat capacity:

| Branch | Mean THz | Heat capacity (kJ/(m³ K)) | Mean speed (km/s) | Mean width (THz) | Particle conductivity (mW/(m K)) |
| --- | --- | --- | --- | --- | --- |
| 1 | 0.80 | 21.9 | 1.730 | 0.0349 | 280.9 |
| 2 | 0.98 | 21.9 | 1.533 | 0.0365 | 169.2 |
| 3 | 1.18 | 21.9 | 1.181 | 0.0483 | 69.9 |
| 4 | 1.31 | 22.1 | 0.740 | 0.0536 | 17.2 |
| 5 | 1.42 | 22.1 | 0.726 | 0.0558 | 15.4 |
| 6 | 1.50 | 22.1 | 0.569 | 0.0576 | 8.5 |
| 7 | 1.58 | 22.1 | 0.517 | 0.0613 | 7.3 |
| 8 | 1.66 | 22.1 | 0.527 | 0.0621 | 6.8 |
| 9 | 1.73 | 22.1 | 0.389 | 0.0639 | 3.5 |
| 10 | 1.79 | 22.0 | 0.394 | 0.0643 | 3.5 |
| 11 | 1.85 | 22.0 | 0.293 | 0.0619 | 2.1 |
| 12 | 1.91 | 22.0 | 0.299 | 0.0627 | 2.3 |
| 13 | 1.96 | 22.0 | 0.291 | 0.0646 | 2.1 |
| 14 | 2.01 | 22.0 | 0.276 | 0.0704 | 1.8 |
| 15 | 2.06 | 22.0 | 0.251 | 0.0686 | 1.3 |
| 16 | 2.10 | 22.0 | 0.277 | 0.0689 | 1.6 |
| 17 | 2.14 | 22.0 | 0.308 | 0.0650 | 2.6 |
| 18 | 2.19 | 22.0 | 0.269 | 0.0720 | 1.6 |
| 19 | 2.24 | 22.0 | 0.254 | 0.0699 | 1.4 |
| 20 | 2.28 | 22.0 | 0.259 | 0.0668 | 1.6 |
| 21 | 2.33 | 21.9 | 0.270 | 0.0694 | 1.6 |
| 22 | 2.37 | 21.9 | 0.271 | 0.0668 | 1.6 |
| 23 | 2.41 | 21.9 | 0.249 | 0.0657 | 1.4 |
| 24 | 2.45 | 21.9 | 0.225 | 0.0654 | 1.2 |
| 25 | 2.49 | 21.9 | 0.213 | 0.0654 | 1.0 |
| 26 | 2.53 | 21.9 | 0.233 | 0.0703 | 1.2 |
| 27 | 2.57 | 21.9 | 0.223 | 0.0706 | 1.0 |
| 28 | 2.61 | 21.9 | 0.209 | 0.0731 | 1.0 |
| 29 | 2.65 | 21.9 | 0.212 | 0.0728 | 1.0 |
| 30 | 2.69 | 21.9 | 0.202 | 0.0719 | 0.8 |
| 31 | 2.74 | 21.8 | 0.199 | 0.0792 | 0.8 |
| 32 | 2.78 | 21.8 | 0.189 | 0.0792 | 0.6 |
| 33 | 2.83 | 21.8 | 0.211 | 0.0849 | 0.7 |
| 34 | 2.87 | 21.8 | 0.215 | 0.0887 | 0.8 |
| 35 | 2.91 | 21.8 | 0.156 | 0.0860 | 0.4 |
| 36 | 2.95 | 21.8 | 0.221 | 0.0891 | 0.7 |
| 37 | 2.99 | 21.8 | 0.227 | 0.0892 | 0.8 |
| 38 | 3.04 | 21.8 | 0.252 | 0.0956 | 1.0 |
| 39 | 3.08 | 21.7 | 0.201 | 0.0999 | 0.7 |
| 40 | 3.13 | 21.7 | 0.205 | 0.1005 | 0.6 |
| 41 | 3.18 | 21.7 | 0.257 | 0.1039 | 1.0 |
| 42 | 3.24 | 21.7 | 0.277 | 0.1069 | 1.2 |
| 43 | 3.29 | 21.7 | 0.250 | 0.1120 | 0.9 |
| 44 | 3.34 | 21.7 | 0.316 | 0.1150 | 1.2 |
| 45 | 3.41 | 21.7 | 0.316 | 0.1190 | 1.3 |
| 46 | 3.48 | 21.6 | 0.290 | 0.1316 | 1.0 |
| 47 | 3.53 | 21.6 | 0.325 | 0.1362 | 1.1 |
| 48 | 3.61 | 21.6 | 0.504 | 0.1487 | 2.9 |
| 49 | 3.70 | 21.6 | 0.450 | 0.1527 | 1.8 |
| 50 | 3.81 | 21.5 | 0.537 | 0.1683 | 2.5 |
| 51 | 3.93 | 21.5 | 0.572 | 0.1807 | 3.0 |
| 52 | 4.05 | 21.4 | 0.455 | 0.2026 | 1.6 |
| 53 | 4.17 | 21.4 | 0.415 | 0.2268 | 1.2 |
| 54 | 4.26 | 21.4 | 0.391 | 0.2328 | 1.0 |
| 55 | 4.35 | 21.3 | 0.297 | 0.2308 | 0.5 |
| 56 | 4.43 | 21.3 | 0.355 | 0.2299 | 0.8 |
| 57 | 4.51 | 21.3 | 0.400 | 0.2375 | 0.9 |
| 58 | 4.59 | 21.2 | 0.384 | 0.2553 | 0.8 |
| 59 | 4.68 | 21.2 | 0.473 | 0.2495 | 1.4 |
| 60 | 4.79 | 21.1 | 0.415 | 0.2580 | 1.0 |
| 61 | 4.91 | 21.1 | 0.351 | 0.2823 | 0.7 |
| 62 | 5.04 | 21.0 | 0.409 | 0.2835 | 0.9 |
| 63 | 5.18 | 21.0 | 0.509 | 0.2932 | 1.3 |
| 64 | 5.34 | 20.9 | 0.525 | 0.2875 | 1.3 |
| 65 | 5.54 | 20.8 | 0.423 | 0.3202 | 0.8 |
| 66 | 5.76 | 20.7 | 0.710 | 0.3614 | 1.9 |
| 67 | 5.91 | 20.6 | 0.850 | 0.3470 | 3.0 |
| 68 | 6.10 | 20.5 | 0.518 | 0.3728 | 1.0 |
| 69 | 6.33 | 20.4 | 0.632 | 0.3518 | 1.6 |
| 70 | 6.57 | 20.3 | 0.421 | 0.3209 | 0.7 |
| 71 | 6.69 | 20.2 | 0.312 | 0.3620 | 0.4 |
| 72 | 6.83 | 20.1 | 0.470 | 0.3678 | 0.8 |
| 73 | 6.97 | 20.0 | 0.376 | 0.3592 | 0.5 |
| 74 | 7.16 | 19.9 | 0.291 | 0.3623 | 0.3 |
| 75 | 7.32 | 19.8 | 0.465 | 0.3366 | 0.8 |
| 76 | 7.51 | 19.7 | 0.593 | 0.3471 | 1.2 |
| 77 | 7.71 | 19.6 | 0.286 | 0.3187 | 0.3 |
| 78 | 7.83 | 19.5 | 0.326 | 0.3313 | 0.4 |
| 79 | 7.96 | 19.4 | 0.360 | 0.3296 | 0.5 |
| 80 | 8.10 | 19.3 | 0.211 | 0.3253 | 0.2 |
| 81 | 8.29 | 19.2 | 0.297 | 0.3127 | 0.3 |
| 82 | 8.45 | 19.1 | 0.290 | 0.3255 | 0.3 |
| 83 | 8.74 | 18.9 | 0.412 | 0.3449 | 0.6 |
| 84 | 9.44 | 18.4 | 0.287 | 0.4205 | 0.2 |
| 85 | 9.76 | 18.2 | 0.409 | 0.3439 | 0.6 |
| 86 | 9.97 | 18.0 | 0.327 | 0.4512 | 0.3 |
| 87 | 10.18 | 17.9 | 0.266 | 0.4052 | 0.2 |
| 88 | 10.34 | 17.8 | 0.274 | 0.4825 | 0.2 |
| 89 | 10.51 | 17.6 | 0.214 | 0.4127 | 0.1 |
| 90 | 11.51 | 16.9 | 0.557 | 0.6590 | 0.5 |
| 91 | 11.78 | 16.6 | 0.433 | 0.6326 | 0.3 |
| 92 | 11.98 | 16.5 | 0.266 | 0.5250 | 0.1 |
| 93 | 12.21 | 16.3 | 0.427 | 0.5174 | 0.4 |
| 94 | 12.42 | 16.1 | 0.515 | 0.4923 | 0.5 |
| 95 | 12.52 | 16.1 | 0.451 | 0.4541 | 0.4 |
| 96 | 12.72 | 15.9 | 0.203 | 0.3981 | 0.1 |
| 97 | 12.93 | 15.7 | 0.379 | 0.4996 | 0.3 |
| 98 | 13.29 | 15.4 | 0.348 | 0.5230 | 0.2 |
| 99 | 13.41 | 15.3 | 0.279 | 0.5441 | 0.1 |
| 100 | 13.56 | 15.2 | 0.208 | 0.5538 | 0.1 |
| 101 | 13.85 | 15.0 | 0.253 | 0.5202 | 0.1 |
| 102 | 14.11 | 14.8 | 0.597 | 0.4497 | 0.8 |
| 103 | 14.35 | 14.6 | 0.440 | 0.4839 | 0.4 |
| 104 | 14.50 | 14.4 | 0.304 | 0.5251 | 0.2 |
| 105 | 14.69 | 14.3 | 0.289 | 0.4703 | 0.2 |
| 106 | 14.84 | 14.2 | 0.322 | 0.5019 | 0.2 |
| 107 | 15.44 | 13.7 | 0.173 | 0.4133 | 0.1 |
| 108 | 15.64 | 13.5 | 0.326 | 0.4413 | 0.2 |
| 109 | 15.93 | 13.3 | 0.337 | 0.4067 | 0.3 |
| 110 | 16.11 | 13.1 | 0.393 | 0.4446 | 0.3 |
| 111 | 16.26 | 13.0 | 0.244 | 0.4205 | 0.1 |
| 112 | 16.50 | 12.8 | 0.196 | 0.4467 | 0.1 |
| 113 | 16.74 | 12.6 | 0.402 | 0.4187 | 0.3 |
| 114 | 16.99 | 12.4 | 0.204 | 0.3745 | 0.1 |
| 115 | 17.13 | 12.3 | 0.151 | 0.4109 | 0.0 |
| 116 | 17.39 | 12.1 | 0.097 | 0.4151 | 0.0 |
| 117 | 17.73 | 11.8 | 0.130 | 0.3959 | 0.0 |
| 118 | 18.06 | 11.6 | 0.150 | 0.3727 | 0.0 |
| 119 | 18.34 | 11.3 | 0.091 | 0.3453 | 0.0 |
| 120 | 19.39 | 10.5 | 0.132 | 0.8935 | 0.0 |
| 121 | 21.10 | 9.3 | 0.359 | 0.3391 | 0.4 |
| 122 | 21.57 | 8.9 | 0.323 | 0.3349 | 0.2 |
| 123 | 22.37 | 8.4 | 0.367 | 0.2140 | 0.4 |
| 124 | 23.07 | 7.9 | 0.406 | 0.3927 | 0.3 |
| 125 | 23.47 | 7.7 | 0.273 | 0.4083 | 0.1 |
| 126 | 23.59 | 7.6 | 0.263 | 0.5065 | 0.1 |
| 127 | 23.75 | 7.5 | 0.299 | 0.4504 | 0.1 |
| 128 | 23.95 | 7.4 | 0.323 | 0.3010 | 0.2 |
| 129 | 24.11 | 7.3 | 0.142 | 0.2456 | 0.1 |
| 130 | 24.26 | 7.2 | 0.310 | 0.2295 | 0.2 |
| 131 | 24.44 | 7.1 | 0.229 | 0.3182 | 0.1 |
| 132 | 24.72 | 6.9 | 0.243 | 0.2797 | 0.1 |
| 133 | 24.86 | 6.8 | 0.230 | 0.3175 | 0.1 |
| 134 | 25.14 | 6.7 | 0.258 | 0.2023 | 0.2 |
| 135 | 25.65 | 6.4 | 0.238 | 0.4378 | 0.1 |
| 136 | 26.73 | 5.8 | 0.161 | 0.4370 | 0.0 |
| 137 | 26.88 | 5.7 | 0.241 | 0.4552 | 0.0 |
| 138 | 27.33 | 5.5 | 0.236 | 0.4105 | 0.1 |
| 139 | 27.60 | 5.4 | 0.441 | 0.3025 | 0.3 |
| 140 | 27.97 | 5.2 | 0.491 | 0.3141 | 0.3 |
| 141 | 28.53 | 4.9 | 0.258 | 0.3212 | 0.1 |
| 142 | 29.39 | 4.5 | 0.276 | 0.4760 | 0.1 |
| 143 | 30.79 | 4.0 | 0.251 | 0.9942 | 0.0 |
| 144 | 33.96 | 2.9 | 0.465 | 0.2494 | 0.2 |

The heat capacity comes to 2.47 MJ/(m³ K), and the last column to 0.678 W/(m K). The mean mode moves at 0.37 km/s and has a width of 0.25 THz, against a mean spacing between branches of 34.19/144 = 0.24 THz. Weighted by the particle conductivity, the median speed is 2.40 km/s, the median lifetime 6.7 ps and the median mean free path 17 nm.

#### The conductivity

Conductivities are in W/(m K). x, y and z are the Cartesian axes in which the conventional cell's unit vectors are a = (0.341, −0.940, 0.001), b = (−1.000, 0.000, −0.001), c = (0.026, 0.040, −0.999).

| T (K) | xx | yy | zz | yz | xz | xy | Mean as particles | Mean between branches | Mean in total | Width ÷ frequency, capped at 100%, mean by heat capacity |
| --- | --- | --- | --- | --- | --- | --- | --- | --- | --- | --- |
| 50 | 4.274 | 6.194 | 5.907 | −2.313 | 0.930 | 0.181 | 5.383 | 0.075 | 5.458 | 0.4% |
| 100 | 2.004 | 2.669 | 2.564 | −0.935 | 0.536 | 0.135 | 2.187 | 0.225 | 2.412 | 1.2% |
| 150 | 1.497 | 1.866 | 1.810 | −0.610 | 0.459 | 0.128 | 1.393 | 0.331 | 1.724 | 1.8% |
| 200 | 1.288 | 1.521 | 1.489 | −0.463 | 0.432 | 0.125 | 1.028 | 0.405 | 1.433 | 2.5% |
| 300 | 1.112 | 1.214 | 1.205 | −0.325 | 0.414 | 0.121 | 0.678 | 0.499 | 1.177 | 3.7% |
| 400 | 1.038 | 1.076 | 1.077 | −0.259 | 0.408 | 0.116 | 0.508 | 0.555 | 1.064 | 4.8% |
| 500 | 0.999 | 0.997 | 1.004 | −0.219 | 0.404 | 0.112 | 0.407 | 0.593 | 1.000 | 5.9% |
| 600 | 0.975 | 0.947 | 0.958 | −0.192 | 0.401 | 0.108 | 0.340 | 0.620 | 0.960 | 7.0% |
| 750 | 0.953 | 0.901 | 0.914 | −0.164 | 0.398 | 0.103 | 0.272 | 0.650 | 0.923 | 8.7% |
| 900 | 0.941 | 0.872 | 0.887 | −0.145 | 0.395 | 0.099 | 0.227 | 0.673 | 0.900 | 10.4% |

At 300 K the principal values are 0.585, 1.29 and 1.65, and the terms between branches give 42% of the mean. From 300 to 600 K the mean goes as T to the power −0.29, where particles with a classical heat capacity would give −1. The value at 50 K hangs on few modes, and is the least sure.

With the heat capacity C, the mean conductivity gives the diffusivity κ/C, which sets how fast a change of temperature spreads, and the effusivity √(κC), which sets how much heat a surface takes up.

| T (K) | κ (W/(m K)) | C (MJ/(m³ K)) | Diffusivity (mm²/s) | Effusivity (W √s/(m² K)) |
| --- | --- | --- | --- | --- |
| 100 | 2.41 | 1.43 | 1.69 | 1850 |
| 300 | 1.18 | 2.47 | 0.476 | 1710 |
| 600 | 0.960 | 2.94 | 0.327 | 1680 |

#### Which phonons carry it

| Frequency (THz) | Particle conductivity at 300 K (mW/(m K)) |
| --- | --- |
| 0.00 to 1.71 | 575.4 |
| 1.71 to 3.41 | 49.2 |
| 3.41 to 5.12 | 23.9 |
| 5.12 to 6.83 | 12.3 |
| 6.83 to 8.53 | 5.3 |
| 8.53 to 10.24 | 1.8 |
| 10.24 to 11.95 | 1.2 |
| 11.95 to 13.65 | 2.4 |
| 13.65 to 15.36 | 1.9 |
| 15.36 to 17.07 | 1.4 |
| 17.07 to 18.77 | 0.2 |
| 18.77 to 20.48 | 0.0 |
| 20.48 to 22.19 | 0.6 |
| 22.19 to 23.89 | 1.0 |
| 23.89 to 25.60 | 0.9 |
| 25.60 to 27.31 | 0.2 |
| 27.31 to 29.01 | 0.7 |
| 29.01 to 30.72 | 0.1 |
| 30.72 to 32.43 | 0.0 |
| 32.43 to 34.13 | 0.2 |

| Mean free path up to (nm) | Share of the particle conductivity |
| --- | --- |
| 0.12 | 0.4% |
| 0.24 | 2.2% |
| 0.48 | 6.1% |
| 0.96 | 11.7% |
| 1.9 | 17.1% |
| 3.9 | 23.7% |
| 7.7 | 31.7% |
| 15 | 43.6% |
| 31 | 61.5% |
| 62 | 79.5% |

Walls a distance L apart add a rate of about v/L to each mode. This is the mean conductivity with them, taking the terms between branches as unchanged, beside that of an isotopically pure crystal.

| T (K) | Large crystal | L = 10 nm | L = 30 nm | L = 100 nm | L = 1,000 nm | No isotopes |
| --- | --- | --- | --- | --- | --- | --- |
| 100 | 2.41 | 0.743 | 1.08 | 1.54 | 2.23 | 2.42 |
| 300 | 1.18 | 0.796 | 0.923 | 1.05 | 1.16 | 1.18 |
| 600 | 0.960 | 0.812 | 0.874 | 0.924 | 0.956 | 0.961 |

#### Convergence

At 300 K, as means over directions in W/(m K):

| Run | Wave vectors | Range of the constants (Å) | As particles | Between branches | Total |
| --- | --- | --- | --- | --- | --- |
| Main | 100 | 5.38 | 0.678 | 0.499 | 1.177 |
| Coarser mesh | 36 | 5.38 | 0.460 | 0.501 | 0.962 |
| Coarser mesh and shorter range | 36 | 4.41 | 0.414 | 0.507 | 0.922 |

The runs' differences give an error bar on the mean at 300 K. Where the finer mesh gives more, what a mesh misses is taken to go as its spacing.

| Source | Arithmetic | Change (W/(m K)) |
| --- | --- | --- |
| Mesh, carried on to an endless one | (1.177 − 0.962)/(∛(100/36) − 1) | 0.530 |
| Range of the constants | 0.922 − 0.962 | −0.040 |

The root of the sum of their squares is 0.532 W/(m K).

A finite mesh misses the longest sound waves, and relaxation times treat collisions that keep the crystal momentum as if they resisted the flow. Both tend to make the value too low, and leaving out four-phonon scattering and defects makes it too high.

### The polymorph's values

| T (K) | Mean over directions (W/(m K)) | Share from coherence between branches | Spread among orderings |
| --- | --- | --- | --- |
| 100 | 2.14 | 10% | 0.070 |
| 200 | 1.30 | 31% | 0.034 |
| 300 | 1.09 | 45% | 0.023 |
| 600 | 0.917 | 67% | 0.011 |
| 900 | 0.874 | 77% | 0.0066 |

At 300 K the mean is 1.09 ± 0.21 W/(m K). That bar is the mean's alone, and covers the mesh and the range of the third-order constants, but those constants weren't tested against DFT for ordering F1-7, ordering F1-1 or ordering F1-11. It doesn't cover the harmonic supercell's size, four-phonon scattering, the shift of frequencies with temperature or defects, which may matter more.

At 300 K ordering F1-7 conducts 0.952, 1.12 and 1.08 W/(m K) along its conventional axes a, b and c. Half of its particle part comes from mean free paths under 14 nm, and grains of 30 nm would bring the average over the orderings down to 0.904 W/(m K).

The error bar is the weighted mean of the orderings' own, which are 0.188 for ordering F1-7, 0.201 for ordering F1-1 and 0.532 for ordering F1-11. In ordering F1-11 a coarser mesh changes the value at 300 K by −18%, so it isn't converged to better than that. For these phonons DFT's structure of ordering F1-7 was relaxed afresh in the learned potential, which changed it by 5.6% in volume and up to 0.64 Å in an atom's place. The phonons are those of the result, which can differ from the search's structure too. For these phonons DFT's structure of ordering F1-1 was relaxed afresh in the learned potential, which changed it by 5.7% in volume and up to 0.74 Å in an atom's place. The phonons are those of the result, which can differ from the search's structure too. For these phonons DFT's structure of ordering F1-11 was relaxed afresh in the learned potential, which changed it by 5.2% in volume and up to 0.61 Å in an atom's place. The phonons are those of the result, which can differ from the search's structure too. With the force constants interpolated between the supercell's own wave vectors, ordering F1-11 has imaginary modes down to 0.32i THz, which are left out of any sum that meets them. At q = (−2/11, 2/11, −1/11) in the conventional cell's reciprocal axes, interpolation gives 0.32i THz, and a supercell that holds that wave vector gives 0.40 THz. So that mode is an artefact of the interpolation. False softness tends to overstate the atoms' thermal motion, and makes other values that hang on the lowest modes less sure. For Cu in ordering F1-7 48% of the rms force isn't harmonic at 600 K, so that element's motion is rough from there. For Cu in ordering F1-1 47% of the rms force isn't harmonic at 600 K, so that element's motion is rough from there. For Cu in ordering F1-11 48% of the rms force isn't harmonic at 600 K, so that element's motion is rough from there. No separate long-range electric term is added to the phonons, so the splitting of longitudinal from transverse optical modes is missing at Γ and rough near it. The values are for a perfect crystal, and assume that the phase survives at each temperature.



Further known sources of error: the mesh of k-points or wave vectors.

## Inelastic neutron scattering of polymorph F1

The phonons here are calculated in the learned interatomic potential that was used for the structure search.

A neutron that creates a phonon loses that phonon's energy, so the scattering at each momentum transfer Q maps the spectrum. For one mode of angular frequency ω and eigenvector e, the strength is |Σ b·exp(−Q·U·Q/2)·(Q·e)/√m|²·(n + 1)·ħ/(2ω). Σ runs over the primitive cell's N atoms, b is the natural element's coherent scattering length in pymatgen's table, U the atom's mean square displacement, m its mass and n the mode's occupation. The dynamical matrix is taken at Q with the atoms' positions in its phases, so e already holds the phase factor through which the atoms interfere. S(Q, E) is the sum of the strengths in an energy bin, averaged over the directions of Q, and divided by N and by the bin's width. Modes under 0.1 THz are left out.

Polymorph F1 is an ensemble of orderings. This covers ordering F1-7 (P1, 48 atoms), ordering F1-1 (P1, 48 atoms) and ordering F1-11 (P1, 48 atoms), which stand for 47%, 47% and 6% of its weight at 300 K, each for itself and for any uncalculated orderings that are assigned to it.

### Ordering F1-7

The phonons are the learned potential's, from a supercell of 3360 atoms. In each of 40 shells of Q, 0.25 1/Å thick, 100 vectors were drawn at random. The table gives S(Q, E) in thousandths of fm² per meV and atom, averaged over ranges of Q in 1/Å. Empty rows are skipped. Below the optical modes the scattering comes from few of the vectors, and is the least sure. Warming fills the low modes, but its thermal factor also weakens every one-phonon line, so the warm spectrum can lie under the cold one at high energies.

| Energy (meV) | 20 K, Q 0 to 2 | 20 K, Q 2 to 4 | 20 K, Q 4 to 6 | 20 K, Q 6 to 8 | 20 K, Q 8 to 10 | 300 K, Q 2 to 10 |
| --- | --- | --- | --- | --- | --- | --- |
| 0.0 to 2.6 | 0.9 | 7.0 | 42.8 | 39.4 | 79.1 | 211.9 |
| 2.6 to 5.2 | 2.1 | 40.4 | 90.7 | 189.2 | 259.6 | 450.2 |
| 5.2 to 7.8 | 7.2 | 66.9 | 176.0 | 317.3 | 457.3 | 519.7 |
| 7.8 to 10.4 | 9.8 | 74.5 | 201.5 | 354.9 | 514.9 | 429.0 |
| 10.4 to 13.0 | 10.0 | 62.4 | 168.1 | 303.2 | 434.0 | 303.1 |
| 13.0 to 15.7 | 4.4 | 34.4 | 88.9 | 169.5 | 239.7 | 149.8 |
| 15.7 to 18.3 | 2.1 | 23.0 | 60.5 | 120.4 | 152.1 | 92.0 |
| 18.3 to 20.9 | 2.1 | 20.8 | 56.1 | 95.9 | 132.1 | 73.0 |
| 20.9 to 23.5 | 1.1 | 10.9 | 28.3 | 51.6 | 71.5 | 34.7 |
| 23.5 to 26.1 | 1.2 | 10.7 | 28.3 | 49.7 | 71.1 | 32.4 |
| 26.1 to 28.7 | 1.3 | 9.6 | 25.8 | 45.5 | 63.5 | 27.3 |
| 28.7 to 31.3 | 1.2 | 9.5 | 25.3 | 43.6 | 62.5 | 24.8 |
| 31.3 to 33.9 | 1.3 | 9.3 | 24.7 | 40.7 | 58.3 | 22.6 |
| 33.9 to 36.5 | 0.9 | 5.9 | 15.7 | 25.8 | 39.5 | 15.0 |
| 39.1 to 41.7 | 0.9 | 6.5 | 17.5 | 30.0 | 43.4 | 15.7 |
| 41.7 to 44.4 | 0.8 | 5.4 | 13.9 | 22.2 | 34.3 | 12.1 |
| 47.0 to 49.6 | 0.8 | 5.4 | 14.5 | 25.0 | 36.7 | 13.4 |
| 49.6 to 52.2 | 0.9 | 5.4 | 13.4 | 23.3 | 35.7 | 12.8 |
| 52.2 to 54.8 | 0.9 | 4.9 | 13.6 | 22.5 | 34.9 | 11.8 |
| 54.8 to 57.4 | 0.8 | 4.6 | 12.2 | 19.8 | 32.4 | 10.8 |
| 57.4 to 60.0 | 0.7 | 4.7 | 11.8 | 19.5 | 31.1 | 10.6 |
| 60.0 to 62.6 | 0.5 | 3.2 | 8.3 | 14.2 | 21.4 | 7.3 |
| 62.6 to 65.2 | 0.5 | 2.8 | 7.2 | 12.2 | 20.2 | 6.3 |
| 65.2 to 67.8 | 0.8 | 4.1 | 10.9 | 18.1 | 29.4 | 9.5 |
| 67.8 to 70.4 | 0.5 | 2.7 | 6.8 | 11.6 | 19.0 | 5.9 |
| 70.4 to 73.0 | 0.8 | 4.1 | 10.6 | 17.0 | 28.4 | 8.7 |
| 73.0 to 75.7 | 0.4 | 2.4 | 6.5 | 10.6 | 17.3 | 5.4 |
| 75.7 to 78.3 | 0.2 | 1.1 | 3.3 | 4.8 | 8.4 | 2.6 |
| 78.3 to 80.9 | 0.2 | 1.0 | 3.1 | 5.1 | 8.3 | 2.6 |
| 86.1 to 88.7 | 0.1 | 1.1 | 2.9 | 4.7 | 7.7 | 2.5 |
| 88.7 to 91.3 | 0.1 | 0.9 | 2.3 | 4.3 | 6.3 | 2.1 |
| 91.3 to 93.9 | 0.1 | 1.1 | 2.8 | 4.8 | 7.3 | 2.2 |
| 93.9 to 96.5 | 0.4 | 2.7 | 6.8 | 12.2 | 18.2 | 5.7 |
| 96.5 to 99.1 | 0.3 | 2.2 | 4.9 | 10.0 | 15.1 | 4.9 |
| 99.1 to 101.7 | 0.2 | 1.2 | 3.3 | 5.8 | 8.5 | 2.7 |
| 101.7 to 104.4 | 0.7 | 4.0 | 9.1 | 17.5 | 23.6 | 7.9 |
| 104.4 to 107.0 | 0.3 | 1.5 | 3.7 | 6.9 | 10.1 | 3.2 |
| 109.6 to 112.2 | 0.3 | 1.4 | 3.5 | 6.1 | 9.3 | 2.8 |
| 112.2 to 114.8 | 0.3 | 1.8 | 3.8 | 7.1 | 10.7 | 3.4 |
| 114.8 to 117.4 | 0.3 | 1.9 | 3.9 | 8.4 | 12.5 | 4.0 |
| 117.4 to 120.0 | 0.0 | 0.3 | 0.7 | 1.2 | 1.7 | 0.6 |
| 122.6 to 125.2 | 0.2 | 0.8 | 1.8 | 4.0 | 5.1 | 1.7 |
| 127.8 to 130.4 | 0.1 | 0.9 | 1.2 | 3.3 | 3.6 | 1.4 |
| 140.9 to 143.5 | 0.1 | 0.8 | 1.2 | 3.0 | 3.7 | 1.3 |

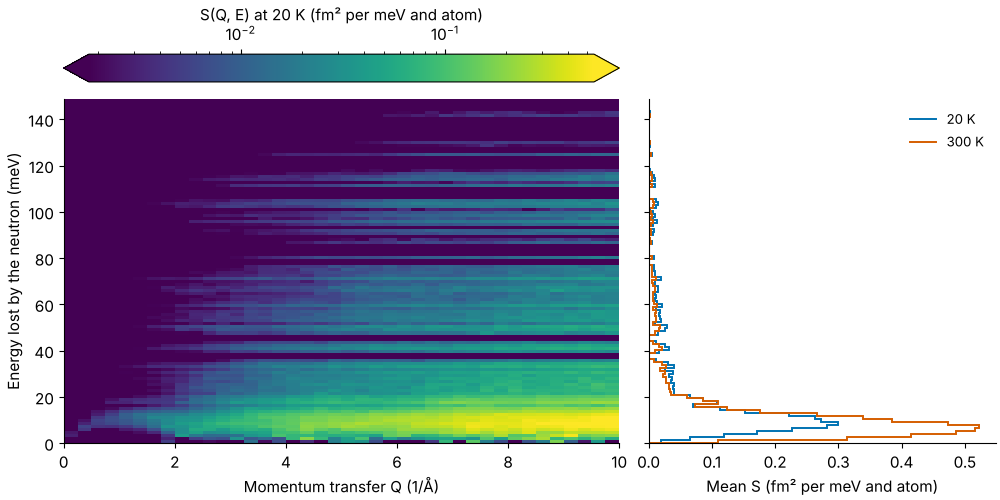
The coherent one-phonon scattering by a powder of ordering F1-7 at 20 K (left, on a logarithmic scale), and its mean over Q from 2 to 10 1/Å at two temperatures (right). The speckle comes from sampling 100 vectors in each shell of Q.

These are the peaks of the mean spectrum at 20 K. A peak is a bin, 1.30 meV wide, that stands over three combined standard errors above the dip between it and any higher one. The search starts after the first bin that lies wholly above 0.1 THz, and at most the ten highest are listed.

| Energy (meV) | THz | S (fm² per meV and atom) | Standard error of S over ten batches of directions |
| --- | --- | --- | --- |
| 8.5 | 2.05 | 0.2998 | ±0.0028 |
| 17.6 | 4.26 | 0.1086 | ±0.0025 |
| 30.7 | 7.41 | 0.0382 | ±0.0008 |
| 33.3 | 8.04 | 0.0400 | ±0.0006 |
| 41.1 | 9.94 | 0.0327 | ±0.0005 |
| 50.2 | 12.14 | 0.0284 | ±0.0005 |
| 52.8 | 12.77 | 0.0192 | ±0.0004 |
| 59.4 | 14.35 | 0.0216 | ±0.0003 |
| 65.9 | 15.93 | 0.0156 | ±0.0004 |
| 71.1 | 17.19 | 0.0199 | ±0.0005 |

### Ordering F1-1

The phonons are the learned potential's, from a supercell of 3360 atoms. In each of 40 shells of Q, 0.25 1/Å thick, 100 vectors were drawn at random. The table gives S(Q, E) in thousandths of fm² per meV and atom, averaged over ranges of Q in 1/Å. Empty rows are skipped. Below the optical modes the scattering comes from few of the vectors, and is the least sure. Warming fills the low modes, but its thermal factor also weakens every one-phonon line, so the warm spectrum can lie under the cold one at high energies.

| Energy (meV) | 20 K, Q 0 to 2 | 20 K, Q 2 to 4 | 20 K, Q 4 to 6 | 20 K, Q 6 to 8 | 20 K, Q 8 to 10 | 300 K, Q 2 to 10 |
| --- | --- | --- | --- | --- | --- | --- |
| 0.0 to 2.6 | 0.5 | 9.5 | 35.8 | 69.5 | 148.1 | 316.3 |
| 2.6 to 5.2 | 2.0 | 33.6 | 91.2 | 173.8 | 246.6 | 421.6 |
| 5.2 to 7.8 | 6.4 | 63.3 | 171.2 | 307.2 | 448.6 | 508.6 |
| 7.8 to 10.5 | 10.5 | 76.4 | 211.8 | 365.0 | 549.1 | 451.8 |
| 10.5 to 13.1 | 9.7 | 59.1 | 158.8 | 280.6 | 418.4 | 287.9 |
| 13.1 to 15.7 | 4.2 | 34.8 | 92.3 | 175.6 | 239.9 | 154.7 |
| 15.7 to 18.3 | 2.2 | 24.6 | 60.9 | 111.3 | 155.5 | 91.6 |
| 18.3 to 20.9 | 2.0 | 20.2 | 50.4 | 95.3 | 124.5 | 70.1 |
| 20.9 to 23.5 | 1.2 | 12.3 | 31.0 | 58.2 | 77.8 | 38.6 |
| 23.5 to 26.1 | 1.1 | 10.7 | 27.4 | 48.2 | 70.4 | 32.0 |
| 26.1 to 28.8 | 1.4 | 10.2 | 27.5 | 52.8 | 66.0 | 30.1 |
| 28.8 to 31.4 | 1.3 | 9.5 | 24.2 | 42.7 | 59.1 | 24.5 |
| 31.4 to 34.0 | 1.2 | 8.4 | 22.9 | 39.1 | 58.5 | 22.3 |
| 34.0 to 36.6 | 0.9 | 6.2 | 16.7 | 29.3 | 43.1 | 16.3 |
| 39.2 to 41.8 | 0.9 | 6.0 | 15.9 | 25.8 | 41.6 | 14.5 |
| 41.8 to 44.4 | 0.8 | 5.3 | 14.4 | 22.7 | 36.5 | 12.5 |
| 44.4 to 47.1 | 0.0 | 0.1 | 0.1 | 0.4 | 0.4 | 0.1 |
| 47.1 to 49.7 | 1.0 | 6.1 | 17.4 | 28.7 | 43.7 | 15.7 |
| 49.7 to 52.3 | 0.7 | 4.0 | 11.3 | 18.6 | 28.2 | 10.2 |
| 52.3 to 54.9 | 0.8 | 4.5 | 12.4 | 20.9 | 31.3 | 10.9 |
| 54.9 to 57.5 | 0.9 | 5.2 | 13.9 | 22.3 | 35.1 | 12.2 |
| 57.5 to 60.1 | 0.7 | 4.9 | 11.2 | 20.8 | 32.3 | 11.0 |
| 60.1 to 62.7 | 0.5 | 3.0 | 7.5 | 12.9 | 22.0 | 7.0 |
| 62.7 to 65.4 | 0.5 | 2.8 | 7.1 | 12.6 | 18.8 | 6.3 |
| 65.4 to 68.0 | 0.8 | 4.3 | 11.6 | 18.1 | 28.3 | 9.6 |
| 68.0 to 70.6 | 0.6 | 2.9 | 7.4 | 13.0 | 19.5 | 6.5 |
| 70.6 to 73.2 | 1.0 | 5.1 | 12.8 | 20.4 | 32.6 | 10.5 |
| 73.2 to 75.8 | 0.2 | 1.3 | 4.0 | 6.1 | 10.8 | 3.2 |
| 75.8 to 78.4 | 0.2 | 1.1 | 3.3 | 4.7 | 8.0 | 2.5 |
| 78.4 to 81.0 | 0.2 | 1.0 | 3.1 | 5.1 | 8.3 | 2.5 |
| 86.3 to 88.9 | 0.1 | 1.1 | 2.8 | 4.9 | 7.6 | 2.5 |
| 88.9 to 91.5 | 0.0 | 0.1 | 0.2 | 0.4 | 0.6 | 0.2 |
| 91.5 to 94.1 | 0.3 | 1.9 | 5.0 | 8.9 | 13.6 | 4.3 |
| 94.1 to 96.7 | 0.3 | 2.0 | 4.6 | 9.4 | 13.5 | 4.6 |
| 96.7 to 99.3 | 0.4 | 2.7 | 6.6 | 12.2 | 17.0 | 5.7 |
| 99.3 to 102.0 | 0.4 | 2.6 | 6.0 | 10.9 | 16.2 | 5.1 |
| 102.0 to 104.6 | 0.6 | 3.6 | 7.9 | 15.5 | 22.4 | 7.1 |
| 104.6 to 107.2 | 0.2 | 0.9 | 2.2 | 4.0 | 6.1 | 1.9 |
| 107.2 to 109.8 | 0.1 | 0.8 | 1.9 | 3.5 | 5.0 | 1.6 |
| 109.8 to 112.4 | 0.2 | 1.0 | 2.5 | 4.4 | 6.0 | 2.0 |
| 112.4 to 115.0 | 0.3 | 1.7 | 3.7 | 7.3 | 10.2 | 3.4 |
| 115.0 to 117.6 | 0.3 | 1.7 | 3.8 | 7.9 | 10.4 | 3.6 |
| 117.6 to 120.2 | 0.0 | 0.2 | 0.3 | 0.8 | 1.1 | 0.3 |
| 122.9 to 125.5 | 0.2 | 0.8 | 1.8 | 3.8 | 4.9 | 1.6 |
| 128.1 to 130.7 | 0.1 | 0.9 | 1.2 | 3.3 | 3.6 | 1.3 |
| 141.2 to 143.8 | 0.1 | 0.9 | 1.2 | 3.2 | 3.5 | 1.3 |

These are the peaks of the mean spectrum at 20 K. A peak is a bin, 1.31 meV wide, that stands over three combined standard errors above the dip between it and any higher one. The search starts after the first bin that lies wholly above 0.1 THz, and at most the ten highest are listed.

| Energy (meV) | THz | S (fm² per meV and atom) | Standard error of S over ten batches of directions |
| --- | --- | --- | --- |
| 8.5 | 2.05 | 0.3078 | ±0.0030 |
| 17.6 | 4.27 | 0.1097 | ±0.0011 |
| 28.1 | 6.79 | 0.0444 | ±0.0003 |
| 33.3 | 8.06 | 0.0347 | ±0.0003 |
| 41.2 | 9.96 | 0.0286 | ±0.0006 |
| 49.0 | 11.85 | 0.0267 | ±0.0006 |
| 55.5 | 13.43 | 0.0263 | ±0.0006 |
| 58.2 | 14.06 | 0.0181 | ±0.0006 |
| 67.3 | 16.28 | 0.0210 | ±0.0006 |
| 71.2 | 17.22 | 0.0194 | ±0.0004 |

### Ordering F1-11

The phonons are the learned potential's, from a supercell of 3408 atoms. In each of 40 shells of Q, 0.25 1/Å thick, 100 vectors were drawn at random. The table gives S(Q, E) in thousandths of fm² per meV and atom, averaged over ranges of Q in 1/Å. Empty rows are skipped. Below the optical modes the scattering comes from few of the vectors, and is the least sure. Warming fills the low modes, but its thermal factor also weakens every one-phonon line, so the warm spectrum can lie under the cold one at high energies.

| Energy (meV) | 20 K, Q 0 to 2 | 20 K, Q 2 to 4 | 20 K, Q 4 to 6 | 20 K, Q 6 to 8 | 20 K, Q 8 to 10 | 300 K, Q 2 to 10 |
| --- | --- | --- | --- | --- | --- | --- |
| 0.0 to 2.6 | 0.6 | 10.0 | 40.1 | 36.4 | 80.2 | 212.1 |
| 2.6 to 5.3 | 2.1 | 38.2 | 86.2 | 182.0 | 246.0 | 428.6 |
| 5.3 to 7.9 | 7.2 | 66.4 | 173.1 | 319.5 | 451.7 | 517.9 |
| 7.9 to 10.5 | 10.0 | 76.5 | 205.8 | 364.4 | 526.3 | 442.5 |
| 10.5 to 13.1 | 9.7 | 59.9 | 159.9 | 289.7 | 419.7 | 293.6 |
| 13.1 to 15.8 | 4.2 | 33.3 | 88.9 | 168.7 | 231.8 | 149.8 |
| 15.8 to 18.4 | 2.1 | 22.1 | 58.8 | 114.0 | 148.5 | 90.0 |
| 18.4 to 21.0 | 2.1 | 21.9 | 58.0 | 100.9 | 138.4 | 77.4 |
| 21.0 to 23.6 | 1.1 | 11.2 | 28.9 | 52.3 | 74.2 | 36.1 |
| 23.6 to 26.3 | 1.1 | 8.6 | 25.2 | 44.1 | 61.5 | 28.7 |
| 26.3 to 28.9 | 1.5 | 11.1 | 27.9 | 49.4 | 72.1 | 30.3 |
| 28.9 to 31.5 | 1.1 | 7.9 | 21.8 | 37.4 | 53.0 | 22.2 |
| 31.5 to 34.1 | 1.4 | 9.5 | 25.6 | 42.8 | 62.7 | 24.3 |
| 34.1 to 36.8 | 0.8 | 5.8 | 15.1 | 24.4 | 36.2 | 14.1 |
| 36.8 to 39.4 | 0.3 | 2.2 | 6.1 | 9.1 | 14.8 | 5.5 |
| 39.4 to 42.0 | 0.6 | 4.7 | 12.5 | 20.9 | 30.6 | 11.4 |
| 42.0 to 44.6 | 0.8 | 5.2 | 12.8 | 22.1 | 33.0 | 11.5 |
| 44.6 to 47.3 | 0.1 | 0.3 | 0.8 | 1.7 | 2.7 | 0.9 |
| 47.3 to 49.9 | 0.8 | 5.2 | 13.6 | 23.9 | 34.9 | 12.9 |
| 49.9 to 52.5 | 0.9 | 5.6 | 14.9 | 24.5 | 38.4 | 13.6 |
| 52.5 to 55.1 | 0.7 | 4.1 | 10.7 | 18.5 | 28.6 | 9.8 |
| 55.1 to 57.8 | 0.9 | 5.0 | 14.0 | 22.7 | 35.3 | 12.4 |
| 57.8 to 60.4 | 0.8 | 4.8 | 12.0 | 20.1 | 32.1 | 10.9 |
| 60.4 to 63.0 | 0.5 | 3.0 | 7.5 | 13.0 | 19.7 | 6.7 |
| 63.0 to 65.6 | 0.5 | 2.9 | 7.9 | 13.7 | 22.4 | 7.3 |
| 65.6 to 68.3 | 0.9 | 4.7 | 12.2 | 20.3 | 33.1 | 10.7 |
| 68.3 to 70.9 | 0.8 | 4.1 | 10.5 | 16.5 | 28.0 | 8.9 |
| 70.9 to 73.5 | 0.6 | 3.1 | 7.8 | 13.2 | 20.9 | 6.4 |
| 73.5 to 76.1 | 0.4 | 2.3 | 6.6 | 10.4 | 18.0 | 5.6 |
| 78.8 to 81.4 | 0.2 | 1.0 | 3.2 | 5.0 | 8.4 | 2.8 |
| 86.6 to 89.3 | 0.2 | 1.7 | 4.2 | 7.5 | 12.3 | 4.0 |
| 89.3 to 91.9 | 0.1 | 0.3 | 1.0 | 1.6 | 2.3 | 0.8 |
| 91.9 to 94.5 | 0.1 | 1.1 | 2.7 | 5.0 | 7.1 | 2.3 |
| 94.5 to 97.2 | 0.2 | 1.6 | 3.9 | 7.4 | 11.1 | 3.7 |
| 97.2 to 99.8 | 0.6 | 4.2 | 9.7 | 18.4 | 27.5 | 8.8 |
| 99.8 to 102.4 | 0.5 | 3.0 | 7.2 | 13.3 | 18.1 | 6.1 |
| 102.4 to 105.0 | 0.4 | 2.0 | 4.7 | 8.6 | 12.2 | 4.0 |
| 105.0 to 107.7 | 0.2 | 0.9 | 2.2 | 4.3 | 6.1 | 1.9 |
| 110.3 to 112.9 | 0.4 | 2.0 | 4.8 | 8.4 | 13.1 | 4.0 |
| 112.9 to 115.5 | 0.3 | 1.9 | 4.2 | 8.2 | 12.3 | 4.0 |
| 115.5 to 118.2 | 0.2 | 1.2 | 2.5 | 5.5 | 8.1 | 2.6 |
| 118.2 to 120.8 | 0.0 | 0.1 | 0.3 | 0.6 | 0.9 | 0.3 |
| 120.8 to 123.4 | 0.2 | 0.8 | 1.7 | 4.0 | 5.0 | 1.7 |
| 126.0 to 128.7 | 0.1 | 0.9 | 1.3 | 3.4 | 3.6 | 1.4 |
| 139.2 to 141.8 | 0.1 | 0.8 | 1.2 | 3.1 | 3.8 | 1.4 |

These are the peaks of the mean spectrum at 20 K. A peak is a bin, 1.31 meV wide, that stands over three combined standard errors above the dip between it and any higher one. The search starts after the first bin that lies wholly above 0.1 THz, and at most the ten highest are listed.

| Energy (meV) | THz | S (fm² per meV and atom) | Standard error of S over ten batches of directions |
| --- | --- | --- | --- |
| 8.5 | 2.06 | 0.2998 | ±0.0043 |
| 17.7 | 4.29 | 0.0993 | ±0.0020 |
| 28.2 | 6.83 | 0.0453 | ±0.0005 |
| 32.2 | 7.78 | 0.0396 | ±0.0006 |
| 42.7 | 10.32 | 0.0259 | ±0.0005 |
| 49.2 | 11.90 | 0.0225 | ±0.0002 |
| 51.9 | 12.54 | 0.0247 | ±0.0004 |
| 55.8 | 13.49 | 0.0265 | ±0.0003 |
| 59.7 | 14.44 | 0.0216 | ±0.0004 |
| 66.3 | 16.03 | 0.0189 | ±0.0004 |

### Limits

As a test, six supercells were drawn from the harmonic phonons' own distribution of displacements, with zero-point motion. This is the rms force that the harmonic constants miss in them, as a share of the whole, at the first of 100, 300 and 600 K where it passes 40%. The test's supercell is smaller than the phonons', and has harmonic constants of its own. A large share need not shift an element's mean frequency much.

| T (K) | All atoms of ordering F1-7 | O | P | V | Cu | As | Ta |
| --- | --- | --- | --- | --- | --- | --- | --- |
| 600 | 37% | 37% | 26% | 32% | 48% | 29% | 31% |

| T (K) | All atoms of ordering F1-1 | O | P | V | Cu | As | Ta |
| --- | --- | --- | --- | --- | --- | --- | --- |
| 600 | 38% | 38% | 27% | 30% | 47% | 29% | 32% |

| T (K) | All atoms of ordering F1-11 | O | P | V | Cu | As | Ta |
| --- | --- | --- | --- | --- | --- | --- | --- |
| 600 | 37% | 38% | 25% | 39% | 48% | 28% | 31% |

The bars cover the sampling alone. Incoherent scattering, absorption, scattering by several phonons and the modes' widths are left out, as is which Q and E an instrument can reach. For these phonons DFT's structure of ordering F1-7 was relaxed afresh in the learned potential, which changed it by 5.6% in volume and up to 0.64 Å in an atom's place. The phonons are those of the result, which can differ from the search's structure too. For these phonons DFT's structure of ordering F1-1 was relaxed afresh in the learned potential, which changed it by 5.7% in volume and up to 0.74 Å in an atom's place. The phonons are those of the result, which can differ from the search's structure too. For these phonons DFT's structure of ordering F1-11 was relaxed afresh in the learned potential, which changed it by 5.2% in volume and up to 0.61 Å in an atom's place. The phonons are those of the result, which can differ from the search's structure too. With the force constants interpolated between the supercell's own wave vectors, ordering F1-11 has imaginary modes down to 0.32i THz, which are left out of any sum that meets them. At q = (−2/11, 2/11, −1/11) in the conventional cell's reciprocal axes, interpolation gives 0.32i THz, and a supercell that holds that wave vector gives 0.40 THz. So that mode is an artefact of the interpolation. False softness tends to overstate the atoms' thermal motion, and makes other values that hang on the lowest modes less sure. For Cu in ordering F1-7 48% of the rms force isn't harmonic at 600 K, so that element's motion is rough from there. For Cu in ordering F1-1 47% of the rms force isn't harmonic at 600 K, so that element's motion is rough from there. For Cu in ordering F1-11 48% of the rms force isn't harmonic at 600 K, so that element's motion is rough from there. No separate long-range electric term is added to the phonons, so the splitting of longitudinal from transverse optical modes is missing at Γ and rough near it.

## Powder patterns and thermal motion of polymorph F1

DFT here is VASP in r²SCAN+rVV10.

The phonons here are calculated in the learned interatomic potential that was used for the structure search.

A powder pattern is how a laboratory would recognise the phase. The lines' places follow from the cell by Bragg's law, λ = 2d sin θ, and their strengths from the structure factor F = Σ f·exp(−2π² g·U·g)·exp(2πi g·r), summed over the atoms. Here g is the reciprocal vector of length 1/d, r an atom's place, U its tensor of mean square displacements, and f its scattering strength. For X-rays f starts at the atomic number and falls with sin θ/λ, and for neutrons it's a fixed length, which doesn't grow with the atomic number. Both come from standard tables for neutral, natural atoms. The wavelength is set to λ = 1.5406 Å (copper Kα₁) throughout.

Polymorph F1 is an ensemble of orderings. Patterns were simulated for ordering F1-7 (P1, 48 atoms), ordering F1-1 (P1, 48 atoms) and ordering F1-11 (P1, 48 atoms), which stand for 47%, 47% and 6% of its weight at 300 K, each for itself and for any uncalculated orderings that are assigned to it. The drawn pattern is their sum with those weights. Each is a periodic ordering, so disorder within a crystal isn't included.

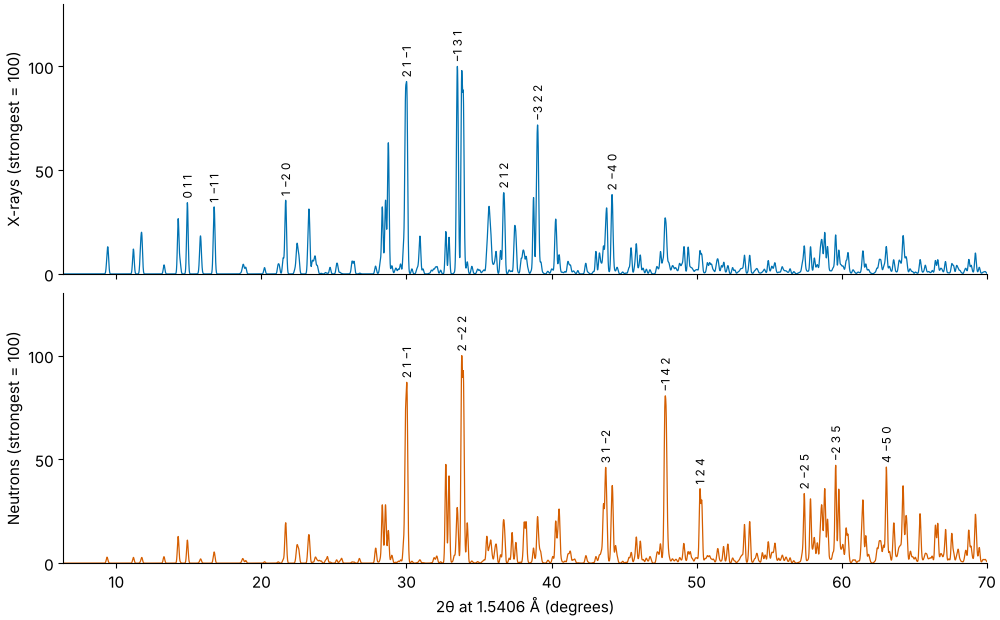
The calculated powder pattern of ordering F1-7, ordering F1-1 and ordering F1-11, added by their weights as separate crystallites, for X-rays (top) and neutrons (bottom). Lines are given a full width of 0.12°, and some strong peaks are labelled, in the conventional cell of ordering F1-7, by the reflection that adds the most at their top.

### Ordering F1-7

DFT's static cell, in P1, has a = 8.004, b = 8.299 and c = 9.427 Å, with α = 90.2°, β = 95.0° and γ = 108.8°. The thermal strain comes from the learned potential's phonons in twelve strained cells. To first order it is the elastic compliance times Σ E·γ/V, where E is a mode's energy with its zero-point part, γ its Grüneisen tensor and V the volume. At 300 K that gives −0.12%, 1.02% and 0.68% along a, b and c. The cell then has a = 7.996, b = 8.383 and c = 9.492 Å, with α = 90.5°, β = 95.4° and γ = 109.1°, which is 1.3% larger in volume. The fractional coordinates are left as DFT's.

#### Thermal motion

An atom of mass m has U = Σ E·e·e*/(m·ω²), averaged over the mesh's wave vectors and summed over the branches, where E is a mode's energy with its zero-point part and e the atom's part of its eigenvector. These come from the learned potential's harmonic phonons, on a mesh of 8×8×6. A finite mesh misses a little of the longest waves' motion. At 300 K the distinct sites have the following, in Å², with B = 8π²U for the mean.

| Element and Wyckoff letter | x | y | z | Least U | Middle | Greatest | Mean U | B |
| --- | --- | --- | --- | --- | --- | --- | --- | --- |
| O a | 0.3881 | 0.0711 | 0.2989 | 0.0117 | 0.0122 | 0.0224 | 0.0154 | 1.22 |
| O a | 0.7763 | 0.1631 | 0.2087 | 0.0089 | 0.0165 | 0.0283 | 0.0179 | 1.42 |
| O a | 0.6360 | 0.4350 | 0.1828 | 0.0113 | 0.0125 | 0.0242 | 0.0160 | 1.26 |
| O a | 0.8669 | 0.6832 | 0.9684 | 0.0097 | 0.0200 | 0.0218 | 0.0172 | 1.36 |
| O a | 0.6980 | 0.3410 | 0.8825 | 0.0106 | 0.0145 | 0.0316 | 0.0189 | 1.49 |
| O a | 0.9813 | 0.4941 | 0.3034 | 0.0104 | 0.0111 | 0.0376 | 0.0197 | 1.55 |
| O a | 0.2776 | 0.1544 | 0.0576 | 0.0102 | 0.0142 | 0.0154 | 0.0133 | 1.05 |
| O a | 0.7236 | 0.3220 | 0.4533 | 0.0100 | 0.0134 | 0.0150 | 0.0128 | 1.01 |
| O a | 0.7285 | 0.7404 | 0.6423 | 0.0113 | 0.0124 | 0.0218 | 0.0152 | 1.20 |
| O a | 0.1045 | 0.8332 | 0.5444 | 0.0085 | 0.0168 | 0.0267 | 0.0173 | 1.37 |
| O a | 0.9402 | 0.0882 | 0.5334 | 0.0114 | 0.0122 | 0.0233 | 0.0157 | 1.24 |
| O a | 0.2682 | 0.3178 | 0.2830 | 0.0084 | 0.0164 | 0.0272 | 0.0173 | 1.37 |
| O a | 0.0634 | 0.0233 | 0.2325 | 0.0106 | 0.0117 | 0.0317 | 0.0180 | 1.42 |
| O a | 0.2951 | 0.1658 | 0.6203 | 0.0101 | 0.0110 | 0.0331 | 0.0181 | 1.43 |
| O a | 0.6169 | 0.8412 | 0.3752 | 0.0102 | 0.0129 | 0.0151 | 0.0128 | 1.01 |
| O a | 0.0570 | 0.9973 | 0.7990 | 0.0102 | 0.0137 | 0.0145 | 0.0128 | 1.01 |
| O a | 0.0540 | 0.3949 | 0.0010 | 0.0117 | 0.0139 | 0.0235 | 0.0164 | 1.29 |
| O a | 0.4197 | 0.5080 | 0.8798 | 0.0094 | 0.0214 | 0.0306 | 0.0204 | 1.61 |
| O a | 0.2040 | 0.7151 | 0.8843 | 0.0121 | 0.0136 | 0.0310 | 0.0189 | 1.49 |
| O a | 0.5598 | 0.9976 | 0.6204 | 0.0086 | 0.0166 | 0.0298 | 0.0183 | 1.45 |
| O a | 0.3784 | 0.6609 | 0.5401 | 0.0101 | 0.0110 | 0.0328 | 0.0180 | 1.42 |
| O a | 0.5858 | 0.8557 | 0.9110 | 0.0117 | 0.0131 | 0.0295 | 0.0181 | 1.43 |
| O a | 0.9427 | 0.5086 | 0.6862 | 0.0107 | 0.0131 | 0.0143 | 0.0127 | 1.00 |
| O a | 0.4074 | 0.6606 | 0.1416 | 0.0111 | 0.0135 | 0.0140 | 0.0129 | 1.02 |
| P a | 0.2537 | 0.1450 | 0.2217 | 0.0072 | 0.0103 | 0.0124 | 0.0100 | 0.79 |
| V a | 0.4032 | 0.6856 | 0.9551 | 0.0078 | 0.0113 | 0.0132 | 0.0108 | 0.85 |
| Cu a | 0.3928 | 0.8657 | 0.2161 | 0.0112 | 0.0183 | 0.0231 | 0.0175 | 1.38 |
| Cu a | 0.9580 | 0.8267 | 0.1203 | 0.0102 | 0.0204 | 0.0282 | 0.0196 | 1.55 |
| Cu a | 0.4953 | 0.2713 | 0.9794 | 0.0127 | 0.0170 | 0.0275 | 0.0190 | 1.50 |
| Cu a | 0.4969 | 0.2155 | 0.5172 | 0.0118 | 0.0196 | 0.0232 | 0.0182 | 1.44 |
| Cu a | 0.6602 | 0.0321 | 0.0466 | 0.0103 | 0.0224 | 0.0283 | 0.0203 | 1.61 |
| Cu a | 0.6408 | 0.6410 | 0.2777 | 0.0108 | 0.0179 | 0.0232 | 0.0173 | 1.37 |
| Cu a | 0.7162 | 0.5325 | 0.5435 | 0.0106 | 0.0172 | 0.0227 | 0.0169 | 1.33 |
| Cu a | 0.3762 | 0.4591 | 0.4441 | 0.0092 | 0.0202 | 0.0242 | 0.0179 | 1.41 |
| Cu a | 0.8482 | 0.9608 | 0.3228 | 0.0115 | 0.0148 | 0.0222 | 0.0162 | 1.28 |
| Cu a | 0.8165 | 0.8934 | 0.8561 | 0.0126 | 0.0166 | 0.0222 | 0.0171 | 1.35 |
| Cu a | 0.9660 | 0.7088 | 0.3767 | 0.0095 | 0.0201 | 0.0263 | 0.0186 | 1.47 |
| Cu a | 0.9488 | 0.2944 | 0.6233 | 0.0109 | 0.0182 | 0.0234 | 0.0175 | 1.38 |
| Cu a | 0.0408 | 0.2021 | 0.8910 | 0.0114 | 0.0183 | 0.0229 | 0.0175 | 1.38 |
| Cu a | 0.6777 | 0.1422 | 0.7790 | 0.0098 | 0.0227 | 0.0269 | 0.0198 | 1.56 |
| Cu a | 0.1686 | 0.6032 | 0.6259 | 0.0116 | 0.0215 | 0.0248 | 0.0193 | 1.52 |
| Cu a | 0.1818 | 0.5388 | 0.1989 | 0.0124 | 0.0181 | 0.0284 | 0.0197 | 1.55 |
| Cu a | 0.3262 | 0.3624 | 0.7294 | 0.0096 | 0.0213 | 0.0273 | 0.0194 | 1.53 |
| Cu a | 0.2410 | 0.9334 | 0.9650 | 0.0116 | 0.0193 | 0.0236 | 0.0182 | 1.44 |
| As a | 0.7730 | 0.3488 | 0.2780 | 0.0073 | 0.0103 | 0.0118 | 0.0098 | 0.77 |
| As a | 0.5793 | 0.8186 | 0.5537 | 0.0071 | 0.0098 | 0.0122 | 0.0097 | 0.77 |
| As a | 0.0930 | 0.0113 | 0.6188 | 0.0071 | 0.0103 | 0.0116 | 0.0097 | 0.76 |
| Ta a | 0.9250 | 0.5060 | 0.8882 | 0.0080 | 0.0113 | 0.0136 | 0.0110 | 0.86 |

| T (K) | Mean U of O | Mean U of P | Mean U of V | Mean U of Cu | Mean U of As | Mean U of Ta |
| --- | --- | --- | --- | --- | --- | --- |
| 0 | 0.0039 | 0.0019 | 0.0018 | 0.0029 | 0.0015 | 0.0012 |
| 100 | 0.0069 | 0.0039 | 0.0041 | 0.0066 | 0.0036 | 0.0038 |
| 200 | 0.0115 | 0.0069 | 0.0074 | 0.0124 | 0.0066 | 0.0074 |
| 300 | 0.0164 | 0.0100 | 0.0108 | 0.0183 | 0.0097 | 0.0110 |
| 400 | 0.0215 | 0.0131 | 0.0142 | 0.0243 | 0.0129 | 0.0146 |
| 600 | 0.0317 | 0.0194 | 0.0211 | 0.0364 | 0.0192 | 0.0218 |
| 900 | 0.0472 | 0.0289 | 0.0316 | 0.0544 | 0.0287 | 0.0327 |

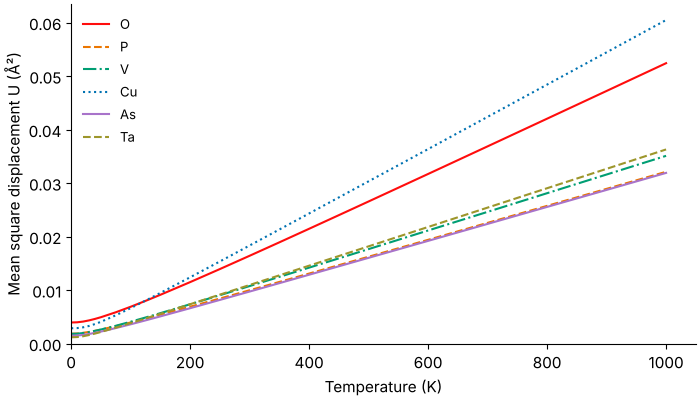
The harmonic mean square displacement along one direction in ordering F1-7, averaged over directions and over each element's atoms. What remains at 0 K is zero-point motion.

#### The strongest X-ray line, worked through

For 2 −2 2, d = 2.6492 Å, so 2θ = 33.81° and sin θ/λ = 0.1887 per Å. Each element's sum is over its atoms in the calculated cell of 48, and holds their phases and thermal factors.

| Element | f (electrons) | Sum, real part | Imaginary part |
| --- | --- | --- | --- |
| O | 5.81 | −9.812 | −0.174 |
| P | 10.59 | −0.514 | −0.819 |
| V | 17.37 | −0.546 | 0.798 |
| Cu | 23.94 | −12.901 | 0.216 |
| As | 26.67 | −2.252 | 0.410 |
| Ta | 62.43 | −0.728 | −0.637 |

Adding f times each sum gives |F| = 486.8 electrons. The line's strength is |F|² times the number of equivalent reflections, 2, times the Lorentz and polarisation factor (1 + cos²2θ)/(sin²θ·cos θ) = 20.9. Neutrons have the same form without the factor 1 + cos²2θ.

#### Lines

From 2θ = 3.1° to 70°, 245 distinct reflections reach 1% of the strongest for X-rays or for neutrons. These are the 150 strongest. Reflections that overlap are listed apart.

| h k l | d (Å) | 2θ (°) | Equivalents | X-ray F (electrons) | X-ray strength (strongest = 100) | Neutron F (fm) | Neutron strength (strongest = 100) |
| --- | --- | --- | --- | --- | --- | --- | --- |
| 0 0 1 | 9.4413 | 9.36 | 2 | 32.4 | 6.3 | 9.1 | 3.2 |
| 0 1 0 | 7.9163 | 11.17 | 2 | 36.5 | 5.6 | 7.7 | 1.6 |
| 1 0 0 | 7.5173 | 11.76 | 2 | 72.5 | 19.9 | 11.4 | 3.2 |
| 1 −1 0 | 6.6518 | 13.30 | 2 | 31.1 | 2.9 | 8.2 | 1.3 |
| 1 0 −1 | 6.2007 | 14.27 | 2 | 73.6 | 13.9 | 20.6 | 7.0 |
| 0 1 −1 | 6.1933 | 14.29 | 2 | 40.5 | 4.2 | 6.9 | 0.8 |
| 0 1 1 | 5.9464 | 14.89 | 2 | 90.7 | 19.3 | 20.0 | 6.1 |
| 1 0 1 | 5.6059 | 15.80 | 2 | 64.5 | 8.6 | 8.2 | 0.9 |
| −1 1 1 | 5.5885 | 15.85 | 2 | 50.4 | 5.2 | 1.5 | 0.0 |
| 1 −1 1 | 5.2985 | 16.72 | 2 | 104.2 | 20.1 | 16.2 | 3.2 |
| 1 1 0 | 4.7295 | 18.75 | 2 | 39.4 | 2.3 | 12.1 | 1.4 |
| 0 0 2 | 4.7207 | 18.78 | 2 | 43.5 | 2.8 | 4.3 | 0.2 |
| 1 1 −1 | 4.3889 | 20.22 | 2 | 44.5 | 2.5 | 6.6 | 0.4 |
| 1 0 −2 | 4.1974 | 21.15 | 2 | 63.2 | 4.6 | 9.7 | 0.7 |
| 0 1 −2 | 4.1302 | 21.50 | 2 | 86.6 | 8.3 | 15.2 | 1.7 |
| 1 −2 0 | 4.1024 | 21.65 | 2 | 132.5 | 19.1 | 40.1 | 11.7 |
| 0 2 0 | 3.9581 | 22.44 | 2 | 57.1 | 3.3 | 8.9 | 0.5 |
| −1 1 2 | 3.9568 | 22.45 | 2 | 49.6 | 2.5 | 20.9 | 3.0 |
| 2 −1 0 | 3.9333 | 22.59 | 2 | 92.1 | 8.4 | 29.3 | 5.8 |
| 1 0 2 | 3.8241 | 23.24 | 2 | 153.4 | 22.0 | 39.4 | 9.9 |
| −1 2 1 | 3.7812 | 23.51 | 2 | 53.6 | 2.6 | 3.6 | 0.1 |
| 2 0 0 | 3.7586 | 23.65 | 2 | 52.8 | 2.5 | 3.6 | 0.1 |
| 1 −1 2 | 3.7509 | 23.70 | 2 | 61.0 | 3.4 | 8.7 | 0.5 |
| −2 1 1 | 3.7490 | 23.71 | 2 | 56.1 | 2.8 | 14.2 | 1.2 |
| 1 −2 1 | 3.7441 | 23.75 | 2 | 53.2 | 2.5 | 16.6 | 1.7 |
| 2 0 −1 | 3.6228 | 24.55 | 2 | 21.0 | 0.4 | 25.7 | 3.8 |
| 0 2 1 | 3.5977 | 24.73 | 2 | 55.7 | 2.6 | 7.0 | 0.3 |
| 2 −1 1 | 3.5232 | 25.26 | 2 | 68.6 | 3.7 | 5.3 | 0.2 |
| 2 0 1 | 3.3745 | 26.39 | 2 | 100.1 | 7.2 | 11.2 | 0.6 |
| −2 2 1 | 3.1940 | 27.91 | 2 | 47.2 | 1.4 | 31.7 | 4.5 |
| −2 1 2 | 3.1607 | 28.21 | 2 | 80.9 | 4.1 | 21.4 | 2.0 |
| 0 0 3 | 3.1471 | 28.34 | 2 | 249.9 | 38.5 | 87.8 | 33.5 |
| −1 2 2 | 3.1174 | 28.61 | 2 | 71.2 | 3.1 | 10.3 | 0.4 |
| 1 2 0 | 3.1064 | 28.72 | 2 | 66.6 | 2.7 | 11.4 | 0.6 |
| 2 0 −2 | 3.1003 | 28.77 | 2 | 239.4 | 34.2 | 43.1 | 7.9 |
| 1 −2 2 | 3.0760 | 29.00 | 2 | 64.5 | 2.4 | 21.3 | 1.9 |
| 2 1 0 | 3.0310 | 29.44 | 2 | 69.2 | 2.7 | 16.6 | 1.1 |
| 1 0 −3 | 3.0159 | 29.60 | 2 | 83.5 | 3.9 | 16.3 | 1.1 |
| 0 2 2 | 2.9732 | 30.03 | 2 | 51.1 | 1.4 | 53.1 | 11.0 |
| 2 1 −1 | 2.9729 | 30.03 | 2 | 413.3 | 93.1 | 140.0 | 76.4 |
| 0 1 −3 | 2.9668 | 30.10 | 2 | 74.0 | 3.0 | 11.9 | 0.5 |
| 1 2 1 | 2.8872 | 30.95 | 2 | 146.9 | 11.0 | 16.1 | 1.0 |
| 1 −1 3 | 2.7846 | 32.12 | 2 | 75.8 | 2.7 | 20.9 | 1.5 |
| 1 1 −3 | 2.7355 | 32.71 | 2 | 224.3 | 22.8 | 125.8 | 52.6 |
| 1 2 −2 | 2.6893 | 33.29 | 2 | 31.2 | 0.4 | 35.4 | 4.0 |
| −1 3 1 | 2.6747 | 33.48 | 2 | 406.0 | 71.1 | 68.8 | 15.1 |
| 2 1 −2 | 2.6737 | 33.49 | 2 | 77.6 | 2.6 | 28.5 | 2.6 |
| 3 −1 0 | 2.6531 | 33.76 | 2 | 20.9 | 0.2 | 27.2 | 2.3 |
| 2 −2 2 | 2.6492 | 33.81 | 2 | 486.8 | 100.0 | 178.9 | 100.0 |
| 0 3 0 | 2.6388 | 33.95 | 2 | 88.4 | 3.3 | 9.8 | 0.3 |
| −3 1 1 | 2.6201 | 34.20 | 2 | 127.3 | 6.7 | 84.5 | 21.9 |
| 2 −3 0 | 2.5986 | 34.49 | 2 | 73.9 | 2.2 | 15.9 | 0.8 |
| −2 3 1 | 2.5253 | 35.52 | 2 | 94.7 | 3.4 | 31.1 | 2.8 |
| 1 1 3 | 2.5181 | 35.62 | 2 | 207.7 | 16.2 | 17.8 | 0.9 |
| −1 2 3 | 2.5134 | 35.69 | 2 | 207.0 | 16.1 | 39.6 | 4.4 |
| 3 0 0 | 2.5058 | 35.81 | 2 | 87.4 | 2.8 | 48.4 | 6.6 |
| −3 2 1 | 2.4884 | 36.06 | 2 | 92.0 | 3.1 | 20.2 | 1.1 |
| 2 −3 1 | 2.4861 | 36.10 | 2 | 60.3 | 1.3 | 42.8 | 5.1 |
| 1 −2 3 | 2.4809 | 36.18 | 2 | 163.0 | 9.7 | 32.2 | 2.9 |
| 2 1 2 | 2.4430 | 36.76 | 2 | 305.6 | 32.8 | 78.4 | 16.5 |
| 1 −3 2 | 2.4097 | 37.28 | 2 | 13.5 | 0.1 | 74.6 | 14.5 |
| 3 −2 1 | 2.3938 | 37.54 | 2 | 238.8 | 19.1 | 14.7 | 0.6 |
| 2 2 0 | 2.3648 | 38.02 | 2 | 168.8 | 9.3 | 2.4 | 0.0 |
| 2 −1 3 | 2.3588 | 38.12 | 2 | 167.2 | 9.1 | 93.2 | 21.8 |
| 1 0 −4 | 2.3214 | 38.76 | 2 | 379.0 | 44.9 | 55.7 | 7.6 |
| −2 3 2 | 2.3065 | 39.02 | 2 | 71.4 | 1.6 | 55.5 | 7.4 |
| −3 2 2 | 2.3024 | 39.09 | 2 | 350.4 | 37.7 | 33.8 | 2.7 |
| 2 1 −3 | 2.2998 | 39.14 | 2 | 73.6 | 1.7 | 47.0 | 5.3 |
| 2 −3 2 | 2.2476 | 40.09 | 2 | 65.3 | 1.2 | 36.1 | 3.0 |
| 1 3 −1 | 2.2391 | 40.25 | 2 | 225.6 | 14.6 | 30.6 | 2.1 |
| 0 1 4 | 2.2368 | 40.29 | 2 | 185.7 | 9.9 | 85.3 | 16.5 |
| 3 −1 2 | 2.2241 | 40.53 | 2 | 47.6 | 0.6 | 74.9 | 12.6 |
| 1 −1 4 | 2.1858 | 41.27 | 2 | 59.6 | 1.0 | 39.9 | 3.5 |
| 3 1 −1 | 2.1833 | 41.32 | 2 | 111.8 | 3.4 | 39.3 | 3.4 |
| 3 1 1 | 2.0878 | 43.30 | 2 | 208.4 | 10.6 | 42.8 | 3.7 |
| 3 1 −2 | 2.0690 | 43.72 | 2 | 252.3 | 15.2 | 127.1 | 31.8 |
| 3 0 −3 | 2.0669 | 43.76 | 2 | 110.8 | 2.9 | 72.6 | 10.3 |
| 0 3 −3 | 2.0644 | 43.82 | 2 | 355.9 | 30.1 | 93.4 | 17.1 |
| 2 −4 0 | 2.0512 | 44.12 | 2 | 213.0 | 10.6 | 83.6 | 13.5 |
| 1 −4 1 | 2.0476 | 44.20 | 2 | 39.7 | 0.4 | 66.0 | 8.4 |
| 1 −2 4 | 2.0341 | 44.51 | 2 | 81.5 | 1.5 | 33.6 | 2.2 |
| 2 −4 1 | 1.9988 | 45.33 | 2 | 109.6 | 2.6 | 40.3 | 3.0 |
| 1 3 2 | 1.9929 | 45.48 | 2 | 162.7 | 5.8 | 23.6 | 1.0 |
| 0 3 3 | 1.9821 | 45.74 | 2 | 118.9 | 3.1 | 27.7 | 1.4 |
| 4 −2 0 | 1.9667 | 46.12 | 2 | 224.5 | 10.7 | 81.9 | 12.0 |
| 1 −4 2 | 1.9222 | 47.25 | 2 | 108.0 | 2.3 | 23.8 | 1.0 |
| 0 4 1 | 1.9211 | 47.28 | 2 | 87.6 | 1.5 | 48.0 | 3.9 |
| 2 0 4 | 1.9121 | 47.51 | 2 | 180.0 | 6.4 | 33.0 | 1.8 |
| 4 −1 1 | 1.9013 | 47.80 | 2 | 161.2 | 5.1 | 68.4 | 7.9 |
| −1 4 2 | 1.9010 | 47.81 | 2 | 323.4 | 20.4 | 201.3 | 68.3 |
| −4 1 2 | 1.8941 | 47.99 | 2 | 46.9 | 0.4 | 51.7 | 4.5 |
| 3 2 −1 | 1.8579 | 48.99 | 2 | 134.7 | 3.3 | 19.8 | 0.6 |
| 0 1 −5 | 1.8541 | 49.10 | 2 | 129.3 | 3.1 | 61.0 | 6.0 |
| 0 4 −2 | 1.8526 | 49.14 | 2 | 254.8 | 11.9 | 47.8 | 3.7 |
| 2 3 1 | 1.8225 | 50.00 | 2 | 100.4 | 1.8 | 39.4 | 2.4 |
| 1 2 4 | 1.8149 | 50.23 | 2 | 233.5 | 9.5 | 154.3 | 36.9 |
| −1 3 4 | 1.7981 | 50.73 | 2 | 162.9 | 4.5 | 41.5 | 2.6 |
| 1 0 5 | 1.7883 | 51.03 | 2 | 149.5 | 3.8 | 24.4 | 0.9 |
| 1 4 0 | 1.7755 | 51.42 | 2 | 128.6 | 2.7 | 45.6 | 3.1 |
| 3 −3 3 | 1.7662 | 51.72 | 2 | 144.7 | 3.4 | 19.3 | 0.5 |
| 2 0 −5 | 1.7618 | 51.86 | 2 | 133.9 | 2.9 | 71.5 | 7.5 |
| −4 2 3 | 1.7374 | 52.64 | 2 | 119.2 | 2.2 | 28.9 | 1.2 |
| 4 1 0 | 1.7067 | 53.66 | 2 | 234.6 | 8.3 | 118.7 | 19.6 |
| 3 2 2 | 1.6757 | 54.73 | 2 | 31.1 | 0.1 | 51.2 | 3.5 |
| 1 2 −5 | 1.6701 | 54.93 | 2 | 186.4 | 4.9 | 82.6 | 9.1 |
| 1 −5 0 | 1.6635 | 55.17 | 2 | 117.3 | 1.9 | 43.5 | 2.5 |
| 4 1 1 | 1.6501 | 55.66 | 2 | 85.7 | 1.0 | 45.4 | 2.7 |
| 4 −2 3 | 1.6059 | 57.33 | 2 | 152.3 | 3.0 | 43.9 | 2.4 |
| 2 −2 5 | 1.6036 | 57.42 | 2 | 323.6 | 13.5 | 168.9 | 35.6 |
| 1 4 −3 | 1.5887 | 58.01 | 2 | 11.8 | 0.0 | 59.3 | 4.3 |
| 3 3 0 | 1.5765 | 58.50 | 2 | 179.9 | 4.0 | 75.8 | 7.0 |
| 5 −1 0 | 1.5750 | 58.56 | 2 | 263.8 | 8.6 | 105.4 | 13.5 |
| −3 2 5 | 1.5719 | 58.69 | 2 | 184.1 | 4.2 | 73.6 | 6.5 |
| 4 1 −3 | 1.5692 | 58.80 | 2 | 288.0 | 10.1 | 123.1 | 18.2 |
| 3 −5 1 | 1.5678 | 58.85 | 2 | 302.2 | 11.1 | 133.0 | 21.3 |
| −2 3 5 | 1.5503 | 59.59 | 2 | 331.7 | 13.0 | 186.9 | 41.2 |
| −5 3 1 | 1.5426 | 59.91 | 2 | 112.8 | 1.5 | 47.1 | 2.6 |
| 3 2 −4 | 1.5336 | 60.30 | 2 | 236.2 | 6.4 | 128.0 | 19.0 |
| 3 1 4 | 1.5300 | 60.46 | 2 | 152.5 | 2.7 | 12.0 | 0.2 |
| 3 1 −5 | 1.5080 | 61.43 | 2 | 203.3 | 4.6 | 79.6 | 7.1 |
| 1 4 3 | 1.5073 | 61.47 | 2 | 130.8 | 1.9 | 60.9 | 4.2 |
| −2 1 6 | 1.5071 | 61.48 | 2 | 129.0 | 1.8 | 59.8 | 4.0 |
| −4 3 4 | 1.5069 | 61.49 | 2 | 117.6 | 1.5 | 91.8 | 9.5 |
| −5 3 2 | 1.5030 | 61.66 | 2 | 57.2 | 0.4 | 78.0 | 6.8 |
| 0 4 4 | 1.4866 | 62.42 | 2 | 152.0 | 2.5 | 56.4 | 3.5 |
| 0 5 2 | 1.4827 | 62.60 | 2 | 209.1 | 4.6 | 82.2 | 7.4 |
| −3 3 5 | 1.4795 | 62.75 | 2 | 112.5 | 1.3 | 49.0 | 2.6 |
| 5 0 −2 | 1.4773 | 62.86 | 2 | 103.7 | 1.1 | 76.6 | 6.4 |
| 4 −5 0 | 1.4728 | 63.07 | 2 | 227.9 | 5.4 | 145.9 | 23.1 |
| 1 −2 6 | 1.4626 | 63.56 | 2 | 190.9 | 3.7 | 90.9 | 8.9 |
| 5 0 1 | 1.4615 | 63.61 | 2 | 179.7 | 3.3 | 111.4 | 13.3 |
| 1 1 6 | 1.4546 | 63.95 | 2 | 188.0 | 3.6 | 21.3 | 0.5 |
| −2 2 6 | 1.4545 | 63.95 | 2 | 121.9 | 1.5 | 52.6 | 2.9 |
| 4 −1 4 | 1.4487 | 64.24 | 2 | 282.0 | 8.0 | 123.8 | 16.2 |
| 5 −4 0 | 1.4484 | 64.26 | 2 | 211.1 | 4.5 | 78.2 | 6.5 |
| 4 −5 1 | 1.4459 | 64.38 | 2 | 81.0 | 0.7 | 57.4 | 3.5 |
| 2 4 2 | 1.4436 | 64.50 | 2 | 205.4 | 4.2 | 115.7 | 14.1 |
| 4 1 3 | 1.4397 | 64.69 | 2 | 158.4 | 2.5 | 47.5 | 2.4 |
| 1 5 1 | 1.4263 | 65.37 | 2 | 215.5 | 4.5 | 130.3 | 17.5 |
| 2 −1 6 | 1.4188 | 65.76 | 2 | 124.1 | 1.5 | 59.6 | 3.6 |
| 1 3 5 | 1.4058 | 66.45 | 2 | 266.3 | 6.6 | 135.6 | 18.5 |
| 2 3 −5 | 1.3927 | 67.16 | 2 | 230.5 | 4.8 | 123.2 | 15.1 |
| 2 −6 1 | 1.3827 | 67.71 | 2 | 91.7 | 0.8 | 49.5 | 2.4 |
| −5 2 4 | 1.3789 | 67.92 | 2 | 196.2 | 3.4 | 50.1 | 2.4 |
| 0 3 −6 | 1.3767 | 68.04 | 2 | 112.3 | 1.1 | 63.5 | 3.9 |
| 3 −6 0 | 1.3675 | 68.57 | 2 | 159.4 | 2.2 | 74.3 | 5.3 |
| −2 5 4 | 1.3639 | 68.77 | 2 | 215.7 | 4.0 | 57.9 | 3.2 |
| 3 3 3 | 1.3616 | 68.91 | 2 | 22.0 | 0.0 | 68.7 | 4.5 |
| −4 5 3 | 1.3562 | 69.22 | 2 | 255.1 | 5.6 | 110.7 | 11.7 |
| −5 4 3 | 1.3517 | 69.48 | 2 | 140.4 | 1.7 | 90.7 | 7.8 |

### Ordering F1-1

DFT's static cell, in P1, has a = 8.005, b = 8.302 and c = 9.398 Å, with α = 90.3°, β = 95.5° and γ = 108.5°. The thermal strain comes from the learned potential's phonons in twelve strained cells. To first order it is the elastic compliance times Σ E·γ/V, where E is a mode's energy with its zero-point part, γ its Grüneisen tensor and V the volume. At 300 K that gives 0.55%, 0.67% and 0.22% along a, b and c. The cell then has a = 8.049, b = 8.357 and c = 9.419 Å, with α = 90.1°, β = 95.5° and γ = 109.0°, which is 1.2% larger in volume. The fractional coordinates are left as DFT's.

#### Thermal motion

An atom of mass m has U = Σ E·e·e*/(m·ω²), averaged over the mesh's wave vectors and summed over the branches, where E is a mode's energy with its zero-point part and e the atom's part of its eigenvector. These come from the learned potential's harmonic phonons, on a mesh of 8×8×6. A finite mesh misses a little of the longest waves' motion. At 300 K the distinct sites have the following, in Å², with B = 8π²U for the mean.

| Element and Wyckoff letter | x | y | z | Least U | Middle | Greatest | Mean U | B |
| --- | --- | --- | --- | --- | --- | --- | --- | --- |
| O a | 0.3891 | 0.0693 | 0.3067 | 0.0113 | 0.0122 | 0.0224 | 0.0153 | 1.21 |
| O a | 0.7675 | 0.1651 | 0.2113 | 0.0084 | 0.0177 | 0.0278 | 0.0180 | 1.42 |
| O a | 0.6146 | 0.4251 | 0.1970 | 0.0112 | 0.0120 | 0.0221 | 0.0151 | 1.19 |
| O a | 0.9388 | 0.6557 | 0.9504 | 0.0083 | 0.0171 | 0.0297 | 0.0184 | 1.45 |
| O a | 0.7290 | 0.3637 | 0.8961 | 0.0104 | 0.0119 | 0.0349 | 0.0190 | 1.50 |
| O a | 0.9673 | 0.4908 | 0.3093 | 0.0099 | 0.0111 | 0.0309 | 0.0173 | 1.37 |
| O a | 0.2859 | 0.1721 | 0.0368 | 0.0098 | 0.0127 | 0.0148 | 0.0124 | 0.98 |
| O a | 0.7149 | 0.3224 | 0.4671 | 0.0105 | 0.0137 | 0.0146 | 0.0129 | 1.02 |
| O a | 0.7292 | 0.7272 | 0.6665 | 0.0118 | 0.0137 | 0.0229 | 0.0161 | 1.27 |
| O a | 0.0905 | 0.8274 | 0.5412 | 0.0086 | 0.0164 | 0.0288 | 0.0179 | 1.42 |
| O a | 0.8813 | 0.0489 | 0.5537 | 0.0113 | 0.0126 | 0.0250 | 0.0163 | 1.29 |
| O a | 0.2367 | 0.3349 | 0.2854 | 0.0084 | 0.0162 | 0.0277 | 0.0174 | 1.38 |
| O a | 0.0396 | 0.0061 | 0.1951 | 0.0099 | 0.0109 | 0.0336 | 0.0181 | 1.43 |
| O a | 0.2414 | 0.1794 | 0.5784 | 0.0113 | 0.0116 | 0.0261 | 0.0163 | 1.29 |
| O a | 0.6135 | 0.8442 | 0.3543 | 0.0110 | 0.0129 | 0.0147 | 0.0129 | 1.02 |
| O a | 0.0770 | 0.9959 | 0.7984 | 0.0100 | 0.0127 | 0.0142 | 0.0123 | 0.97 |
| O a | 0.0512 | 0.4039 | 0.9718 | 0.0119 | 0.0123 | 0.0225 | 0.0156 | 1.23 |
| O a | 0.4349 | 0.4968 | 0.8753 | 0.0094 | 0.0189 | 0.0243 | 0.0175 | 1.38 |
| O a | 0.3030 | 0.7699 | 0.8449 | 0.0122 | 0.0126 | 0.0239 | 0.0162 | 1.28 |
| O a | 0.5396 | 0.0126 | 0.6375 | 0.0096 | 0.0198 | 0.0220 | 0.0171 | 1.35 |
| O a | 0.3670 | 0.6683 | 0.5520 | 0.0104 | 0.0138 | 0.0286 | 0.0176 | 1.39 |
| O a | 0.6531 | 0.8300 | 0.9655 | 0.0111 | 0.0111 | 0.0365 | 0.0196 | 1.54 |
| O a | 0.9487 | 0.4912 | 0.7268 | 0.0102 | 0.0143 | 0.0149 | 0.0131 | 1.04 |
| O a | 0.3786 | 0.6555 | 0.1285 | 0.0106 | 0.0133 | 0.0147 | 0.0129 | 1.02 |
| P a | 0.9215 | 0.4811 | 0.8906 | 0.0072 | 0.0101 | 0.0130 | 0.0101 | 0.80 |
| V a | 0.4382 | 0.6865 | 0.9507 | 0.0077 | 0.0104 | 0.0119 | 0.0100 | 0.79 |
| Cu a | 0.3803 | 0.8651 | 0.2083 | 0.0109 | 0.0172 | 0.0233 | 0.0171 | 1.35 |
| Cu a | 0.0333 | 0.7936 | 0.1154 | 0.0091 | 0.0201 | 0.0254 | 0.0182 | 1.44 |
| Cu a | 0.5136 | 0.2984 | 0.9838 | 0.0113 | 0.0149 | 0.0256 | 0.0173 | 1.37 |
| Cu a | 0.4776 | 0.2167 | 0.5234 | 0.0128 | 0.0166 | 0.0243 | 0.0179 | 1.41 |
| Cu a | 0.6373 | 0.0375 | 0.0413 | 0.0100 | 0.0237 | 0.0290 | 0.0209 | 1.65 |
| Cu a | 0.6177 | 0.6319 | 0.2835 | 0.0108 | 0.0179 | 0.0225 | 0.0171 | 1.35 |
| Cu a | 0.7052 | 0.5283 | 0.5597 | 0.0113 | 0.0178 | 0.0214 | 0.0168 | 1.33 |
| Cu a | 0.3582 | 0.4724 | 0.4482 | 0.0096 | 0.0209 | 0.0258 | 0.0188 | 1.48 |
| Cu a | 0.8355 | 0.9426 | 0.2883 | 0.0116 | 0.0203 | 0.0222 | 0.0180 | 1.42 |
| Cu a | 0.8495 | 0.8798 | 0.8656 | 0.0115 | 0.0164 | 0.0274 | 0.0184 | 1.45 |
| Cu a | 0.9553 | 0.7088 | 0.3712 | 0.0091 | 0.0199 | 0.0255 | 0.0182 | 1.43 |
| Cu a | 0.9171 | 0.2722 | 0.6364 | 0.0108 | 0.0193 | 0.0232 | 0.0177 | 1.40 |
| Cu a | 0.0580 | 0.2011 | 0.8839 | 0.0109 | 0.0184 | 0.0250 | 0.0181 | 1.43 |
| Cu a | 0.6306 | 0.1636 | 0.7860 | 0.0103 | 0.0197 | 0.0285 | 0.0195 | 1.54 |
| Cu a | 0.1686 | 0.6023 | 0.6525 | 0.0125 | 0.0190 | 0.0250 | 0.0188 | 1.49 |
| Cu a | 0.1592 | 0.5518 | 0.1967 | 0.0118 | 0.0208 | 0.0211 | 0.0179 | 1.41 |
| Cu a | 0.3287 | 0.3570 | 0.7194 | 0.0101 | 0.0205 | 0.0273 | 0.0193 | 1.52 |
| Cu a | 0.3125 | 0.9720 | 0.9405 | 0.0108 | 0.0180 | 0.0236 | 0.0175 | 1.38 |
| As a | 0.2464 | 0.1538 | 0.2152 | 0.0070 | 0.0099 | 0.0114 | 0.0094 | 0.74 |
| As a | 0.7609 | 0.3439 | 0.2892 | 0.0071 | 0.0102 | 0.0115 | 0.0096 | 0.76 |
| As a | 0.0703 | 0.0026 | 0.6136 | 0.0072 | 0.0108 | 0.0116 | 0.0099 | 0.78 |
| Ta a | 0.5913 | 0.8325 | 0.5561 | 0.0080 | 0.0110 | 0.0131 | 0.0107 | 0.84 |

| T (K) | Mean U of O | Mean U of P | Mean U of V | Mean U of Cu | Mean U of As | Mean U of Ta |
| --- | --- | --- | --- | --- | --- | --- |
| 0 | 0.0039 | 0.0019 | 0.0017 | 0.0029 | 0.0015 | 0.0012 |
| 100 | 0.0068 | 0.0040 | 0.0038 | 0.0066 | 0.0036 | 0.0037 |
| 200 | 0.0113 | 0.0070 | 0.0068 | 0.0123 | 0.0065 | 0.0072 |
| 300 | 0.0161 | 0.0101 | 0.0100 | 0.0182 | 0.0096 | 0.0107 |
| 400 | 0.0210 | 0.0132 | 0.0132 | 0.0241 | 0.0127 | 0.0142 |
| 600 | 0.0310 | 0.0196 | 0.0196 | 0.0361 | 0.0190 | 0.0213 |
| 900 | 0.0462 | 0.0293 | 0.0293 | 0.0540 | 0.0284 | 0.0319 |

#### The strongest X-ray line, worked through

For 2 1 −1, d = 2.9829 Å, so 2θ = 29.93° and sin θ/λ = 0.1676 per Å. Each element's sum is over its atoms in the calculated cell of 48, and holds their phases and thermal factors.

| Element | f (electrons) | Sum, real part | Imaginary part |
| --- | --- | --- | --- |
| O | 6.17 | −7.905 | 0.552 |
| P | 11.14 | −0.893 | 0.396 |
| V | 18.06 | −0.744 | −0.633 |
| Cu | 24.72 | −8.196 | 0.638 |
| As | 27.54 | −2.715 | −0.224 |
| Ta | 63.93 | −0.940 | 0.247 |

Adding f times each sum gives |F| = 410.2 electrons. The line's strength is |F|² times the number of equivalent reflections, 2, times the Lorentz and polarisation factor (1 + cos²2θ)/(sin²θ·cos θ) = 27.2. Neutrons have the same form without the factor 1 + cos²2θ.

#### Lines

From 2θ = 3.1° to 70°, 258 distinct reflections reach 1% of the strongest for X-rays or for neutrons. These are the 150 strongest. Reflections that overlap are listed apart.

| h k l | d (Å) | 2θ (°) | Equivalents | X-ray F (electrons) | X-ray strength (strongest = 100) | Neutron F (fm) | Neutron strength (strongest = 100) |
| --- | --- | --- | --- | --- | --- | --- | --- |
| 0 0 1 | 9.3694 | 9.43 | 2 | 45.6 | 13.3 | 3.3 | 0.4 |
| 0 1 0 | 7.8962 | 11.20 | 2 | 45.1 | 9.2 | 8.2 | 1.9 |
| 1 0 0 | 7.5705 | 11.68 | 2 | 56.5 | 13.3 | 3.8 | 0.4 |
| 1 −1 0 | 6.6616 | 13.28 | 2 | 27.0 | 2.3 | 11.3 | 2.6 |
| 1 0 −1 | 6.2077 | 14.26 | 2 | 69.9 | 13.6 | 20.8 | 7.7 |
| 0 1 −1 | 6.1465 | 14.40 | 2 | 53.8 | 7.9 | 5.9 | 0.6 |
| 0 1 1 | 5.9349 | 14.92 | 2 | 96.6 | 23.6 | 21.7 | 7.6 |
| 1 0 1 | 5.6140 | 15.77 | 2 | 59.7 | 8.1 | 6.4 | 0.6 |
| −1 1 1 | 5.5905 | 15.84 | 2 | 48.6 | 5.3 | 10.0 | 1.4 |
| 1 −1 1 | 5.2812 | 16.77 | 2 | 112.1 | 25.0 | 18.2 | 4.3 |
| 1 1 0 | 4.7437 | 18.69 | 2 | 38.2 | 2.3 | 12.9 | 1.7 |
| 0 0 2 | 4.6847 | 18.93 | 2 | 50.1 | 3.9 | 12.4 | 1.5 |
| 1 0 −2 | 4.1799 | 21.24 | 2 | 55.7 | 3.8 | 2.4 | 0.0 |
| 0 1 −2 | 4.0933 | 21.69 | 2 | 80.4 | 7.6 | 14.3 | 1.6 |
| 1 −2 0 | 4.0928 | 21.70 | 2 | 132.2 | 20.5 | 39.9 | 12.4 |
| 0 1 2 | 3.9676 | 22.39 | 2 | 54.9 | 3.3 | 15.8 | 1.8 |
| 2 −1 0 | 3.9551 | 22.46 | 2 | 85.1 | 7.9 | 25.4 | 4.7 |
| 0 2 0 | 3.9481 | 22.50 | 2 | 59.1 | 3.8 | 10.3 | 0.8 |
| −1 1 2 | 3.9454 | 22.52 | 2 | 38.3 | 1.6 | 18.4 | 2.5 |
| 1 0 2 | 3.8127 | 23.31 | 2 | 165.9 | 27.7 | 41.4 | 11.6 |
| 2 0 0 | 3.7852 | 23.48 | 2 | 48.5 | 2.3 | 1.8 | 0.0 |
| −1 2 1 | 3.7764 | 23.54 | 2 | 56.1 | 3.1 | 7.9 | 0.4 |
| −2 1 1 | 3.7662 | 23.60 | 2 | 56.4 | 3.1 | 4.8 | 0.2 |
| 1 −1 2 | 3.7279 | 23.85 | 2 | 56.7 | 3.1 | 15.4 | 1.5 |
| 2 −1 1 | 3.5325 | 25.19 | 2 | 69.7 | 4.2 | 17.6 | 1.8 |
| 1 1 −2 | 3.4857 | 25.53 | 2 | 17.2 | 0.2 | 22.7 | 2.9 |
| 2 0 1 | 3.3910 | 26.26 | 2 | 98.9 | 7.7 | 11.7 | 0.7 |
| −2 2 1 | 3.1998 | 27.86 | 2 | 53.3 | 2.0 | 32.2 | 5.0 |
| −2 1 2 | 3.1646 | 28.18 | 2 | 70.7 | 3.4 | 8.8 | 0.4 |
| 0 0 3 | 3.1231 | 28.56 | 2 | 258.7 | 44.0 | 88.1 | 35.5 |
| −1 2 2 | 3.1110 | 28.67 | 2 | 82.1 | 4.4 | 16.9 | 1.3 |
| 1 2 0 | 3.1082 | 28.70 | 2 | 67.9 | 3.0 | 10.9 | 0.5 |
| 2 0 −2 | 3.1038 | 28.74 | 2 | 249.9 | 40.5 | 48.0 | 10.4 |
| 2 1 0 | 3.0466 | 29.29 | 2 | 68.2 | 2.9 | 9.2 | 0.4 |
| 1 0 −3 | 2.9974 | 29.78 | 2 | 86.1 | 4.5 | 17.2 | 1.3 |
| 2 1 −1 | 2.9829 | 29.93 | 2 | 410.2 | 100.0 | 138.2 | 80.0 |
| 0 2 2 | 2.9675 | 30.09 | 2 | 51.8 | 1.6 | 52.8 | 11.6 |
| 0 1 −3 | 2.9402 | 30.38 | 2 | 74.8 | 3.2 | 17.1 | 1.2 |
| 1 2 1 | 2.8902 | 30.91 | 2 | 141.4 | 11.1 | 15.7 | 1.0 |
| 0 1 3 | 2.8696 | 31.14 | 2 | 72.4 | 2.9 | 7.4 | 0.2 |
| 2 1 1 | 2.8187 | 31.72 | 2 | 66.5 | 2.3 | 8.3 | 0.3 |
| 1 0 3 | 2.7881 | 32.08 | 2 | 18.9 | 0.2 | 26.9 | 2.7 |
| 1 −1 3 | 2.7646 | 32.36 | 2 | 69.0 | 2.4 | 15.3 | 0.8 |
| 1 1 −3 | 2.7175 | 32.93 | 2 | 220.0 | 23.4 | 124.7 | 54.5 |
| 1 2 −2 | 2.6779 | 33.44 | 2 | 15.2 | 0.1 | 40.9 | 5.7 |
| 2 1 −2 | 2.6743 | 33.48 | 2 | 70.3 | 2.3 | 22.3 | 1.7 |
| −1 3 1 | 2.6696 | 33.54 | 2 | 407.5 | 77.2 | 69.8 | 16.5 |
| 2 −2 2 | 2.6406 | 33.92 | 2 | 468.3 | 99.5 | 173.7 | 100.0 |
| −3 1 1 | 2.6362 | 33.98 | 2 | 110.0 | 5.5 | 77.0 | 19.6 |
| 0 3 0 | 2.6321 | 34.03 | 2 | 80.4 | 2.9 | 7.3 | 0.2 |
| 2 −3 0 | 2.5957 | 34.53 | 2 | 80.4 | 2.8 | 13.9 | 0.6 |
| 0 3 −1 | 2.5577 | 35.05 | 2 | 74.7 | 2.4 | 6.1 | 0.1 |
| −2 3 1 | 2.5244 | 35.53 | 2 | 80.1 | 2.6 | 17.6 | 0.9 |
| 3 0 0 | 2.5235 | 35.55 | 2 | 104.9 | 4.5 | 60.7 | 11.2 |
| 1 1 3 | 2.5117 | 35.72 | 2 | 183.5 | 13.6 | 27.3 | 2.3 |
| −1 2 3 | 2.5054 | 35.81 | 2 | 206.5 | 17.2 | 38.7 | 4.5 |
| −3 2 1 | 2.4991 | 35.91 | 2 | 81.5 | 2.7 | 28.3 | 2.4 |
| 2 −3 1 | 2.4791 | 36.21 | 2 | 61.6 | 1.5 | 48.0 | 6.8 |
| 1 −2 3 | 2.4609 | 36.48 | 2 | 164.6 | 10.5 | 32.8 | 3.1 |
| 2 1 2 | 2.4486 | 36.67 | 2 | 321.2 | 39.5 | 86.1 | 21.3 |
| −3 1 2 | 2.4228 | 37.08 | 2 | 82.3 | 2.5 | 33.0 | 3.1 |
| 3 −2 1 | 2.4000 | 37.44 | 2 | 254.8 | 23.7 | 19.3 | 1.0 |
| 1 −3 2 | 2.3938 | 37.54 | 2 | 35.5 | 0.5 | 65.8 | 11.9 |
| 2 2 0 | 2.3718 | 37.90 | 2 | 158.6 | 8.9 | 6.6 | 0.1 |
| 2 −1 3 | 2.3511 | 38.25 | 2 | 164.1 | 9.4 | 94.6 | 23.8 |
| −3 2 2 | 2.3091 | 38.97 | 2 | 344.2 | 39.6 | 30.1 | 2.3 |
| 1 0 −4 | 2.3054 | 39.04 | 2 | 380.9 | 48.3 | 59.5 | 9.1 |
| −2 3 2 | 2.3051 | 39.04 | 2 | 74.1 | 1.8 | 57.2 | 8.4 |
| 2 1 −3 | 2.2939 | 39.24 | 2 | 87.1 | 2.5 | 46.4 | 5.5 |
| 2 −3 2 | 2.2373 | 40.28 | 2 | 55.2 | 0.9 | 40.3 | 3.9 |
| 1 3 −1 | 2.2345 | 40.33 | 2 | 234.3 | 17.0 | 29.0 | 2.0 |
| 3 −1 2 | 2.2294 | 40.43 | 2 | 54.5 | 0.9 | 73.0 | 12.9 |
| 0 1 4 | 2.2242 | 40.53 | 2 | 177.0 | 9.6 | 80.8 | 15.6 |
| 3 −3 0 | 2.2205 | 40.60 | 2 | 52.9 | 0.9 | 33.5 | 2.7 |
| 3 1 −1 | 2.1943 | 41.10 | 2 | 91.0 | 2.5 | 25.2 | 1.5 |
| 1 −1 4 | 2.1693 | 41.60 | 2 | 40.8 | 0.5 | 32.4 | 2.4 |
| 3 1 1 | 2.0991 | 43.06 | 2 | 215.4 | 12.4 | 40.2 | 3.5 |
| 3 1 −2 | 2.0751 | 43.58 | 2 | 251.4 | 16.5 | 128.9 | 35.0 |
| 3 0 −3 | 2.0692 | 43.71 | 2 | 109.6 | 3.1 | 71.1 | 10.6 |
| 0 3 −3 | 2.0488 | 44.17 | 2 | 357.8 | 32.4 | 93.6 | 18.0 |
| 2 −4 0 | 2.0464 | 44.22 | 2 | 230.4 | 13.4 | 92.4 | 17.6 |
| 1 −4 1 | 2.0383 | 44.41 | 2 | 41.4 | 0.4 | 69.9 | 10.0 |
| 1 3 2 | 1.9930 | 45.47 | 2 | 165.6 | 6.5 | 26.1 | 1.3 |
| 0 3 3 | 1.9783 | 45.83 | 2 | 130.5 | 4.0 | 33.5 | 2.2 |
| 4 −2 0 | 1.9776 | 45.85 | 2 | 227.7 | 12.0 | 79.1 | 12.1 |
| 2 1 −4 | 1.9498 | 46.54 | 2 | 104.4 | 2.4 | 32.5 | 2.0 |
| 2 −1 4 | 1.9409 | 46.77 | 2 | 91.6 | 1.9 | 36.7 | 2.5 |
| 0 4 1 | 1.9179 | 47.36 | 2 | 92.6 | 1.9 | 50.5 | 4.7 |
| 4 −1 1 | 1.9125 | 47.50 | 2 | 154.1 | 5.1 | 68.3 | 8.5 |
| 2 0 4 | 1.9063 | 47.67 | 2 | 184.4 | 7.2 | 37.3 | 2.5 |
| −4 1 2 | 1.9043 | 47.72 | 2 | 49.8 | 0.5 | 47.3 | 4.0 |
| −1 4 2 | 1.8975 | 47.90 | 2 | 330.1 | 22.9 | 203.5 | 74.2 |
| 3 2 −1 | 1.8643 | 48.81 | 2 | 129.1 | 3.4 | 10.8 | 0.2 |
| 0 4 −2 | 1.8427 | 49.42 | 2 | 249.6 | 12.2 | 46.5 | 3.7 |
| −4 3 1 | 1.8418 | 49.45 | 2 | 115.5 | 2.6 | 29.2 | 1.5 |
| 0 1 −5 | 1.8380 | 49.56 | 2 | 131.3 | 3.4 | 62.1 | 6.5 |
| 2 3 1 | 1.8260 | 49.90 | 2 | 102.3 | 2.0 | 40.3 | 2.7 |
| 1 2 4 | 1.8107 | 50.35 | 2 | 221.3 | 9.2 | 147.2 | 35.7 |
| −1 3 4 | 1.7927 | 50.90 | 2 | 167.8 | 5.2 | 44.8 | 3.3 |
| 1 0 5 | 1.7770 | 51.38 | 2 | 135.4 | 3.3 | 15.2 | 0.4 |
| 1 4 0 | 1.7737 | 51.48 | 2 | 126.6 | 2.9 | 45.3 | 3.3 |
| 3 −3 3 | 1.7604 | 51.90 | 2 | 137.3 | 3.3 | 19.1 | 0.6 |
| 2 0 −5 | 1.7523 | 52.16 | 2 | 151.1 | 4.0 | 79.6 | 9.9 |
| −4 2 3 | 1.7426 | 52.47 | 2 | 120.5 | 2.5 | 31.0 | 1.5 |
| 4 1 0 | 1.7175 | 53.30 | 2 | 250.5 | 10.4 | 123.5 | 22.9 |
| 3 2 2 | 1.6816 | 54.53 | 2 | 42.1 | 0.3 | 57.2 | 4.7 |
| 1 −5 0 | 1.6583 | 55.36 | 2 | 126.2 | 2.4 | 47.5 | 3.2 |
| 1 2 −5 | 1.6569 | 55.41 | 2 | 165.8 | 4.2 | 73.3 | 7.6 |
| 4 −2 3 | 1.6072 | 57.28 | 2 | 169.7 | 4.0 | 52.8 | 3.7 |
| 2 −2 5 | 1.5927 | 57.85 | 2 | 339.3 | 15.8 | 171.9 | 39.0 |
| 5 −1 0 | 1.5861 | 58.11 | 2 | 263.2 | 9.4 | 105.1 | 14.5 |
| 3 3 0 | 1.5812 | 58.31 | 2 | 160.1 | 3.4 | 66.9 | 5.8 |
| 1 4 −3 | 1.5807 | 58.33 | 2 | 12.8 | 0.0 | 63.5 | 5.3 |
| 4 1 −3 | 1.5733 | 58.63 | 2 | 314.2 | 13.1 | 136.6 | 24.1 |
| −3 2 5 | 1.5684 | 58.83 | 2 | 190.6 | 4.8 | 75.8 | 7.4 |
| 3 −5 1 | 1.5637 | 59.02 | 2 | 291.4 | 11.1 | 130.4 | 21.7 |
| −5 3 1 | 1.5503 | 59.59 | 2 | 124.9 | 2.0 | 55.5 | 3.9 |
| 5 −3 0 | 1.5499 | 59.60 | 2 | 98.0 | 1.2 | 45.4 | 2.6 |
| −2 3 5 | 1.5454 | 59.80 | 2 | 332.4 | 14.1 | 188.6 | 44.6 |
| 3 1 4 | 1.5309 | 60.42 | 2 | 165.7 | 3.4 | 16.2 | 0.3 |
| 3 2 −4 | 1.5307 | 60.43 | 2 | 214.3 | 5.7 | 110.9 | 15.2 |
| −5 3 2 | 1.5098 | 61.35 | 2 | 72.1 | 0.6 | 87.1 | 9.1 |
| −4 3 4 | 1.5082 | 61.43 | 2 | 101.1 | 1.2 | 82.0 | 8.1 |
| 1 4 3 | 1.5065 | 61.50 | 2 | 138.9 | 2.3 | 65.8 | 5.2 |
| 3 1 −5 | 1.5032 | 61.65 | 2 | 211.2 | 5.3 | 85.2 | 8.7 |
| 5 0 −2 | 1.4860 | 62.45 | 2 | 79.8 | 0.7 | 64.2 | 4.8 |
| 0 4 4 | 1.4837 | 62.55 | 2 | 138.7 | 2.2 | 52.8 | 3.3 |
| 4 2 1 | 1.4812 | 62.67 | 2 | 141.3 | 2.3 | 52.0 | 3.2 |
| 0 5 2 | 1.4807 | 62.70 | 2 | 208.1 | 5.0 | 80.8 | 7.6 |
| −3 3 5 | 1.4766 | 62.89 | 2 | 116.7 | 1.5 | 47.3 | 2.6 |
| 4 −5 0 | 1.4727 | 63.07 | 2 | 243.5 | 6.7 | 150.7 | 26.3 |
| 5 0 1 | 1.4712 | 63.15 | 2 | 167.5 | 3.2 | 99.8 | 11.5 |
| 5 −4 0 | 1.4528 | 64.04 | 2 | 197.0 | 4.2 | 63.9 | 4.6 |
| 1 −2 6 | 1.4500 | 64.18 | 2 | 170.0 | 3.1 | 85.9 | 8.3 |
| 4 −1 4 | 1.4494 | 64.21 | 2 | 277.5 | 8.4 | 126.2 | 18.0 |
| 1 1 6 | 1.4470 | 64.33 | 2 | 201.8 | 4.4 | 29.9 | 1.0 |
| 2 4 2 | 1.4451 | 64.42 | 2 | 213.0 | 4.9 | 122.5 | 16.8 |
| 1 5 1 | 1.4253 | 65.43 | 2 | 206.3 | 4.4 | 118.5 | 15.4 |
| −5 4 2 | 1.4169 | 65.87 | 2 | 82.2 | 0.7 | 64.1 | 4.5 |
| 2 −1 6 | 1.4101 | 66.22 | 2 | 94.9 | 0.9 | 46.6 | 2.3 |
| 1 3 5 | 1.4026 | 66.62 | 2 | 274.8 | 7.6 | 144.4 | 22.3 |
| 2 3 −5 | 1.3850 | 67.58 | 2 | 240.9 | 5.7 | 129.2 | 17.5 |
| −5 2 4 | 1.3828 | 67.71 | 2 | 203.2 | 4.0 | 49.1 | 2.5 |
| 2 −6 1 | 1.3773 | 68.01 | 2 | 109.0 | 1.1 | 57.1 | 3.4 |
| 3 3 3 | 1.3645 | 68.74 | 2 | 7.6 | 0.0 | 58.3 | 3.5 |
| 0 3 −6 | 1.3644 | 68.74 | 2 | 133.5 | 1.7 | 74.8 | 5.7 |
| 3 −6 0 | 1.3643 | 68.75 | 2 | 156.0 | 2.3 | 74.2 | 5.6 |
| −2 5 4 | 1.3613 | 68.92 | 2 | 220.5 | 4.5 | 58.4 | 3.5 |
| −4 5 3 | 1.3566 | 69.19 | 2 | 249.2 | 5.8 | 108.2 | 11.9 |
| −5 4 3 | 1.3552 | 69.28 | 2 | 148.0 | 2.0 | 95.3 | 9.2 |

### Ordering F1-11

DFT's static cell, in P1, has a = 8.018, b = 8.300 and c = 9.398 Å, with α = 90.5°, β = 95.0° and γ = 108.3°. The thermal strain comes from the learned potential's phonons in twelve strained cells. To first order it is the elastic compliance times Σ E·γ/V, where E is a mode's energy with its zero-point part, γ its Grüneisen tensor and V the volume. At 300 K that gives 0.06%, 0.84% and 0.55% along a, b and c. The cell then has a = 8.023, b = 8.369 and c = 9.450 Å, with α = 90.8°, β = 95.0° and γ = 108.4°, which is 1.4% larger in volume. The fractional coordinates are left as DFT's.

#### Thermal motion

An atom of mass m has U = Σ E·e·e*/(m·ω²), averaged over the mesh's wave vectors and summed over the branches, where E is a mode's energy with its zero-point part and e the atom's part of its eigenvector. These come from the learned potential's harmonic phonons, on a mesh of 8×8×6. A finite mesh misses a little of the longest waves' motion. At 300 K the distinct sites have the following, in Å², with B = 8π²U for the mean.

| Element and Wyckoff letter | x | y | z | Least U | Middle | Greatest | Mean U | B |
| --- | --- | --- | --- | --- | --- | --- | --- | --- |
| O a | 0.4092 | 0.0722 | 0.3097 | 0.0114 | 0.0127 | 0.0238 | 0.0160 | 1.26 |
| O a | 0.7835 | 0.1671 | 0.2111 | 0.0082 | 0.0162 | 0.0253 | 0.0166 | 1.31 |
| O a | 0.6251 | 0.4287 | 0.1867 | 0.0112 | 0.0127 | 0.0244 | 0.0161 | 1.27 |
| O a | 0.8815 | 0.6856 | 0.9661 | 0.0098 | 0.0193 | 0.0240 | 0.0177 | 1.40 |
| O a | 0.7106 | 0.3392 | 0.8896 | 0.0113 | 0.0144 | 0.0300 | 0.0185 | 1.46 |
| O a | 0.9731 | 0.4970 | 0.3012 | 0.0090 | 0.0106 | 0.0356 | 0.0184 | 1.45 |
| O a | 0.2768 | 0.1604 | 0.0277 | 0.0111 | 0.0139 | 0.0150 | 0.0133 | 1.05 |
| O a | 0.7170 | 0.3203 | 0.4574 | 0.0096 | 0.0124 | 0.0154 | 0.0125 | 0.99 |
| O a | 0.7073 | 0.7296 | 0.6462 | 0.0108 | 0.0125 | 0.0221 | 0.0152 | 1.20 |
| O a | 0.0891 | 0.8500 | 0.5515 | 0.0076 | 0.0162 | 0.0232 | 0.0157 | 1.24 |
| O a | 0.9552 | 0.0883 | 0.5373 | 0.0111 | 0.0120 | 0.0211 | 0.0147 | 1.16 |
| O a | 0.2649 | 0.3367 | 0.2897 | 0.0099 | 0.0193 | 0.0280 | 0.0191 | 1.51 |
| O a | 0.0518 | 0.0077 | 0.2460 | 0.0116 | 0.0124 | 0.0334 | 0.0191 | 1.51 |
| O a | 0.2787 | 0.1476 | 0.6221 | 0.0092 | 0.0104 | 0.0284 | 0.0160 | 1.26 |
| O a | 0.6133 | 0.8372 | 0.3760 | 0.0099 | 0.0131 | 0.0149 | 0.0127 | 1.00 |
| O a | 0.0507 | 0.9953 | 0.7792 | 0.0096 | 0.0128 | 0.0161 | 0.0128 | 1.01 |
| O a | 0.0702 | 0.3962 | 0.9963 | 0.0109 | 0.0138 | 0.0231 | 0.0159 | 1.26 |
| O a | 0.4335 | 0.5006 | 0.8714 | 0.0080 | 0.0166 | 0.0255 | 0.0167 | 1.32 |
| O a | 0.2202 | 0.7170 | 0.8812 | 0.0113 | 0.0126 | 0.0261 | 0.0167 | 1.31 |
| O a | 0.5733 | 0.0083 | 0.6235 | 0.0090 | 0.0162 | 0.0326 | 0.0193 | 1.52 |
| O a | 0.3645 | 0.6826 | 0.5296 | 0.0105 | 0.0120 | 0.0360 | 0.0195 | 1.54 |
| O a | 0.5833 | 0.8484 | 0.9161 | 0.0097 | 0.0114 | 0.0269 | 0.0160 | 1.26 |
| O a | 0.9422 | 0.5083 | 0.6844 | 0.0107 | 0.0132 | 0.0138 | 0.0126 | 0.99 |
| O a | 0.4052 | 0.6623 | 0.1296 | 0.0097 | 0.0128 | 0.0147 | 0.0124 | 0.98 |
| P a | 0.0907 | 0.0168 | 0.6181 | 0.0065 | 0.0098 | 0.0119 | 0.0094 | 0.74 |
| V a | 0.2565 | 0.1466 | 0.2165 | 0.0079 | 0.0106 | 0.0127 | 0.0104 | 0.82 |
| Cu a | 0.3938 | 0.8692 | 0.2176 | 0.0110 | 0.0180 | 0.0218 | 0.0169 | 1.34 |
| Cu a | 0.9682 | 0.8248 | 0.1224 | 0.0109 | 0.0229 | 0.0294 | 0.0211 | 1.67 |
| Cu a | 0.4980 | 0.2632 | 0.9675 | 0.0136 | 0.0207 | 0.0231 | 0.0191 | 1.51 |
| Cu a | 0.4841 | 0.2115 | 0.5171 | 0.0110 | 0.0171 | 0.0213 | 0.0164 | 1.30 |
| Cu a | 0.6668 | 0.0280 | 0.0534 | 0.0087 | 0.0189 | 0.0256 | 0.0178 | 1.40 |
| Cu a | 0.6365 | 0.6354 | 0.2830 | 0.0108 | 0.0185 | 0.0238 | 0.0177 | 1.39 |
| Cu a | 0.7018 | 0.5260 | 0.5476 | 0.0106 | 0.0164 | 0.0219 | 0.0163 | 1.29 |
| Cu a | 0.3683 | 0.4670 | 0.4538 | 0.0104 | 0.0225 | 0.0286 | 0.0205 | 1.62 |
| Cu a | 0.8409 | 0.9516 | 0.3250 | 0.0121 | 0.0191 | 0.0231 | 0.0181 | 1.43 |
| Cu a | 0.8195 | 0.8865 | 0.8513 | 0.0122 | 0.0153 | 0.0231 | 0.0169 | 1.33 |
| Cu a | 0.9763 | 0.7065 | 0.3890 | 0.0083 | 0.0195 | 0.0239 | 0.0172 | 1.36 |
| Cu a | 0.9535 | 0.2959 | 0.6194 | 0.0107 | 0.0188 | 0.0240 | 0.0178 | 1.41 |
| Cu a | 0.0506 | 0.1988 | 0.8863 | 0.0108 | 0.0156 | 0.0199 | 0.0154 | 1.22 |
| Cu a | 0.7004 | 0.1417 | 0.7860 | 0.0101 | 0.0223 | 0.0280 | 0.0201 | 1.59 |
| Cu a | 0.1640 | 0.6055 | 0.6224 | 0.0122 | 0.0218 | 0.0264 | 0.0202 | 1.59 |
| Cu a | 0.1773 | 0.5329 | 0.1978 | 0.0120 | 0.0161 | 0.0309 | 0.0197 | 1.55 |
| Cu a | 0.3151 | 0.3654 | 0.7091 | 0.0085 | 0.0193 | 0.0254 | 0.0178 | 1.40 |
| Cu a | 0.2494 | 0.9392 | 0.9616 | 0.0113 | 0.0196 | 0.0240 | 0.0183 | 1.44 |
| As a | 0.7672 | 0.3477 | 0.2812 | 0.0067 | 0.0098 | 0.0118 | 0.0094 | 0.74 |
| As a | 0.5732 | 0.8223 | 0.5546 | 0.0072 | 0.0100 | 0.0123 | 0.0098 | 0.78 |
| As a | 0.4086 | 0.6732 | 0.9461 | 0.0067 | 0.0108 | 0.0112 | 0.0095 | 0.75 |
| Ta a | 0.9323 | 0.5025 | 0.8877 | 0.0079 | 0.0111 | 0.0139 | 0.0110 | 0.87 |

| T (K) | Mean U of O | Mean U of P | Mean U of V | Mean U of Cu | Mean U of As | Mean U of Ta |
| --- | --- | --- | --- | --- | --- | --- |
| 0 | 0.0039 | 0.0018 | 0.0018 | 0.0029 | 0.0015 | 0.0012 |
| 100 | 0.0067 | 0.0037 | 0.0040 | 0.0066 | 0.0036 | 0.0038 |
| 200 | 0.0112 | 0.0065 | 0.0071 | 0.0123 | 0.0065 | 0.0074 |
| 300 | 0.0160 | 0.0094 | 0.0104 | 0.0182 | 0.0096 | 0.0110 |
| 400 | 0.0209 | 0.0123 | 0.0137 | 0.0241 | 0.0127 | 0.0146 |
| 600 | 0.0308 | 0.0182 | 0.0204 | 0.0360 | 0.0189 | 0.0218 |
| 900 | 0.0459 | 0.0271 | 0.0305 | 0.0540 | 0.0283 | 0.0327 |

#### The strongest X-ray line, worked through

For 2 −2 2, d = 2.6508 Å, so 2θ = 33.79° and sin θ/λ = 0.1886 per Å. Each element's sum is over its atoms in the calculated cell of 48, and holds their phases and thermal factors.

| Element | f (electrons) | Sum, real part | Imaginary part |
| --- | --- | --- | --- |
| O | 5.82 | −10.104 | 0.373 |
| P | 10.60 | −0.723 | 0.644 |
| V | 17.37 | −0.555 | −0.793 |
| Cu | 23.95 | −12.708 | −0.093 |
| As | 26.67 | −2.161 | 0.676 |
| Ta | 62.43 | −0.640 | −0.727 |

Adding f times each sum gives |F| = 479.2 electrons. The line's strength is |F|² times the number of equivalent reflections, 2, times the Lorentz and polarisation factor (1 + cos²2θ)/(sin²θ·cos θ) = 20.9. Neutrons have the same form without the factor 1 + cos²2θ.

#### Lines

From 2θ = 3.1° to 70°, 232 distinct reflections reach 1% of the strongest for X-rays or for neutrons. These are the 150 strongest. Reflections that overlap are listed apart.

| h k l | d (Å) | 2θ (°) | Equivalents | X-ray F (electrons) | X-ray strength (strongest = 100) | Neutron F (fm) | Neutron strength (strongest = 100) |
| --- | --- | --- | --- | --- | --- | --- | --- |
| 0 0 1 | 9.4040 | 9.40 | 2 | 36.4 | 8.1 | 7.1 | 1.9 |
| 0 1 0 | 7.9332 | 11.14 | 2 | 54.7 | 13.0 | 5.7 | 0.9 |
| 1 0 0 | 7.5758 | 11.67 | 2 | 49.6 | 9.8 | 9.2 | 2.1 |
| 1 −1 0 | 6.6343 | 13.34 | 2 | 39.8 | 4.8 | 7.8 | 1.2 |
| 1 0 −1 | 6.2016 | 14.27 | 2 | 80.0 | 16.9 | 20.4 | 6.9 |
| 0 1 −1 | 6.1997 | 14.27 | 2 | 40.1 | 4.2 | 5.9 | 0.6 |
| 0 1 1 | 5.9364 | 14.91 | 2 | 96.1 | 22.2 | 20.4 | 6.3 |
| 1 0 1 | 5.6377 | 15.71 | 2 | 52.2 | 5.9 | 9.5 | 1.2 |
| −1 1 1 | 5.5490 | 15.96 | 2 | 31.6 | 2.1 | 4.5 | 0.3 |
| 1 −1 1 | 5.3016 | 16.71 | 2 | 113.9 | 24.8 | 17.5 | 3.7 |
| 1 1 0 | 4.7724 | 18.58 | 2 | 48.8 | 3.7 | 11.6 | 1.3 |
| 0 0 2 | 4.7020 | 18.86 | 2 | 66.2 | 6.5 | 11.9 | 1.4 |
| 1 0 −2 | 4.1815 | 21.23 | 2 | 71.0 | 5.9 | 11.5 | 1.0 |
| 0 1 −2 | 4.1253 | 21.52 | 2 | 81.1 | 7.4 | 13.6 | 1.4 |
| 1 1 1 | 4.1126 | 21.59 | 2 | 43.6 | 2.1 | 4.8 | 0.2 |
| 1 −2 0 | 4.0895 | 21.71 | 2 | 132.5 | 19.5 | 39.9 | 11.6 |
| 2 −1 0 | 3.9406 | 22.55 | 2 | 91.9 | 8.7 | 30.6 | 6.3 |
| −1 1 2 | 3.9269 | 22.62 | 2 | 51.2 | 2.7 | 19.2 | 2.5 |
| 1 0 2 | 3.8315 | 23.20 | 2 | 155.6 | 23.5 | 42.8 | 11.7 |
| 2 0 0 | 3.7879 | 23.47 | 2 | 61.3 | 3.6 | 6.9 | 0.3 |
| −1 2 1 | 3.7601 | 23.64 | 2 | 78.4 | 5.7 | 10.2 | 0.6 |
| 1 −1 2 | 3.7515 | 23.70 | 2 | 48.6 | 2.2 | 8.4 | 0.4 |
| 0 2 −1 | 3.7138 | 23.94 | 2 | 15.0 | 0.2 | 20.1 | 2.4 |
| 0 2 1 | 3.5985 | 24.72 | 2 | 52.3 | 2.3 | 8.0 | 0.4 |
| 2 −1 1 | 3.5358 | 25.17 | 2 | 83.1 | 5.6 | 17.5 | 1.7 |
| 2 0 1 | 3.4008 | 26.18 | 2 | 96.1 | 6.9 | 9.3 | 0.4 |
| −2 2 1 | 3.1768 | 28.07 | 2 | 52.6 | 1.8 | 31.4 | 4.4 |
| −2 1 2 | 3.1456 | 28.35 | 2 | 67.3 | 2.9 | 9.0 | 0.4 |
| 0 0 3 | 3.1347 | 28.45 | 2 | 259.7 | 42.5 | 90.1 | 35.0 |
| 2 0 −2 | 3.1008 | 28.77 | 2 | 240.9 | 35.7 | 44.2 | 8.2 |
| 1 −2 2 | 3.0748 | 29.02 | 2 | 75.6 | 3.5 | 14.1 | 0.8 |
| 1 2 −1 | 3.0375 | 29.38 | 2 | 59.2 | 2.1 | 11.7 | 0.6 |
| 2 1 −1 | 2.9956 | 29.80 | 2 | 416.7 | 99.1 | 139.8 | 77.2 |
| 0 2 2 | 2.9682 | 30.08 | 2 | 39.5 | 0.9 | 53.7 | 11.2 |
| 0 1 −3 | 2.9602 | 30.17 | 2 | 66.9 | 2.5 | 11.7 | 0.5 |
| 1 2 1 | 2.9042 | 30.76 | 2 | 145.1 | 11.2 | 15.0 | 0.8 |
| −1 1 3 | 2.8887 | 30.93 | 2 | 71.3 | 2.7 | 6.1 | 0.1 |
| 0 1 3 | 2.8725 | 31.11 | 2 | 76.6 | 3.1 | 14.6 | 0.8 |
| 2 1 1 | 2.8316 | 31.57 | 2 | 83.0 | 3.5 | 9.6 | 0.3 |
| 1 −1 3 | 2.7827 | 32.14 | 2 | 70.2 | 2.4 | 23.6 | 1.9 |
| 1 1 −3 | 2.7324 | 32.75 | 2 | 226.5 | 23.9 | 127.9 | 54.1 |
| 1 2 −2 | 2.6996 | 33.16 | 2 | 24.6 | 0.3 | 41.2 | 5.5 |
| 2 1 −2 | 2.6849 | 33.34 | 2 | 89.5 | 3.6 | 23.7 | 1.8 |
| −1 3 1 | 2.6654 | 33.60 | 2 | 410.3 | 74.2 | 71.6 | 16.2 |
| 2 −2 2 | 2.6508 | 33.79 | 2 | 479.2 | 100.0 | 178.9 | 100.0 |
| 0 3 0 | 2.6444 | 33.87 | 2 | 99.4 | 4.3 | 3.1 | 0.0 |
| −3 1 1 | 2.6241 | 34.14 | 2 | 124.9 | 6.6 | 87.6 | 23.5 |
| 2 −3 0 | 2.5894 | 34.61 | 2 | 80.1 | 2.7 | 24.2 | 1.7 |
| 3 0 0 | 2.5253 | 35.52 | 2 | 105.5 | 4.3 | 54.9 | 8.6 |
| 1 1 3 | 2.5205 | 35.59 | 2 | 195.7 | 14.9 | 21.1 | 1.3 |
| −1 2 3 | 2.4965 | 35.94 | 2 | 205.0 | 16.0 | 41.0 | 4.7 |
| 2 −3 1 | 2.4817 | 36.17 | 2 | 64.4 | 1.6 | 38.4 | 4.1 |
| 1 −2 3 | 2.4793 | 36.20 | 2 | 170.2 | 10.8 | 25.9 | 1.8 |
| 2 1 2 | 2.4597 | 36.50 | 2 | 317.8 | 37.2 | 78.3 | 16.6 |
| −3 1 2 | 2.4103 | 37.28 | 2 | 80.3 | 2.3 | 24.7 | 1.6 |
| 1 −3 2 | 2.4094 | 37.29 | 2 | 15.7 | 0.1 | 73.4 | 14.1 |
| 3 −2 1 | 2.3976 | 37.48 | 2 | 251.6 | 22.0 | 17.4 | 0.8 |
| 2 2 0 | 2.3862 | 37.67 | 2 | 159.6 | 8.7 | 11.3 | 0.3 |
| 2 −1 3 | 2.3635 | 38.04 | 2 | 165.2 | 9.2 | 91.3 | 21.0 |
| 1 0 −4 | 2.3099 | 38.96 | 2 | 383.8 | 46.9 | 56.1 | 7.6 |
| 2 1 −3 | 2.3026 | 39.09 | 2 | 34.6 | 0.4 | 34.9 | 2.9 |
| −3 2 2 | 2.2919 | 39.28 | 2 | 354.2 | 39.2 | 31.9 | 2.4 |
| −2 3 2 | 2.2910 | 39.29 | 2 | 76.9 | 1.8 | 54.2 | 7.0 |
| 1 3 −1 | 2.2516 | 40.01 | 2 | 229.8 | 15.8 | 30.9 | 2.2 |
| 3 −1 2 | 2.2351 | 40.32 | 2 | 60.2 | 1.1 | 76.2 | 13.1 |
| 0 1 4 | 2.2276 | 40.46 | 2 | 186.4 | 10.2 | 84.0 | 15.9 |
| 3 −3 0 | 2.2114 | 40.77 | 2 | 49.8 | 0.7 | 30.6 | 2.1 |
| 3 1 0 | 2.2114 | 40.77 | 2 | 83.0 | 2.0 | 32.1 | 2.3 |
| 1 −1 4 | 2.1830 | 41.33 | 2 | 70.2 | 1.4 | 38.2 | 3.2 |
| 3 1 1 | 2.1074 | 42.88 | 2 | 207.3 | 11.1 | 37.5 | 2.9 |
| 3 1 −2 | 2.0808 | 43.46 | 2 | 270.0 | 18.2 | 133.0 | 35.1 |
| 3 0 −3 | 2.0672 | 43.76 | 2 | 108.9 | 2.9 | 71.8 | 10.1 |
| 0 3 −3 | 2.0666 | 43.77 | 2 | 363.4 | 32.4 | 95.0 | 17.7 |
| 0 2 −4 | 2.0626 | 43.86 | 2 | 20.3 | 0.1 | 33.1 | 2.1 |
| 1 −4 1 | 2.0472 | 44.21 | 2 | 35.1 | 0.3 | 66.0 | 8.4 |
| 2 −4 0 | 2.0447 | 44.26 | 2 | 225.3 | 12.2 | 89.2 | 15.3 |
| 1 3 2 | 2.0001 | 45.30 | 2 | 169.6 | 6.5 | 24.9 | 1.1 |
| 0 3 3 | 1.9788 | 45.82 | 2 | 134.9 | 4.0 | 36.1 | 2.4 |
| 4 −2 0 | 1.9703 | 46.03 | 2 | 230.4 | 11.6 | 86.4 | 13.4 |
| 2 1 −4 | 1.9569 | 46.36 | 2 | 107.6 | 2.5 | 35.7 | 2.3 |
| 0 4 1 | 1.9236 | 47.21 | 2 | 92.8 | 1.8 | 49.0 | 4.1 |
| 1 −4 2 | 1.9226 | 47.24 | 2 | 101.9 | 2.1 | 29.1 | 1.5 |
| 2 0 4 | 1.9158 | 47.42 | 2 | 192.0 | 7.6 | 35.3 | 2.1 |
| 4 −1 1 | 1.9127 | 47.50 | 2 | 147.7 | 4.5 | 66.2 | 7.4 |
| −4 1 2 | 1.8965 | 47.93 | 2 | 54.4 | 0.6 | 48.9 | 4.0 |
| −1 4 2 | 1.8950 | 47.97 | 2 | 329.5 | 21.7 | 203.8 | 69.5 |
| 4 0 0 | 1.8939 | 48.00 | 2 | 106.6 | 2.3 | 26.1 | 1.1 |
| 3 2 −1 | 1.8742 | 48.54 | 2 | 131.9 | 3.4 | 9.8 | 0.2 |
| 2 −4 2 | 1.8702 | 48.65 | 2 | 96.8 | 1.8 | 36.1 | 2.1 |
| 0 4 −2 | 1.8569 | 49.02 | 2 | 261.2 | 13.0 | 50.5 | 4.1 |
| 0 1 −5 | 1.8484 | 49.26 | 2 | 138.0 | 3.6 | 62.4 | 6.2 |
| 2 3 1 | 1.8363 | 49.60 | 2 | 107.2 | 2.1 | 42.0 | 2.8 |
| −4 3 1 | 1.8300 | 49.79 | 2 | 126.5 | 2.9 | 28.7 | 1.3 |
| 1 2 4 | 1.8153 | 50.22 | 2 | 220.2 | 8.7 | 150.3 | 35.0 |
| −1 3 4 | 1.7880 | 51.04 | 2 | 180.6 | 5.7 | 49.1 | 3.6 |
| 1 0 5 | 1.7852 | 51.12 | 2 | 132.7 | 3.0 | 25.5 | 1.0 |
| 1 4 0 | 1.7845 | 51.15 | 2 | 129.9 | 2.9 | 46.5 | 3.3 |
| 3 −3 3 | 1.7672 | 51.68 | 2 | 155.2 | 4.1 | 18.4 | 0.5 |
| 2 0 −5 | 1.7539 | 52.10 | 2 | 143.6 | 3.4 | 75.5 | 8.3 |
| −4 2 3 | 1.7312 | 52.84 | 2 | 133.2 | 2.8 | 31.5 | 1.4 |
| 4 1 0 | 1.7225 | 53.13 | 2 | 245.8 | 9.6 | 121.0 | 20.7 |
| 3 2 2 | 1.6897 | 54.24 | 2 | 36.6 | 0.2 | 56.0 | 4.3 |
| 1 2 −5 | 1.6680 | 55.01 | 2 | 178.7 | 4.7 | 77.6 | 8.0 |
| 1 −5 0 | 1.6628 | 55.20 | 2 | 123.0 | 2.2 | 43.8 | 2.5 |
| 4 −2 3 | 1.6115 | 57.11 | 2 | 140.9 | 2.7 | 42.1 | 2.2 |
| 2 −2 5 | 1.6032 | 57.43 | 2 | 333.3 | 14.7 | 173.3 | 37.5 |
| 1 4 −3 | 1.5943 | 57.79 | 2 | 13.0 | 0.0 | 61.5 | 4.7 |
| 3 3 0 | 1.5908 | 57.92 | 2 | 166.1 | 3.6 | 71.5 | 6.3 |
| 5 −1 0 | 1.5841 | 58.19 | 2 | 285.7 | 10.5 | 112.0 | 15.3 |
| 1 −4 4 | 1.5767 | 58.49 | 2 | 127.3 | 2.1 | 11.7 | 0.2 |
| 4 1 −3 | 1.5762 | 58.51 | 2 | 300.8 | 11.5 | 127.8 | 19.8 |
| 1 −3 5 | 1.5669 | 58.89 | 2 | 110.1 | 1.5 | 42.5 | 2.2 |
| 3 −5 1 | 1.5641 | 59.01 | 2 | 303.1 | 11.5 | 134.6 | 21.7 |
| −3 2 5 | 1.5611 | 59.13 | 2 | 186.7 | 4.3 | 71.8 | 6.1 |
| −5 3 1 | 1.5414 | 59.97 | 2 | 116.4 | 1.6 | 53.8 | 3.4 |
| −2 3 5 | 1.5390 | 60.07 | 2 | 344.2 | 14.2 | 194.2 | 43.9 |
| 3 2 −4 | 1.5382 | 60.10 | 2 | 235.0 | 6.6 | 127.3 | 18.8 |
| 3 1 4 | 1.5377 | 60.12 | 2 | 144.0 | 2.5 | 4.8 | 0.0 |
| 1 4 3 | 1.5108 | 61.31 | 2 | 148.4 | 2.5 | 71.5 | 5.8 |
| 3 1 −5 | 1.5070 | 61.48 | 2 | 222.5 | 5.6 | 85.2 | 8.2 |
| −5 3 2 | 1.4996 | 61.82 | 2 | 60.4 | 0.4 | 79.1 | 7.0 |
| −2 1 6 | 1.4977 | 61.90 | 2 | 111.2 | 1.4 | 56.0 | 3.5 |
| −4 3 4 | 1.4973 | 61.92 | 2 | 112.3 | 1.4 | 90.3 | 9.1 |
| 4 2 1 | 1.4879 | 62.36 | 2 | 143.9 | 2.3 | 45.7 | 2.3 |
| 5 0 −2 | 1.4849 | 62.50 | 2 | 96.3 | 1.0 | 79.6 | 7.0 |
| 0 4 4 | 1.4841 | 62.54 | 2 | 148.5 | 2.4 | 54.7 | 3.3 |
| 0 5 2 | 1.4837 | 62.55 | 2 | 206.3 | 4.7 | 80.1 | 7.0 |
| 5 0 1 | 1.4735 | 63.04 | 2 | 173.5 | 3.2 | 107.6 | 12.6 |
| −3 3 5 | 1.4682 | 63.29 | 2 | 95.4 | 1.0 | 43.7 | 2.1 |
| 4 −5 0 | 1.4678 | 63.31 | 2 | 236.9 | 6.0 | 149.9 | 24.2 |
| −1 2 6 | 1.4670 | 63.35 | 2 | 131.1 | 1.8 | 56.8 | 3.5 |
| 5 −1 2 | 1.4607 | 63.65 | 2 | 105.0 | 1.2 | 43.9 | 2.1 |
| 1 −2 6 | 1.4600 | 63.69 | 2 | 184.5 | 3.6 | 87.7 | 8.2 |
| 4 −1 4 | 1.4553 | 63.92 | 2 | 287.2 | 8.6 | 124.0 | 16.3 |
| −1 5 3 | 1.4541 | 63.98 | 2 | 69.9 | 0.5 | 48.8 | 2.5 |
| 2 4 2 | 1.4521 | 64.08 | 2 | 216.9 | 4.9 | 120.8 | 15.4 |
| 1 1 6 | 1.4518 | 64.09 | 2 | 201.2 | 4.2 | 34.6 | 1.3 |
| 4 1 3 | 1.4508 | 64.14 | 2 | 163.3 | 2.8 | 43.4 | 2.0 |
| 5 −4 0 | 1.4465 | 64.36 | 2 | 195.0 | 3.9 | 70.3 | 5.2 |
| 1 5 1 | 1.4321 | 65.08 | 2 | 199.7 | 4.0 | 118.1 | 14.4 |
| 2 −1 6 | 1.4182 | 65.80 | 2 | 117.0 | 1.3 | 56.6 | 3.3 |
| 1 3 5 | 1.4055 | 66.47 | 2 | 274.2 | 7.2 | 137.2 | 18.9 |
| 2 3 −5 | 1.3949 | 67.04 | 2 | 231.4 | 5.1 | 123.7 | 15.2 |
| 0 3 −6 | 1.3751 | 68.14 | 2 | 122.7 | 1.4 | 72.5 | 5.1 |
| −5 2 4 | 1.3749 | 68.14 | 2 | 203.1 | 3.8 | 51.2 | 2.5 |
| 3 3 3 | 1.3709 | 68.38 | 2 | 19.9 | 0.0 | 57.0 | 3.1 |
| 3 −6 0 | 1.3632 | 68.82 | 2 | 172.9 | 2.7 | 78.4 | 5.9 |
| −2 5 4 | 1.3562 | 69.22 | 2 | 213.6 | 4.0 | 53.3 | 2.7 |
| −4 5 3 | 1.3474 | 69.74 | 2 | 265.2 | 6.1 | 121.1 | 13.8 |
| −5 4 3 | 1.3448 | 69.89 | 2 | 137.3 | 1.6 | 94.5 | 8.4 |

### Limits

As a test, six supercells were drawn from the harmonic phonons' own distribution of displacements, with zero-point motion. This is the rms force that the harmonic constants miss in them, as a share of the whole, at the first of 100, 300 and 600 K where it passes 40%. The test's supercell is smaller than the phonons', and has harmonic constants of its own. A large share need not shift an element's mean frequency much.

| T (K) | All atoms of ordering F1-7 | O | P | V | Cu | As | Ta |
| --- | --- | --- | --- | --- | --- | --- | --- |
| 600 | 37% | 37% | 26% | 32% | 48% | 29% | 31% |

| T (K) | All atoms of ordering F1-1 | O | P | V | Cu | As | Ta |
| --- | --- | --- | --- | --- | --- | --- | --- |
| 600 | 38% | 38% | 27% | 30% | 47% | 29% | 32% |

| T (K) | All atoms of ordering F1-11 | O | P | V | Cu | As | Ta |
| --- | --- | --- | --- | --- | --- | --- | --- |
| 600 | 37% | 38% | 25% | 39% | 48% | 28% | 31% |

Texture, absorption, anomalous scattering and diffuse scattering are left out. The peaks' angles have no error bar, since the learned potential's relaxed structure is too far from DFT's for their lines to be compared. Each ordering is periodic, so lines that come only from its order would be weaker, broader or absent in a disordered sample. For these phonons DFT's structure of ordering F1-7 was relaxed afresh in the learned potential, which changed it by 5.6% in volume and up to 0.64 Å in an atom's place. Only the thermal motion and expansion come from the result, which can differ from the search's structure too. For these phonons DFT's structure of ordering F1-1 was relaxed afresh in the learned potential, which changed it by 5.7% in volume and up to 0.74 Å in an atom's place. Only the thermal motion and expansion come from the result, which can differ from the search's structure too. For these phonons DFT's structure of ordering F1-11 was relaxed afresh in the learned potential, which changed it by 5.2% in volume and up to 0.61 Å in an atom's place. Only the thermal motion and expansion come from the result, which can differ from the search's structure too. With the force constants interpolated between the supercell's own wave vectors, ordering F1-11 has imaginary modes down to 0.32i THz, which are left out of any sum that meets them. At q = (−2/11, 2/11, −1/11) in the conventional cell's reciprocal axes, interpolation gives 0.32i THz, and a supercell that holds that wave vector gives 0.40 THz. So that mode is an artefact of the interpolation. False softness tends to overstate the atoms' thermal motion, and makes other values that hang on the lowest modes less sure. For Cu in ordering F1-7 48% of the rms force isn't harmonic at 600 K, so that element's motion is rough from there. For Cu in ordering F1-1 47% of the rms force isn't harmonic at 600 K, so that element's motion is rough from there. For Cu in ordering F1-11 48% of the rms force isn't harmonic at 600 K, so that element's motion is rough from there. No separate long-range electric term is added to the phonons, so the splitting of longitudinal from transverse optical modes is missing at Γ and rough near it.

## Local structure and the atoms' vibrations of polymorph F1

The phonons here are calculated in the learned interatomic potential that was used for the structure search.

Total scattering and X-ray absorption fine structure see distances between atoms, blurred by vibration. Neighbours tend to move together, so the blur is less than their separate motions would give. For two atoms joined by the unit vector d, the mean square relative displacement is σ² = d·U₁·d + d·U₂·d − 2⟨(d·u₁)(d·u₂)⟩, where U is an atom's own mean square displacement and the last term is summed over all the phonons with their phases.

Polymorph F1 is an ensemble of orderings. This covers ordering F1-7 (P1, 48 atoms), ordering F1-1 (P1, 48 atoms) and ordering F1-11 (P1, 48 atoms), which stand for 47%, 47% and 6% of its weight at 300 K, each for itself and for any uncalculated orderings that are assigned to it.

### Ordering F1-7

The phonons are the learned potential's, from a supercell of 3360 atoms and a mesh of 8×8×6 wave vectors. Distances are those of its static structure, with no thermal expansion.

#### Near contacts

Each row is a set of contacts that symmetry makes equal, in the first shell of its two elements. Two elements are listed if their shortest distance is within 1.25 times the larger of their nearest-neighbour distances. A shell ends at the widest gap in their distances that begins within 1.35 times the shortest. σ² is in Å². The last column is the share of the two atoms' separate motion at 300 K that their moving together removes.

| Pair | Length (Å) | In the primitive cell | σ² at 20 K | σ² at 100 K | σ² at 200 K | σ² at 300 K | σ² at 450 K | σ² at 600 K | Correlation |
| --- | --- | --- | --- | --- | --- | --- | --- | --- | --- |
| P–O | 1.509 | 1 | 0.0014 | 0.0014 | 0.0015 | 0.0015 | 0.0016 | 0.0017 | 91% |
| P–O | 1.532 | 1 | 0.0016 | 0.0016 | 0.0016 | 0.0016 | 0.0017 | 0.0019 | 93% |
| P–O | 1.548 | 1 | 0.0016 | 0.0016 | 0.0016 | 0.0017 | 0.0018 | 0.0020 | 92% |
| P–O | 1.570 | 1 | 0.0017 | 0.0017 | 0.0017 | 0.0018 | 0.0020 | 0.0022 | 91% |
| V–O | 1.680 | 1 | 0.0016 | 0.0016 | 0.0017 | 0.0018 | 0.0020 | 0.0024 | 91% |
| V–O | 1.721 | 1 | 0.0018 | 0.0018 | 0.0019 | 0.0020 | 0.0023 | 0.0027 | 92% |
| V–O | 1.761 | 1 | 0.0019 | 0.0019 | 0.0020 | 0.0021 | 0.0025 | 0.0030 | 92% |
| V–O | 1.772 | 1 | 0.0020 | 0.0020 | 0.0020 | 0.0022 | 0.0026 | 0.0031 | 90% |
| Cu–O | 1.811 | 1 | 0.0021 | 0.0021 | 0.0023 | 0.0026 | 0.0032 | 0.0039 | 88% |
| Cu–O | 1.812 | 1 | 0.0022 | 0.0022 | 0.0024 | 0.0027 | 0.0034 | 0.0042 | 87% |
| Cu–O | 1.839 | 1 | 0.0021 | 0.0022 | 0.0024 | 0.0028 | 0.0035 | 0.0043 | 86% |
| Cu–O | 1.844 | 1 | 0.0024 | 0.0025 | 0.0027 | 0.0031 | 0.0038 | 0.0047 | 87% |
| Cu–O | 1.845 | 1 | 0.0022 | 0.0023 | 0.0025 | 0.0029 | 0.0036 | 0.0045 | 87% |
| Cu–O | 1.845 | 1 | 0.0022 | 0.0023 | 0.0025 | 0.0029 | 0.0036 | 0.0045 | 87% |
| Cu–O | 1.846 | 1 | 0.0022 | 0.0023 | 0.0025 | 0.0029 | 0.0036 | 0.0044 | 88% |
| Cu–O | 1.849 | 1 | 0.0024 | 0.0024 | 0.0027 | 0.0030 | 0.0038 | 0.0047 | 85% |
| Cu–O | 1.850 | 1 | 0.0023 | 0.0023 | 0.0025 | 0.0029 | 0.0036 | 0.0045 | 87% |
| Cu–O | 1.853 | 1 | 0.0023 | 0.0023 | 0.0025 | 0.0029 | 0.0036 | 0.0045 | 86% |
| Cu–O | 1.856 | 1 | 0.0023 | 0.0024 | 0.0026 | 0.0030 | 0.0037 | 0.0046 | 85% |
| Cu–O | 1.858 | 1 | 0.0025 | 0.0025 | 0.0027 | 0.0031 | 0.0039 | 0.0049 | 87% |
| Cu–O | 1.862 | 1 | 0.0024 | 0.0024 | 0.0026 | 0.0030 | 0.0038 | 0.0047 | 85% |
| Cu–O | 1.868 | 1 | 0.0027 | 0.0027 | 0.0030 | 0.0035 | 0.0044 | 0.0055 | 87% |
| Cu–O | 1.872 | 1 | 0.0024 | 0.0025 | 0.0027 | 0.0031 | 0.0039 | 0.0048 | 86% |
| Cu–O | 1.872 | 1 | 0.0026 | 0.0027 | 0.0030 | 0.0035 | 0.0045 | 0.0056 | 85% |
| Cu–O | 1.876 | 1 | 0.0026 | 0.0027 | 0.0030 | 0.0035 | 0.0044 | 0.0055 | 85% |
| Cu–O | 1.880 | 1 | 0.0025 | 0.0025 | 0.0028 | 0.0032 | 0.0041 | 0.0051 | 86% |
| Cu–O | 1.892 | 1 | 0.0026 | 0.0027 | 0.0029 | 0.0034 | 0.0044 | 0.0055 | 85% |
| Cu–O | 1.894 | 1 | 0.0026 | 0.0027 | 0.0030 | 0.0035 | 0.0044 | 0.0055 | 85% |
| Cu–O | 1.896 | 1 | 0.0026 | 0.0028 | 0.0034 | 0.0041 | 0.0055 | 0.0070 | 84% |
| Cu–O | 1.907 | 1 | 0.0028 | 0.0030 | 0.0035 | 0.0044 | 0.0058 | 0.0073 | 84% |
| Cu–O | 1.910 | 1 | 0.0026 | 0.0029 | 0.0034 | 0.0043 | 0.0056 | 0.0072 | 83% |
| Cu–O | 1.916 | 1 | 0.0028 | 0.0029 | 0.0033 | 0.0040 | 0.0053 | 0.0067 | 83% |
| Cu–O | 1.916 | 1 | 0.0030 | 0.0032 | 0.0038 | 0.0046 | 0.0062 | 0.0078 | 81% |
| Cu–O | 1.919 | 1 | 0.0028 | 0.0029 | 0.0034 | 0.0041 | 0.0054 | 0.0068 | 83% |
| Cu–O | 1.922 | 1 | 0.0029 | 0.0030 | 0.0035 | 0.0042 | 0.0056 | 0.0071 | 82% |
| Cu–O | 1.924 | 1 | 0.0032 | 0.0033 | 0.0039 | 0.0049 | 0.0065 | 0.0083 | 81% |
| Cu–O | 1.929 | 1 | 0.0028 | 0.0030 | 0.0036 | 0.0045 | 0.0060 | 0.0076 | 83% |
| Cu–O | 1.934 | 1 | 0.0029 | 0.0030 | 0.0036 | 0.0044 | 0.0058 | 0.0074 | 82% |
| Cu–O | 1.938 | 1 | 0.0027 | 0.0030 | 0.0037 | 0.0046 | 0.0062 | 0.0080 | 80% |
| Cu–O | 1.938 | 1 | 0.0028 | 0.0031 | 0.0039 | 0.0049 | 0.0066 | 0.0084 | 80% |
| Cu–O | 1.945 | 1 | 0.0030 | 0.0033 | 0.0040 | 0.0049 | 0.0066 | 0.0085 | 80% |
| Cu–O | 1.949 | 1 | 0.0030 | 0.0034 | 0.0044 | 0.0056 | 0.0077 | 0.0099 | 79% |
| Cu–O | 1.949 | 1 | 0.0031 | 0.0033 | 0.0039 | 0.0048 | 0.0065 | 0.0082 | 80% |
| Cu–O | 1.971 | 1 | 0.0033 | 0.0036 | 0.0044 | 0.0056 | 0.0076 | 0.0098 | 79% |
| As–O | 1.655 | 1 | 0.0014 | 0.0014 | 0.0015 | 0.0015 | 0.0017 | 0.0019 | 91% |
| As–O | 1.657 | 1 | 0.0014 | 0.0015 | 0.0015 | 0.0015 | 0.0017 | 0.0019 | 91% |
| As–O | 1.661 | 1 | 0.0015 | 0.0015 | 0.0015 | 0.0015 | 0.0017 | 0.0019 | 91% |
| As–O | 1.679 | 1 | 0.0015 | 0.0015 | 0.0016 | 0.0016 | 0.0018 | 0.0021 | 93% |
| As–O | 1.681 | 1 | 0.0016 | 0.0016 | 0.0016 | 0.0016 | 0.0018 | 0.0021 | 93% |
| As–O | 1.682 | 1 | 0.0016 | 0.0016 | 0.0016 | 0.0016 | 0.0018 | 0.0021 | 93% |
| As–O | 1.697 | 1 | 0.0016 | 0.0016 | 0.0016 | 0.0017 | 0.0019 | 0.0023 | 92% |
| As–O | 1.698 | 1 | 0.0016 | 0.0016 | 0.0016 | 0.0017 | 0.0020 | 0.0023 | 91% |
| As–O | 1.702 | 1 | 0.0016 | 0.0016 | 0.0017 | 0.0017 | 0.0020 | 0.0023 | 91% |
| As–O | 1.709 | 1 | 0.0017 | 0.0017 | 0.0017 | 0.0018 | 0.0020 | 0.0024 | 91% |
| As–O | 1.709 | 1 | 0.0017 | 0.0017 | 0.0017 | 0.0018 | 0.0020 | 0.0024 | 91% |
| As–O | 1.715 | 1 | 0.0017 | 0.0017 | 0.0017 | 0.0018 | 0.0021 | 0.0025 | 91% |
| Ta–O | 1.824 | 1 | 0.0014 | 0.0014 | 0.0015 | 0.0016 | 0.0018 | 0.0021 | 92% |
| Ta–O | 1.845 | 1 | 0.0015 | 0.0015 | 0.0016 | 0.0017 | 0.0019 | 0.0022 | 94% |
| Ta–O | 1.870 | 1 | 0.0015 | 0.0016 | 0.0016 | 0.0017 | 0.0020 | 0.0024 | 94% |
| Ta–O | 1.892 | 1 | 0.0017 | 0.0017 | 0.0017 | 0.0019 | 0.0022 | 0.0027 | 91% |

Where a shell is narrow, a measurement sees its thermal σ² and the static variance of its lengths added together. By kind, and split at any gap of over 0.2 Å, these are:

| Pair | Contacts in the primitive cell | Mean length (Å) | Static variance (Å²) | Thermal σ² at 20 K (Å²) | At 300 K | Range of lengths (Å) | Range of σ² at 300 K |
| --- | --- | --- | --- | --- | --- | --- | --- |
| P–O | 4 | 1.540 | 0.0005 | 0.0016 | 0.0016 | 1.509 to 1.570 | 0.0015 to 0.0018 |
| V–O | 4 | 1.734 | 0.0013 | 0.0018 | 0.0020 | 1.680 to 1.772 | 0.0018 to 0.0022 |
| Cu–O | 36 | 1.889 | 0.0017 | 0.0026 | 0.0038 | 1.811 to 1.971 | 0.0026 to 0.0056 |
| As–O | 12 | 1.687 | 0.0004 | 0.0016 | 0.0017 | 1.655 to 1.715 | 0.0015 to 0.0018 |
| Ta–O | 4 | 1.858 | 0.0007 | 0.0015 | 0.0017 | 1.824 to 1.892 | 0.0016 to 0.0019 |

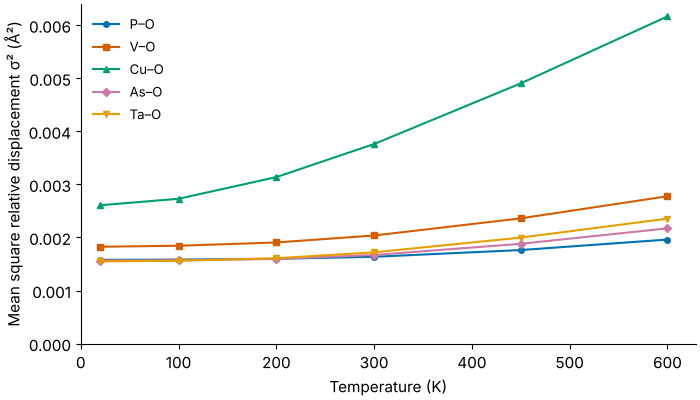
The mean σ² of each kind of near contact in ordering F1-7. A stiff bond has a small value that rises slowly.

#### Pair distribution

Every pair within 13.5 Å adds a Gaussian of variance σ² at its distance. With ρᵢⱼ(r) the pairs of two elements per Å and per atom, each counted from both of its atoms, ρ the atoms per Å³ and w an element's weight, G(r) = Σ wᵢ·wⱼ·ρᵢⱼ(r)/(⟨w⟩²·r) − 4πr·ρ. Here ρ = 1/12.981. For X-rays w is taken as the atomic number, and for neutrons it is the natural element's scattering length in pymatgen's table. That length is negative for V, whose pairs with the other elements give negative peaks. At 300 K, in 1/Å²:

| r (Å) | X-rays | neutrons |
| --- | --- | --- |
| 1.20 | −1.16 | −1.16 |
| 1.30 | −1.26 | −1.26 |
| 1.40 | −1.35 | −1.35 |
| 1.50 | −1.23 | −0.96 |
| 1.60 | −1.09 | −0.87 |
| 1.70 | 0.43 | 0.67 |
| 1.80 | 0.65 | 1.33 |
| 1.90 | 1.48 | 3.01 |
| 2.00 | −1.07 | −0.47 |
| 2.10 | −1.78 | −1.60 |
| 2.20 | −1.74 | −1.46 |
| 2.30 | −1.71 | −1.34 |
| 2.40 | −1.76 | −1.37 |
| 2.50 | −1.66 | −1.17 |
| 2.60 | −1.33 | −1.16 |
| 2.70 | −0.62 | −0.31 |
| 2.80 | 0.18 | 0.22 |
| 2.90 | 0.99 | 0.20 |
| 3.00 | 1.58 | 0.47 |
| 3.10 | 2.25 | 1.04 |
| 3.20 | 2.07 | 1.26 |
| 3.30 | 1.36 | 1.09 |
| 3.40 | 1.09 | 0.90 |
| 3.50 | 1.13 | 0.79 |
| 3.60 | 1.15 | 0.89 |
| 3.70 | 1.00 | 1.03 |
| 3.80 | 0.60 | 0.67 |
| 3.90 | 0.09 | 0.04 |
| 4.00 | −0.32 | −0.40 |
| 4.10 | −0.68 | −0.59 |
| 4.20 | −0.91 | −0.46 |
| 4.30 | −0.91 | −0.11 |
| 4.40 | −0.76 | 0.22 |
| 4.50 | −0.67 | 0.24 |
| 4.60 | −0.74 | −0.10 |
| 4.70 | −0.70 | −0.36 |
| 4.80 | −0.51 | −0.47 |
| 4.90 | −0.39 | −0.59 |
| 5.00 | −0.30 | −0.62 |
| 5.10 | −0.24 | −0.66 |
| 5.20 | −0.29 | −0.68 |
| 5.30 | −0.65 | −0.75 |
| 5.40 | −0.78 | −0.72 |
| 5.50 | −0.50 | −0.54 |
| 5.60 | −0.18 | −0.39 |
| 5.70 | 0.05 | −0.27 |
| 5.80 | 0.31 | −0.11 |
| 5.90 | 0.77 | 0.24 |
| 6.00 | 1.34 | 0.80 |
| 6.10 | 1.31 | 1.14 |
| 6.20 | 0.93 | 1.17 |
| 6.30 | 0.85 | 1.17 |
| 6.40 | 0.80 | 1.08 |
| 6.50 | 0.66 | 0.91 |
| 6.60 | 0.57 | 0.70 |
| 6.70 | 0.51 | 0.51 |
| 6.80 | 0.37 | 0.35 |
| 6.90 | −0.01 | 0.09 |
| 7.00 | −0.51 | −0.33 |
| 7.10 | −0.96 | −0.82 |
| 7.20 | −1.20 | −1.15 |
| 7.30 | −1.19 | −1.17 |
| 7.40 | −1.05 | −0.98 |
| 7.50 | −0.83 | −0.72 |
| 7.60 | −0.67 | −0.48 |
| 7.70 | −0.68 | −0.34 |
| 7.80 | −0.79 | −0.29 |
| 7.90 | −0.76 | −0.24 |
| 8.00 | −0.16 | 0.11 |

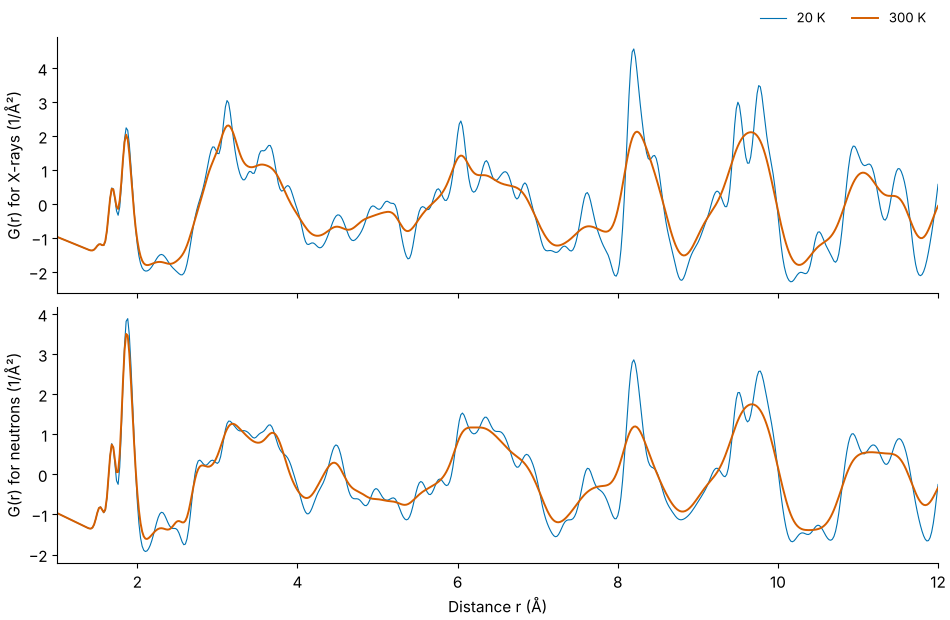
The reduced pair distribution function of ordering F1-7 at 20 and 300 K, weighted for X-rays and for neutrons. The peaks' widths come from harmonic vibration alone, with no instrument's blur.

#### Kinetic energies and isotopes

An atom's kinetic energy K is half of its share of every mode's energy, and its mean force constant is its mass times its mean square angular frequency. K exceeds the classical 3kT/2 by an amount that, when hot, goes as the force constant over the mass, so among one element's sites the stiffest draws the heavy isotopes most. Modes too soft to count elsewhere are given their classical energy here. For a nominal isotope one unit heavier than the element's mean mass m, whether or not it has one, ln β = (K/kT − 3/2)/(m + 1), to first order in the mass. For the first site below at 300 K that is (61.108/25.852 − 1.5)/(16.00 + 1) = 50.81×10⁻³. Between two phases at equilibrium the difference of their 1000 ln β is the vibrational part of the fractionation, per thousand. In the heaviest elements the nucleus's size matters more.

| Element | Atoms | Nearest neighbour (Å) | K at 20 K (meV) | K at 300 K | K at 600 K | Force constant (N/m) | 1000 ln β at 300 K | At 600 K |
| --- | --- | --- | --- | --- | --- | --- | --- | --- |
| O | 1 | 1.532 | 48.458 | 61.108 | 90.574 | 353 | 50.81 | 14.81 |
| O | 1 | 1.661 | 43.853 | 58.151 | 88.739 | 302 | 44.08 | 12.72 |
| O | 1 | 1.679 | 43.811 | 57.198 | 87.930 | 276 | 41.92 | 11.80 |
| O | 1 | 1.811 | 41.857 | 56.740 | 87.878 | 278 | 40.87 | 11.74 |
| O | 1 | 1.849 | 43.950 | 57.311 | 87.944 | 276 | 42.17 | 11.82 |
| O | 1 | 1.697 | 45.399 | 58.608 | 88.778 | 299 | 45.12 | 12.77 |
| O | 1 | 1.570 | 49.412 | 60.634 | 90.019 | 334 | 49.73 | 14.18 |
| O | 1 | 1.709 | 46.068 | 57.728 | 88.101 | 279 | 43.12 | 12.00 |
| O | 1 | 1.682 | 43.831 | 57.053 | 87.820 | 273 | 41.58 | 11.68 |
| O | 1 | 1.655 | 43.841 | 58.226 | 88.825 | 305 | 44.25 | 12.82 |
| O | 1 | 1.681 | 44.663 | 57.705 | 88.213 | 284 | 43.07 | 12.13 |
| O | 1 | 1.509 | 48.251 | 61.978 | 91.512 | 386 | 52.79 | 15.88 |
| O | 1 | 1.548 | 49.722 | 62.122 | 91.173 | 370 | 53.12 | 15.49 |
| O | 1 | 1.698 | 45.946 | 58.866 | 88.918 | 303 | 45.71 | 12.93 |
| O | 1 | 1.709 | 45.870 | 57.580 | 88.012 | 277 | 42.78 | 11.90 |
| O | 1 | 1.715 | 45.365 | 57.141 | 87.736 | 269 | 41.79 | 11.58 |
| O | 1 | 1.845 | 42.700 | 56.154 | 87.229 | 256 | 39.54 | 11.01 |
| O | 1 | 1.680 | 39.616 | 55.624 | 87.262 | 262 | 38.33 | 11.04 |
| O | 1 | 1.721 | 39.620 | 54.339 | 86.197 | 229 | 35.41 | 9.83 |
| O | 1 | 1.657 | 43.598 | 58.108 | 88.743 | 302 | 43.99 | 12.73 |
| O | 1 | 1.702 | 46.050 | 58.866 | 88.914 | 303 | 45.71 | 12.92 |
| O | 1 | 1.761 | 42.051 | 55.742 | 86.975 | 249 | 38.60 | 10.72 |
| O | 1 | 1.876 | 44.612 | 56.414 | 87.252 | 255 | 40.13 | 11.03 |
| O | 1 | 1.772 | 42.810 | 55.277 | 86.594 | 238 | 37.54 | 10.28 |
| P | 1 | 1.509 | 59.313 | 69.575 | 96.030 | 986 | 37.26 | 11.17 |
| V | 1 | 1.680 | 36.202 | 53.248 | 85.716 | 692 | 10.78 | 3.04 |
| Cu | 1 | 1.872 | 13.668 | 41.488 | 78.985 | 147 | 1.62 | 0.43 |
| Cu | 1 | 1.811 | 14.321 | 41.955 | 79.254 | 176 | 1.90 | 0.51 |
| Cu | 1 | 1.896 | 12.891 | 40.980 | 78.703 | 117 | 1.32 | 0.34 |
| Cu | 1 | 1.938 | 12.039 | 40.660 | 78.530 | 99 | 1.13 | 0.29 |
| Cu | 1 | 1.844 | 13.383 | 41.613 | 79.066 | 156 | 1.70 | 0.45 |
| Cu | 1 | 1.892 | 13.382 | 41.238 | 78.843 | 132 | 1.47 | 0.39 |
| Cu | 1 | 1.894 | 13.550 | 41.285 | 78.868 | 134 | 1.50 | 0.39 |
| Cu | 1 | 1.839 | 14.145 | 41.732 | 79.126 | 162 | 1.77 | 0.47 |
| Cu | 1 | 1.938 | 12.847 | 40.801 | 78.601 | 107 | 1.21 | 0.31 |
| Cu | 1 | 1.907 | 12.573 | 40.758 | 78.579 | 104 | 1.19 | 0.31 |
| Cu | 1 | 1.845 | 13.967 | 41.697 | 79.108 | 160 | 1.75 | 0.46 |
| Cu | 1 | 1.872 | 13.776 | 41.538 | 79.014 | 150 | 1.65 | 0.44 |
| Cu | 1 | 1.858 | 13.614 | 41.383 | 78.926 | 141 | 1.56 | 0.41 |
| Cu | 1 | 1.845 | 13.478 | 41.608 | 79.063 | 156 | 1.70 | 0.45 |
| Cu | 1 | 1.910 | 12.429 | 40.890 | 78.656 | 113 | 1.27 | 0.33 |
| Cu | 1 | 1.924 | 11.755 | 40.586 | 78.491 | 95 | 1.08 | 0.28 |
| Cu | 1 | 1.812 | 13.910 | 41.795 | 79.164 | 166 | 1.81 | 0.48 |
| Cu | 1 | 1.868 | 13.185 | 41.187 | 78.817 | 129 | 1.44 | 0.38 |
| As | 1 | 1.661 | 30.801 | 50.100 | 83.919 | 794 | 5.77 | 1.62 |
| As | 1 | 1.657 | 30.713 | 50.037 | 83.880 | 789 | 5.74 | 1.61 |
| As | 1 | 1.655 | 30.816 | 50.065 | 83.895 | 790 | 5.75 | 1.61 |
| Ta | 1 | 1.824 | 16.288 | 43.292 | 80.045 | 743 | 0.96 | 0.26 |

### Ordering F1-1

The phonons are the learned potential's, from a supercell of 3360 atoms and a mesh of 8×8×6 wave vectors. Distances are those of its static structure, with no thermal expansion.

#### Near contacts

Each row is a set of contacts that symmetry makes equal, in the first shell of its two elements. Two elements are listed if their shortest distance is within 1.25 times the larger of their nearest-neighbour distances. A shell ends at the widest gap in their distances that begins within 1.35 times the shortest. σ² is in Å². The last column is the share of the two atoms' separate motion at 300 K that their moving together removes.

| Pair | Length (Å) | In the primitive cell | σ² at 20 K | σ² at 100 K | σ² at 200 K | σ² at 300 K | σ² at 450 K | σ² at 600 K | Correlation |
| --- | --- | --- | --- | --- | --- | --- | --- | --- | --- |
| P–O | 1.508 | 1 | 0.0014 | 0.0014 | 0.0015 | 0.0015 | 0.0016 | 0.0017 | 92% |
| P–O | 1.531 | 1 | 0.0015 | 0.0016 | 0.0016 | 0.0016 | 0.0017 | 0.0019 | 93% |
| P–O | 1.548 | 1 | 0.0016 | 0.0016 | 0.0016 | 0.0017 | 0.0018 | 0.0020 | 92% |
| P–O | 1.570 | 1 | 0.0017 | 0.0017 | 0.0018 | 0.0018 | 0.0020 | 0.0022 | 91% |
| V–O | 1.692 | 1 | 0.0016 | 0.0017 | 0.0017 | 0.0018 | 0.0020 | 0.0023 | 91% |
| V–O | 1.705 | 1 | 0.0017 | 0.0017 | 0.0018 | 0.0019 | 0.0021 | 0.0024 | 92% |
| V–O | 1.750 | 1 | 0.0018 | 0.0018 | 0.0019 | 0.0020 | 0.0023 | 0.0027 | 91% |
| V–O | 1.771 | 1 | 0.0019 | 0.0020 | 0.0020 | 0.0022 | 0.0025 | 0.0030 | 90% |
| Cu–O | 1.812 | 1 | 0.0021 | 0.0021 | 0.0023 | 0.0026 | 0.0032 | 0.0039 | 88% |
| Cu–O | 1.821 | 1 | 0.0022 | 0.0022 | 0.0024 | 0.0028 | 0.0035 | 0.0043 | 87% |
| Cu–O | 1.832 | 1 | 0.0021 | 0.0021 | 0.0024 | 0.0027 | 0.0034 | 0.0042 | 86% |
| Cu–O | 1.832 | 1 | 0.0023 | 0.0024 | 0.0026 | 0.0029 | 0.0036 | 0.0044 | 86% |
| Cu–O | 1.835 | 1 | 0.0022 | 0.0022 | 0.0024 | 0.0027 | 0.0034 | 0.0042 | 87% |
| Cu–O | 1.846 | 1 | 0.0022 | 0.0023 | 0.0025 | 0.0029 | 0.0036 | 0.0044 | 87% |
| Cu–O | 1.846 | 1 | 0.0024 | 0.0024 | 0.0026 | 0.0030 | 0.0037 | 0.0045 | 86% |
| Cu–O | 1.847 | 1 | 0.0022 | 0.0023 | 0.0025 | 0.0029 | 0.0037 | 0.0045 | 87% |
| Cu–O | 1.852 | 1 | 0.0023 | 0.0023 | 0.0026 | 0.0029 | 0.0037 | 0.0045 | 87% |
| Cu–O | 1.854 | 1 | 0.0023 | 0.0024 | 0.0026 | 0.0029 | 0.0037 | 0.0045 | 85% |
| Cu–O | 1.857 | 1 | 0.0025 | 0.0025 | 0.0027 | 0.0031 | 0.0039 | 0.0049 | 87% |
| Cu–O | 1.857 | 1 | 0.0023 | 0.0024 | 0.0026 | 0.0030 | 0.0038 | 0.0046 | 85% |
| Cu–O | 1.861 | 1 | 0.0026 | 0.0026 | 0.0029 | 0.0033 | 0.0042 | 0.0053 | 86% |
| Cu–O | 1.866 | 1 | 0.0024 | 0.0025 | 0.0027 | 0.0031 | 0.0039 | 0.0049 | 86% |
| Cu–O | 1.878 | 1 | 0.0027 | 0.0028 | 0.0031 | 0.0036 | 0.0046 | 0.0058 | 85% |
| Cu–O | 1.880 | 1 | 0.0025 | 0.0026 | 0.0028 | 0.0032 | 0.0041 | 0.0051 | 86% |
| Cu–O | 1.884 | 1 | 0.0025 | 0.0026 | 0.0028 | 0.0033 | 0.0042 | 0.0052 | 86% |
| Cu–O | 1.886 | 1 | 0.0027 | 0.0028 | 0.0031 | 0.0037 | 0.0048 | 0.0060 | 84% |
| Cu–O | 1.890 | 1 | 0.0026 | 0.0026 | 0.0029 | 0.0034 | 0.0043 | 0.0054 | 85% |
| Cu–O | 1.891 | 1 | 0.0027 | 0.0028 | 0.0034 | 0.0042 | 0.0055 | 0.0070 | 82% |
| Cu–O | 1.896 | 1 | 0.0027 | 0.0027 | 0.0030 | 0.0035 | 0.0045 | 0.0057 | 85% |
| Cu–O | 1.896 | 1 | 0.0026 | 0.0028 | 0.0034 | 0.0041 | 0.0055 | 0.0070 | 84% |
| Cu–O | 1.908 | 1 | 0.0026 | 0.0028 | 0.0033 | 0.0041 | 0.0054 | 0.0068 | 83% |
| Cu–O | 1.909 | 1 | 0.0027 | 0.0028 | 0.0032 | 0.0039 | 0.0050 | 0.0063 | 84% |
| Cu–O | 1.909 | 1 | 0.0029 | 0.0030 | 0.0035 | 0.0043 | 0.0057 | 0.0072 | 82% |
| Cu–O | 1.909 | 1 | 0.0030 | 0.0031 | 0.0036 | 0.0044 | 0.0058 | 0.0074 | 82% |
| Cu–O | 1.919 | 1 | 0.0028 | 0.0030 | 0.0034 | 0.0042 | 0.0055 | 0.0069 | 82% |
| Cu–O | 1.922 | 1 | 0.0028 | 0.0029 | 0.0034 | 0.0042 | 0.0055 | 0.0069 | 82% |
| Cu–O | 1.923 | 1 | 0.0028 | 0.0030 | 0.0034 | 0.0041 | 0.0054 | 0.0069 | 83% |
| Cu–O | 1.931 | 1 | 0.0029 | 0.0031 | 0.0036 | 0.0045 | 0.0060 | 0.0076 | 83% |
| Cu–O | 1.939 | 1 | 0.0028 | 0.0031 | 0.0039 | 0.0049 | 0.0065 | 0.0084 | 80% |
| Cu–O | 1.947 | 1 | 0.0028 | 0.0031 | 0.0040 | 0.0051 | 0.0069 | 0.0088 | 78% |
| Cu–O | 1.950 | 1 | 0.0030 | 0.0033 | 0.0041 | 0.0052 | 0.0071 | 0.0091 | 81% |
| Cu–O | 1.959 | 1 | 0.0032 | 0.0034 | 0.0042 | 0.0053 | 0.0071 | 0.0091 | 79% |
| Cu–O | 1.962 | 1 | 0.0032 | 0.0035 | 0.0043 | 0.0054 | 0.0073 | 0.0093 | 78% |
| Cu–O | 1.965 | 1 | 0.0032 | 0.0035 | 0.0043 | 0.0055 | 0.0074 | 0.0095 | 79% |
| As–O | 1.655 | 1 | 0.0014 | 0.0014 | 0.0015 | 0.0015 | 0.0017 | 0.0019 | 91% |
| As–O | 1.657 | 1 | 0.0015 | 0.0015 | 0.0015 | 0.0015 | 0.0017 | 0.0019 | 91% |
| As–O | 1.657 | 1 | 0.0014 | 0.0015 | 0.0015 | 0.0015 | 0.0017 | 0.0019 | 91% |
| As–O | 1.681 | 1 | 0.0016 | 0.0016 | 0.0016 | 0.0016 | 0.0018 | 0.0021 | 93% |
| As–O | 1.681 | 1 | 0.0016 | 0.0016 | 0.0016 | 0.0016 | 0.0018 | 0.0021 | 93% |
| As–O | 1.686 | 1 | 0.0016 | 0.0016 | 0.0016 | 0.0017 | 0.0019 | 0.0022 | 93% |
| As–O | 1.699 | 1 | 0.0016 | 0.0016 | 0.0016 | 0.0017 | 0.0020 | 0.0023 | 91% |
| As–O | 1.701 | 1 | 0.0016 | 0.0016 | 0.0016 | 0.0017 | 0.0020 | 0.0023 | 91% |
| As–O | 1.703 | 1 | 0.0016 | 0.0016 | 0.0017 | 0.0018 | 0.0020 | 0.0023 | 92% |
| As–O | 1.711 | 1 | 0.0017 | 0.0017 | 0.0017 | 0.0018 | 0.0021 | 0.0024 | 91% |
| As–O | 1.714 | 1 | 0.0017 | 0.0017 | 0.0017 | 0.0018 | 0.0021 | 0.0024 | 91% |
| As–O | 1.714 | 1 | 0.0017 | 0.0017 | 0.0017 | 0.0018 | 0.0021 | 0.0024 | 91% |
| Ta–O | 1.825 | 1 | 0.0014 | 0.0014 | 0.0015 | 0.0016 | 0.0018 | 0.0021 | 92% |
| Ta–O | 1.846 | 1 | 0.0015 | 0.0016 | 0.0016 | 0.0017 | 0.0019 | 0.0022 | 93% |
| Ta–O | 1.873 | 1 | 0.0016 | 0.0016 | 0.0016 | 0.0018 | 0.0021 | 0.0024 | 93% |
| Ta–O | 1.890 | 1 | 0.0017 | 0.0017 | 0.0017 | 0.0019 | 0.0022 | 0.0027 | 91% |

Where a shell is narrow, a measurement sees its thermal σ² and the static variance of its lengths added together. By kind, and split at any gap of over 0.2 Å, these are:

| Pair | Contacts in the primitive cell | Mean length (Å) | Static variance (Å²) | Thermal σ² at 20 K (Å²) | At 300 K | Range of lengths (Å) | Range of σ² at 300 K |
| --- | --- | --- | --- | --- | --- | --- | --- |
| P–O | 4 | 1.539 | 0.0005 | 0.0016 | 0.0016 | 1.508 to 1.570 | 0.0015 to 0.0018 |
| V–O | 4 | 1.730 | 0.0010 | 0.0018 | 0.0020 | 1.692 to 1.771 | 0.0018 to 0.0022 |
| Cu–O | 36 | 1.888 | 0.0018 | 0.0026 | 0.0037 | 1.812 to 1.965 | 0.0026 to 0.0055 |
| As–O | 12 | 1.688 | 0.0005 | 0.0016 | 0.0017 | 1.655 to 1.714 | 0.0015 to 0.0018 |
| Ta–O | 4 | 1.859 | 0.0006 | 0.0016 | 0.0017 | 1.825 to 1.890 | 0.0016 to 0.0019 |

#### Pair distribution

Every pair within 13.5 Å adds a Gaussian of variance σ² at its distance. With ρᵢⱼ(r) the pairs of two elements per Å and per atom, each counted from both of its atoms, ρ the atoms per Å³ and w an element's weight, G(r) = Σ wᵢ·wⱼ·ρᵢⱼ(r)/(⟨w⟩²·r) − 4πr·ρ. Here ρ = 1/12.975. For X-rays w is taken as the atomic number, and for neutrons it is the natural element's scattering length in pymatgen's table. That length is negative for V, whose pairs with the other elements give negative peaks. At 300 K, in 1/Å²:

| r (Å) | X-rays | neutrons |
| --- | --- | --- |
| 1.20 | −1.16 | −1.16 |
| 1.30 | −1.26 | −1.26 |
| 1.40 | −1.35 | −1.35 |
| 1.50 | −1.23 | −0.96 |
| 1.60 | −1.09 | −0.88 |
| 1.70 | 0.46 | 0.65 |
| 1.80 | 0.64 | 1.37 |
| 1.90 | 1.48 | 3.01 |
| 2.00 | −1.09 | −0.49 |
| 2.10 | −1.78 | −1.61 |
| 2.20 | −1.76 | −1.49 |
| 2.30 | −1.72 | −1.37 |
| 2.40 | −1.76 | −1.37 |
| 2.50 | −1.66 | −1.16 |
| 2.60 | −1.34 | −1.17 |
| 2.70 | −0.60 | −0.28 |
| 2.80 | 0.28 | 0.30 |
| 2.90 | 1.11 | 0.26 |
| 3.00 | 1.60 | 0.51 |
| 3.10 | 2.16 | 1.04 |
| 3.20 | 1.87 | 1.16 |
| 3.30 | 1.35 | 1.05 |
| 3.40 | 1.29 | 0.92 |
| 3.50 | 1.25 | 0.77 |
| 3.60 | 1.02 | 0.82 |
| 3.70 | 0.85 | 0.99 |
| 3.80 | 0.48 | 0.68 |
| 3.90 | 0.02 | 0.04 |
| 4.00 | −0.31 | −0.42 |
| 4.10 | −0.61 | −0.60 |
| 4.20 | −0.85 | −0.44 |
| 4.30 | −0.86 | −0.05 |
| 4.40 | −0.72 | 0.29 |
| 4.50 | −0.64 | 0.27 |
| 4.60 | −0.72 | −0.10 |
| 4.70 | −0.66 | −0.37 |
| 4.80 | −0.46 | −0.49 |
| 4.90 | −0.38 | −0.60 |
| 5.00 | −0.32 | −0.65 |
| 5.10 | −0.20 | −0.69 |
| 5.20 | −0.29 | −0.71 |
| 5.30 | −0.75 | −0.80 |
| 5.40 | −0.84 | −0.74 |
| 5.50 | −0.47 | −0.48 |
| 5.60 | −0.06 | −0.26 |
| 5.70 | 0.17 | −0.17 |
| 5.80 | 0.38 | −0.07 |
| 5.90 | 0.79 | 0.21 |
| 6.00 | 1.27 | 0.69 |
| 6.10 | 1.11 | 0.98 |
| 6.20 | 0.77 | 1.09 |
| 6.30 | 0.81 | 1.18 |
| 6.40 | 0.81 | 1.17 |
| 6.50 | 0.66 | 1.00 |
| 6.60 | 0.55 | 0.72 |
| 6.70 | 0.48 | 0.44 |
| 6.80 | 0.35 | 0.26 |
| 6.90 | 0.06 | 0.07 |
| 7.00 | −0.39 | −0.27 |
| 7.10 | −0.87 | −0.75 |
| 7.20 | −1.18 | −1.14 |
| 7.30 | −1.20 | −1.19 |
| 7.40 | −1.03 | −0.94 |
| 7.50 | −0.81 | −0.67 |
| 7.60 | −0.72 | −0.51 |
| 7.70 | −0.79 | −0.42 |
| 7.80 | −0.83 | −0.30 |
| 7.90 | −0.67 | −0.11 |
| 8.00 | 0.01 | 0.28 |

#### Kinetic energies and isotopes

An atom's kinetic energy K is half of its share of every mode's energy, and its mean force constant is its mass times its mean square angular frequency. K exceeds the classical 3kT/2 by an amount that, when hot, goes as the force constant over the mass, so among one element's sites the stiffest draws the heavy isotopes most. Modes too soft to count elsewhere are given their classical energy here. For a nominal isotope one unit heavier than the element's mean mass m, whether or not it has one, ln β = (K/kT − 3/2)/(m + 1), to first order in the mass. For the first site below at 300 K that is (57.260/25.852 − 1.5)/(16.00 + 1) = 42.06×10⁻³. Between two phases at equilibrium the difference of their 1000 ln β is the vibrational part of the fractionation, per thousand. In the heaviest elements the nucleus's size matters more.

| Element | Atoms | Nearest neighbour (Å) | K at 20 K (meV) | K at 300 K | K at 600 K | Force constant (N/m) | 1000 ln β at 300 K | At 600 K |
| --- | --- | --- | --- | --- | --- | --- | --- | --- |
| O | 1 | 1.681 | 44.104 | 57.260 | 87.944 | 276 | 42.06 | 11.82 |
| O | 1 | 1.655 | 43.575 | 58.126 | 88.778 | 303 | 44.03 | 12.77 |
| O | 1 | 1.681 | 44.565 | 57.580 | 88.134 | 282 | 42.78 | 12.04 |
| O | 1 | 1.508 | 48.177 | 62.040 | 91.568 | 388 | 52.93 | 15.94 |
| O | 1 | 1.548 | 49.334 | 61.898 | 91.036 | 366 | 52.61 | 15.34 |
| O | 1 | 1.699 | 45.888 | 58.730 | 88.833 | 301 | 45.40 | 12.83 |
| O | 1 | 1.711 | 45.659 | 57.394 | 87.895 | 273 | 42.36 | 11.76 |
| O | 1 | 1.714 | 45.586 | 57.345 | 87.860 | 272 | 42.25 | 11.72 |
| O | 1 | 1.846 | 42.742 | 56.171 | 87.237 | 256 | 39.58 | 11.01 |
| O | 1 | 1.657 | 43.752 | 58.204 | 88.793 | 303 | 44.20 | 12.78 |
| O | 1 | 1.686 | 43.351 | 56.683 | 87.587 | 266 | 40.74 | 11.41 |
| O | 1 | 1.657 | 43.706 | 58.119 | 88.743 | 302 | 44.01 | 12.73 |
| O | 1 | 1.701 | 46.121 | 59.008 | 89.009 | 306 | 46.03 | 13.03 |
| O | 1 | 1.703 | 45.731 | 58.255 | 88.507 | 291 | 44.32 | 12.46 |
| O | 1 | 1.886 | 44.386 | 56.319 | 87.206 | 254 | 39.92 | 10.98 |
| O | 1 | 1.714 | 45.879 | 57.420 | 87.889 | 273 | 42.42 | 11.76 |
| O | 1 | 1.531 | 48.123 | 60.931 | 90.479 | 351 | 50.41 | 14.70 |
| O | 1 | 1.692 | 39.938 | 55.420 | 87.079 | 256 | 37.87 | 10.83 |
| O | 1 | 1.705 | 40.795 | 55.192 | 86.734 | 244 | 37.35 | 10.44 |
| O | 1 | 1.812 | 41.727 | 56.672 | 87.847 | 277 | 40.72 | 11.71 |
| O | 1 | 1.846 | 44.225 | 57.383 | 87.974 | 277 | 42.34 | 11.85 |
| O | 1 | 1.750 | 42.388 | 56.491 | 87.474 | 263 | 40.31 | 11.28 |
| O | 1 | 1.570 | 49.647 | 60.774 | 90.096 | 336 | 50.05 | 14.27 |
| O | 1 | 1.771 | 42.837 | 55.414 | 86.693 | 240 | 37.86 | 10.40 |
| P | 1 | 1.508 | 59.243 | 69.552 | 96.018 | 985 | 37.23 | 11.17 |
| V | 1 | 1.692 | 36.637 | 53.445 | 85.840 | 703 | 10.92 | 3.08 |
| Cu | 1 | 1.878 | 13.591 | 41.410 | 78.940 | 142 | 1.58 | 0.41 |
| Cu | 1 | 1.832 | 14.245 | 41.806 | 79.169 | 167 | 1.81 | 0.48 |
| Cu | 1 | 1.947 | 12.358 | 40.655 | 78.524 | 99 | 1.12 | 0.29 |
| Cu | 1 | 1.950 | 12.057 | 40.596 | 78.494 | 96 | 1.09 | 0.28 |
| Cu | 1 | 1.832 | 13.357 | 41.630 | 79.076 | 157 | 1.71 | 0.46 |
| Cu | 1 | 1.880 | 13.590 | 41.421 | 78.948 | 143 | 1.58 | 0.42 |
| Cu | 1 | 1.857 | 13.737 | 41.427 | 78.951 | 143 | 1.59 | 0.42 |
| Cu | 1 | 1.846 | 13.702 | 41.659 | 79.090 | 158 | 1.73 | 0.46 |
| Cu | 1 | 1.908 | 12.722 | 40.958 | 78.692 | 116 | 1.31 | 0.34 |
| Cu | 1 | 1.891 | 12.521 | 40.808 | 78.608 | 107 | 1.22 | 0.32 |
| Cu | 1 | 1.835 | 14.123 | 41.804 | 79.169 | 167 | 1.81 | 0.48 |
| Cu | 1 | 1.896 | 13.398 | 41.238 | 78.843 | 132 | 1.47 | 0.39 |
| Cu | 1 | 1.884 | 13.470 | 41.314 | 78.886 | 136 | 1.52 | 0.40 |
| Cu | 1 | 1.812 | 14.307 | 41.937 | 79.243 | 175 | 1.89 | 0.51 |
| Cu | 1 | 1.896 | 12.744 | 40.951 | 78.688 | 116 | 1.30 | 0.34 |
| Cu | 1 | 1.909 | 12.143 | 40.732 | 78.570 | 104 | 1.17 | 0.30 |
| Cu | 1 | 1.821 | 13.817 | 41.702 | 79.109 | 160 | 1.75 | 0.47 |
| Cu | 1 | 1.861 | 13.221 | 41.249 | 78.852 | 133 | 1.48 | 0.39 |
| As | 1 | 1.657 | 30.756 | 50.039 | 83.881 | 789 | 5.74 | 1.61 |
| As | 1 | 1.655 | 30.820 | 50.062 | 83.892 | 790 | 5.75 | 1.61 |
| As | 1 | 1.657 | 30.515 | 49.947 | 83.822 | 781 | 5.69 | 1.60 |
| Ta | 1 | 1.825 | 16.322 | 43.295 | 80.046 | 743 | 0.96 | 0.26 |

### Ordering F1-11

The phonons are the learned potential's, from a supercell of 3408 atoms and a mesh of 8×8×6 wave vectors. Distances are those of its static structure, with no thermal expansion.

#### Near contacts

Each row is a set of contacts that symmetry makes equal, in the first shell of its two elements. Two elements are listed if their shortest distance is within 1.25 times the larger of their nearest-neighbour distances. A shell ends at the widest gap in their distances that begins within 1.35 times the shortest. σ² is in Å². The last column is the share of the two atoms' separate motion at 300 K that their moving together removes.

| Pair | Length (Å) | In the primitive cell | σ² at 20 K | σ² at 100 K | σ² at 200 K | σ² at 300 K | σ² at 450 K | σ² at 600 K | Correlation |
| --- | --- | --- | --- | --- | --- | --- | --- | --- | --- |
| P–O | 1.512 | 1 | 0.0015 | 0.0015 | 0.0015 | 0.0015 | 0.0016 | 0.0017 | 91% |
| P–O | 1.535 | 1 | 0.0016 | 0.0016 | 0.0016 | 0.0016 | 0.0017 | 0.0019 | 93% |
| P–O | 1.557 | 1 | 0.0016 | 0.0017 | 0.0017 | 0.0017 | 0.0019 | 0.0021 | 91% |
| P–O | 1.564 | 1 | 0.0017 | 0.0017 | 0.0017 | 0.0018 | 0.0019 | 0.0022 | 91% |
| V–O | 1.685 | 1 | 0.0016 | 0.0016 | 0.0017 | 0.0018 | 0.0020 | 0.0023 | 91% |
| V–O | 1.709 | 1 | 0.0017 | 0.0018 | 0.0018 | 0.0019 | 0.0021 | 0.0024 | 92% |
| V–O | 1.746 | 1 | 0.0018 | 0.0018 | 0.0019 | 0.0021 | 0.0024 | 0.0028 | 92% |
| V–O | 1.783 | 1 | 0.0020 | 0.0020 | 0.0021 | 0.0022 | 0.0026 | 0.0031 | 90% |
| Cu–O | 1.811 | 1 | 0.0022 | 0.0022 | 0.0024 | 0.0027 | 0.0034 | 0.0041 | 88% |
| Cu–O | 1.814 | 1 | 0.0021 | 0.0021 | 0.0023 | 0.0026 | 0.0032 | 0.0039 | 89% |
| Cu–O | 1.828 | 1 | 0.0023 | 0.0024 | 0.0025 | 0.0028 | 0.0035 | 0.0043 | 88% |
| Cu–O | 1.842 | 1 | 0.0022 | 0.0022 | 0.0025 | 0.0028 | 0.0035 | 0.0044 | 87% |
| Cu–O | 1.845 | 1 | 0.0022 | 0.0023 | 0.0025 | 0.0029 | 0.0036 | 0.0044 | 86% |
| Cu–O | 1.845 | 1 | 0.0022 | 0.0023 | 0.0025 | 0.0029 | 0.0036 | 0.0044 | 85% |
| Cu–O | 1.847 | 1 | 0.0024 | 0.0024 | 0.0026 | 0.0030 | 0.0038 | 0.0046 | 86% |
| Cu–O | 1.852 | 1 | 0.0022 | 0.0023 | 0.0026 | 0.0030 | 0.0038 | 0.0048 | 83% |
| Cu–O | 1.854 | 1 | 0.0023 | 0.0024 | 0.0026 | 0.0030 | 0.0037 | 0.0046 | 87% |
| Cu–O | 1.855 | 1 | 0.0026 | 0.0026 | 0.0028 | 0.0032 | 0.0041 | 0.0051 | 86% |
| Cu–O | 1.860 | 1 | 0.0023 | 0.0024 | 0.0026 | 0.0030 | 0.0038 | 0.0046 | 84% |
| Cu–O | 1.867 | 1 | 0.0026 | 0.0026 | 0.0028 | 0.0033 | 0.0042 | 0.0052 | 86% |
| Cu–O | 1.867 | 1 | 0.0024 | 0.0025 | 0.0027 | 0.0031 | 0.0040 | 0.0049 | 84% |
| Cu–O | 1.868 | 1 | 0.0024 | 0.0025 | 0.0027 | 0.0032 | 0.0040 | 0.0050 | 82% |
| Cu–O | 1.871 | 1 | 0.0024 | 0.0025 | 0.0027 | 0.0031 | 0.0039 | 0.0048 | 86% |
| Cu–O | 1.877 | 1 | 0.0027 | 0.0027 | 0.0030 | 0.0036 | 0.0046 | 0.0057 | 85% |
| Cu–O | 1.881 | 1 | 0.0027 | 0.0027 | 0.0030 | 0.0036 | 0.0046 | 0.0057 | 85% |
| Cu–O | 1.882 | 1 | 0.0026 | 0.0028 | 0.0032 | 0.0039 | 0.0052 | 0.0065 | 84% |
| Cu–O | 1.883 | 1 | 0.0025 | 0.0026 | 0.0028 | 0.0033 | 0.0042 | 0.0052 | 86% |
| Cu–O | 1.888 | 1 | 0.0026 | 0.0027 | 0.0029 | 0.0034 | 0.0043 | 0.0054 | 85% |
| Cu–O | 1.888 | 1 | 0.0025 | 0.0027 | 0.0032 | 0.0039 | 0.0052 | 0.0066 | 86% |
| Cu–O | 1.888 | 1 | 0.0026 | 0.0026 | 0.0029 | 0.0034 | 0.0043 | 0.0053 | 85% |
| Cu–O | 1.892 | 1 | 0.0028 | 0.0029 | 0.0033 | 0.0040 | 0.0052 | 0.0065 | 86% |
| Cu–O | 1.905 | 1 | 0.0026 | 0.0028 | 0.0035 | 0.0043 | 0.0057 | 0.0072 | 84% |
| Cu–O | 1.907 | 1 | 0.0029 | 0.0031 | 0.0036 | 0.0044 | 0.0058 | 0.0074 | 83% |
| Cu–O | 1.910 | 1 | 0.0027 | 0.0028 | 0.0032 | 0.0039 | 0.0051 | 0.0064 | 83% |
| Cu–O | 1.911 | 1 | 0.0028 | 0.0029 | 0.0033 | 0.0039 | 0.0052 | 0.0065 | 83% |
| Cu–O | 1.921 | 1 | 0.0028 | 0.0029 | 0.0034 | 0.0041 | 0.0054 | 0.0068 | 82% |
| Cu–O | 1.925 | 1 | 0.0029 | 0.0030 | 0.0035 | 0.0043 | 0.0056 | 0.0071 | 82% |
| Cu–O | 1.939 | 1 | 0.0030 | 0.0032 | 0.0038 | 0.0047 | 0.0063 | 0.0081 | 82% |
| Cu–O | 1.954 | 1 | 0.0029 | 0.0032 | 0.0040 | 0.0050 | 0.0068 | 0.0087 | 77% |
| Cu–O | 1.967 | 1 | 0.0031 | 0.0036 | 0.0047 | 0.0061 | 0.0084 | 0.0108 | 75% |
| Cu–O | 1.971 | 1 | 0.0033 | 0.0035 | 0.0044 | 0.0056 | 0.0076 | 0.0098 | 76% |
| Cu–O | 1.978 | 1 | 0.0032 | 0.0036 | 0.0047 | 0.0060 | 0.0083 | 0.0107 | 77% |
| Cu–O | 1.981 | 1 | 0.0033 | 0.0036 | 0.0046 | 0.0059 | 0.0080 | 0.0103 | 76% |
| Cu–O | 1.994 | 1 | 0.0036 | 0.0040 | 0.0053 | 0.0069 | 0.0096 | 0.0124 | 73% |
| As–O | 1.656 | 1 | 0.0014 | 0.0014 | 0.0015 | 0.0015 | 0.0017 | 0.0019 | 92% |
| As–O | 1.659 | 1 | 0.0015 | 0.0015 | 0.0015 | 0.0015 | 0.0017 | 0.0020 | 91% |
| As–O | 1.664 | 1 | 0.0015 | 0.0015 | 0.0015 | 0.0016 | 0.0017 | 0.0020 | 91% |
| As–O | 1.676 | 1 | 0.0015 | 0.0015 | 0.0015 | 0.0016 | 0.0018 | 0.0020 | 93% |
| As–O | 1.681 | 1 | 0.0016 | 0.0016 | 0.0016 | 0.0016 | 0.0018 | 0.0021 | 93% |
| As–O | 1.688 | 1 | 0.0016 | 0.0016 | 0.0016 | 0.0017 | 0.0019 | 0.0022 | 93% |
| As–O | 1.696 | 1 | 0.0016 | 0.0016 | 0.0016 | 0.0017 | 0.0020 | 0.0023 | 92% |
| As–O | 1.703 | 1 | 0.0016 | 0.0016 | 0.0017 | 0.0017 | 0.0020 | 0.0023 | 91% |
| As–O | 1.706 | 1 | 0.0016 | 0.0016 | 0.0017 | 0.0018 | 0.0020 | 0.0024 | 91% |
| As–O | 1.710 | 1 | 0.0017 | 0.0017 | 0.0017 | 0.0018 | 0.0020 | 0.0024 | 91% |
| As–O | 1.712 | 1 | 0.0017 | 0.0017 | 0.0017 | 0.0018 | 0.0021 | 0.0024 | 91% |
| As–O | 1.713 | 1 | 0.0017 | 0.0017 | 0.0017 | 0.0018 | 0.0021 | 0.0024 | 91% |
| Ta–O | 1.826 | 1 | 0.0014 | 0.0014 | 0.0015 | 0.0016 | 0.0018 | 0.0021 | 92% |
| Ta–O | 1.847 | 1 | 0.0015 | 0.0016 | 0.0016 | 0.0017 | 0.0019 | 0.0022 | 93% |
| Ta–O | 1.867 | 1 | 0.0015 | 0.0016 | 0.0016 | 0.0018 | 0.0020 | 0.0024 | 94% |
| Ta–O | 1.893 | 1 | 0.0017 | 0.0017 | 0.0018 | 0.0019 | 0.0022 | 0.0027 | 91% |

Where a shell is narrow, a measurement sees its thermal σ² and the static variance of its lengths added together. By kind, and split at any gap of over 0.2 Å, these are:

| Pair | Contacts in the primitive cell | Mean length (Å) | Static variance (Å²) | Thermal σ² at 20 K (Å²) | At 300 K | Range of lengths (Å) | Range of σ² at 300 K |
| --- | --- | --- | --- | --- | --- | --- | --- |
| P–O | 4 | 1.542 | 0.0004 | 0.0016 | 0.0016 | 1.512 to 1.564 | 0.0015 to 0.0018 |
| V–O | 4 | 1.731 | 0.0014 | 0.0018 | 0.0020 | 1.685 to 1.783 | 0.0018 to 0.0022 |
| Cu–O | 36 | 1.891 | 0.0022 | 0.0026 | 0.0038 | 1.811 to 1.994 | 0.0026 to 0.0069 |
| As–O | 12 | 1.689 | 0.0004 | 0.0016 | 0.0017 | 1.656 to 1.713 | 0.0015 to 0.0018 |
| Ta–O | 4 | 1.858 | 0.0006 | 0.0016 | 0.0017 | 1.826 to 1.893 | 0.0016 to 0.0019 |

#### Pair distribution

Every pair within 13.5 Å adds a Gaussian of variance σ² at its distance. With ρᵢⱼ(r) the pairs of two elements per Å and per atom, each counted from both of its atoms, ρ the atoms per Å³ and w an element's weight, G(r) = Σ wᵢ·wⱼ·ρᵢⱼ(r)/(⟨w⟩²·r) − 4πr·ρ. Here ρ = 1/12.960. For X-rays w is taken as the atomic number, and for neutrons it is the natural element's scattering length in pymatgen's table. That length is negative for V, whose pairs with the other elements give negative peaks. At 300 K, in 1/Å²:

| r (Å) | X-rays | neutrons |
| --- | --- | --- |
| 1.20 | −1.16 | −1.16 |
| 1.30 | −1.26 | −1.26 |
| 1.40 | −1.36 | −1.35 |
| 1.50 | −1.24 | −0.99 |
| 1.60 | −1.10 | −0.88 |
| 1.70 | 0.47 | 0.68 |
| 1.80 | 0.63 | 1.34 |
| 1.90 | 1.43 | 2.93 |
| 2.00 | −1.07 | −0.46 |
| 2.10 | −1.71 | −1.47 |
| 2.20 | −1.72 | −1.43 |
| 2.30 | −1.72 | −1.37 |
| 2.40 | −1.78 | −1.41 |
| 2.50 | −1.66 | −1.18 |
| 2.60 | −1.34 | −1.16 |
| 2.70 | −0.67 | −0.33 |
| 2.80 | 0.17 | 0.22 |
| 2.90 | 1.05 | 0.16 |
| 3.00 | 1.65 | 0.47 |
| 3.10 | 2.33 | 1.07 |
| 3.20 | 2.08 | 1.27 |
| 3.30 | 1.24 | 1.01 |
| 3.40 | 1.05 | 0.85 |
| 3.50 | 1.11 | 0.78 |
| 3.60 | 1.16 | 0.90 |
| 3.70 | 1.08 | 1.05 |
| 3.80 | 0.68 | 0.69 |
| 3.90 | 0.11 | 0.10 |
| 4.00 | −0.35 | −0.33 |
| 4.10 | −0.72 | −0.55 |
| 4.20 | −0.98 | −0.48 |
| 4.30 | −0.96 | −0.17 |
| 4.40 | −0.67 | 0.25 |
| 4.50 | −0.52 | 0.33 |
| 4.60 | −0.70 | −0.08 |
| 4.70 | −0.78 | −0.42 |
| 4.80 | −0.63 | −0.57 |
| 4.90 | −0.45 | −0.63 |
| 5.00 | −0.28 | −0.57 |
| 5.10 | −0.26 | −0.64 |
| 5.20 | −0.51 | −0.81 |
| 5.30 | −0.81 | −0.85 |
| 5.40 | −0.73 | −0.66 |
| 5.50 | −0.28 | −0.41 |
| 5.60 | 0.10 | −0.26 |
| 5.70 | 0.17 | −0.22 |
| 5.80 | 0.26 | −0.14 |
| 5.90 | 0.77 | 0.20 |
| 6.00 | 1.30 | 0.69 |
| 6.10 | 1.21 | 1.01 |
| 6.20 | 0.97 | 1.15 |
| 6.30 | 0.91 | 1.24 |
| 6.40 | 0.79 | 1.22 |
| 6.50 | 0.61 | 1.04 |
| 6.60 | 0.51 | 0.75 |
| 6.70 | 0.45 | 0.47 |
| 6.80 | 0.31 | 0.29 |
| 6.90 | −0.07 | 0.00 |
| 7.00 | −0.52 | −0.42 |
| 7.10 | −0.91 | −0.84 |
| 7.20 | −1.16 | −1.13 |
| 7.30 | −1.20 | −1.16 |
| 7.40 | −0.99 | −0.93 |
| 7.50 | −0.72 | −0.62 |
| 7.60 | −0.68 | −0.45 |
| 7.70 | −0.88 | −0.42 |
| 7.80 | −1.01 | −0.36 |
| 7.90 | −0.73 | −0.14 |
| 8.00 | 0.14 | 0.30 |

#### Kinetic energies and isotopes

An atom's kinetic energy K is half of its share of every mode's energy, and its mean force constant is its mass times its mean square angular frequency. K exceeds the classical 3kT/2 by an amount that, when hot, goes as the force constant over the mass, so among one element's sites the stiffest draws the heavy isotopes most. Modes too soft to count elsewhere are given their classical energy here. For a nominal isotope one unit heavier than the element's mean mass m, whether or not it has one, ln β = (K/kT − 3/2)/(m + 1), to first order in the mass. For the first site below at 300 K that is (55.235/25.852 − 1.5)/(16.00 + 1) = 37.45×10⁻³. Between two phases at equilibrium the difference of their 1000 ln β is the vibrational part of the fractionation, per thousand. In the heaviest elements the nucleus's size matters more.

| Element | Atoms | Nearest neighbour (Å) | K at 20 K (meV) | K at 300 K | K at 600 K | Force constant (N/m) | 1000 ln β at 300 K | At 600 K |
| --- | --- | --- | --- | --- | --- | --- | --- | --- |
| O | 1 | 1.709 | 40.936 | 55.235 | 86.748 | 244 | 37.45 | 10.46 |
| O | 1 | 1.664 | 43.687 | 57.915 | 88.574 | 297 | 43.55 | 12.54 |
| O | 1 | 1.681 | 43.423 | 56.921 | 87.754 | 271 | 41.29 | 11.60 |
| O | 1 | 1.814 | 41.952 | 56.756 | 87.868 | 277 | 40.91 | 11.73 |
| O | 1 | 1.847 | 44.608 | 57.667 | 88.157 | 282 | 42.98 | 12.06 |
| O | 1 | 1.703 | 44.540 | 57.894 | 88.323 | 287 | 43.50 | 12.25 |
| O | 1 | 1.783 | 43.394 | 55.545 | 86.727 | 241 | 38.15 | 10.43 |
| O | 1 | 1.710 | 45.596 | 57.420 | 87.920 | 274 | 42.42 | 11.79 |
| O | 1 | 1.676 | 44.343 | 57.507 | 88.115 | 281 | 42.62 | 12.01 |
| O | 1 | 1.512 | 47.943 | 61.595 | 91.234 | 378 | 51.92 | 15.56 |
| O | 1 | 1.535 | 48.507 | 61.093 | 90.536 | 352 | 50.78 | 14.77 |
| O | 1 | 1.685 | 40.013 | 55.661 | 87.255 | 261 | 38.42 | 11.04 |
| O | 1 | 1.746 | 43.379 | 56.955 | 87.733 | 270 | 41.36 | 11.58 |
| O | 1 | 1.557 | 48.883 | 61.334 | 90.621 | 353 | 51.33 | 14.86 |
| O | 1 | 1.712 | 46.144 | 57.649 | 88.032 | 277 | 42.94 | 11.92 |
| O | 1 | 1.564 | 48.491 | 60.224 | 89.826 | 330 | 48.80 | 13.96 |
| O | 1 | 1.847 | 42.666 | 56.095 | 87.187 | 255 | 39.41 | 10.96 |
| O | 1 | 1.659 | 43.560 | 57.940 | 88.618 | 298 | 43.60 | 12.59 |
| O | 1 | 1.688 | 43.701 | 56.911 | 87.709 | 270 | 41.26 | 11.55 |
| O | 1 | 1.656 | 43.952 | 58.395 | 88.917 | 307 | 44.64 | 12.93 |
| O | 1 | 1.696 | 46.612 | 59.361 | 89.233 | 312 | 46.84 | 13.29 |
| O | 1 | 1.706 | 44.910 | 57.707 | 88.174 | 282 | 43.07 | 12.08 |
| O | 1 | 1.881 | 44.883 | 56.524 | 87.304 | 257 | 40.38 | 11.09 |
| O | 1 | 1.713 | 45.163 | 57.064 | 87.699 | 268 | 41.61 | 11.54 |
| P | 1 | 1.512 | 58.970 | 69.293 | 95.820 | 973 | 36.92 | 11.05 |
| V | 1 | 1.685 | 36.417 | 53.343 | 85.781 | 699 | 10.85 | 3.06 |
| Cu | 1 | 1.855 | 13.415 | 41.339 | 78.903 | 138 | 1.53 | 0.40 |
| Cu | 1 | 1.814 | 13.630 | 41.855 | 79.206 | 171 | 1.84 | 0.49 |
| Cu | 1 | 1.888 | 12.842 | 41.070 | 78.754 | 123 | 1.37 | 0.36 |
| Cu | 1 | 1.954 | 12.130 | 40.563 | 78.475 | 94 | 1.07 | 0.28 |
| Cu | 1 | 1.845 | 13.995 | 41.678 | 79.095 | 159 | 1.74 | 0.46 |
| Cu | 1 | 1.888 | 13.389 | 41.256 | 78.853 | 133 | 1.49 | 0.39 |
| Cu | 1 | 1.888 | 13.751 | 41.362 | 78.911 | 139 | 1.55 | 0.41 |
| Cu | 1 | 1.811 | 13.843 | 41.812 | 79.174 | 167 | 1.82 | 0.48 |
| Cu | 1 | 1.882 | 12.650 | 40.933 | 78.678 | 115 | 1.29 | 0.34 |
| Cu | 1 | 1.978 | 11.867 | 40.449 | 78.414 | 87 | 1.00 | 0.26 |
| Cu | 1 | 1.852 | 13.978 | 41.587 | 79.043 | 153 | 1.68 | 0.45 |
| Cu | 1 | 1.871 | 13.660 | 41.521 | 79.004 | 149 | 1.64 | 0.43 |
| Cu | 1 | 1.867 | 13.947 | 41.368 | 78.914 | 139 | 1.55 | 0.41 |
| Cu | 1 | 1.842 | 13.559 | 41.668 | 79.096 | 159 | 1.73 | 0.46 |
| Cu | 1 | 1.905 | 12.330 | 40.912 | 78.670 | 114 | 1.28 | 0.33 |
| Cu | 1 | 1.967 | 11.395 | 40.364 | 78.370 | 83 | 0.95 | 0.24 |
| Cu | 1 | 1.845 | 14.004 | 41.696 | 79.106 | 160 | 1.75 | 0.46 |
| Cu | 1 | 1.877 | 13.589 | 41.456 | 78.967 | 145 | 1.61 | 0.42 |
| As | 1 | 1.664 | 30.555 | 49.952 | 83.825 | 781 | 5.69 | 1.60 |
| As | 1 | 1.656 | 30.855 | 50.158 | 83.960 | 799 | 5.80 | 1.63 |
| As | 1 | 1.659 | 30.474 | 49.886 | 83.780 | 775 | 5.66 | 1.59 |
| Ta | 1 | 1.826 | 16.250 | 43.294 | 80.046 | 743 | 0.96 | 0.26 |

### Limits

As a test, six supercells were drawn from the harmonic phonons' own distribution of displacements, with zero-point motion. This is the rms force that the harmonic constants miss in them, as a share of the whole, at the first of 100, 300 and 600 K where it passes 40%. The test's supercell is smaller than the phonons', and has harmonic constants of its own. A large share need not shift an element's mean frequency much.

| T (K) | All atoms of ordering F1-7 | O | P | V | Cu | As | Ta |
| --- | --- | --- | --- | --- | --- | --- | --- |
| 600 | 37% | 37% | 26% | 32% | 48% | 29% | 31% |

| T (K) | All atoms of ordering F1-1 | O | P | V | Cu | As | Ta |
| --- | --- | --- | --- | --- | --- | --- | --- |
| 600 | 38% | 38% | 27% | 30% | 47% | 29% | 32% |

| T (K) | All atoms of ordering F1-11 | O | P | V | Cu | As | Ta |
| --- | --- | --- | --- | --- | --- | --- | --- |
| 600 | 37% | 38% | 25% | 39% | 48% | 28% | 31% |

The motion is harmonic, so the peaks are symmetric. These values have no error bar of their own. For these phonons DFT's structure of ordering F1-7 was relaxed afresh in the learned potential, which changed it by 5.6% in volume and up to 0.64 Å in an atom's place. The phonons are those of the result, which can differ from the search's structure too. For these phonons DFT's structure of ordering F1-1 was relaxed afresh in the learned potential, which changed it by 5.7% in volume and up to 0.74 Å in an atom's place. The phonons are those of the result, which can differ from the search's structure too. For these phonons DFT's structure of ordering F1-11 was relaxed afresh in the learned potential, which changed it by 5.2% in volume and up to 0.61 Å in an atom's place. The phonons are those of the result, which can differ from the search's structure too. With the force constants interpolated between the supercell's own wave vectors, ordering F1-11 has imaginary modes down to 0.32i THz, which are left out of any sum that meets them. At q = (−2/11, 2/11, −1/11) in the conventional cell's reciprocal axes, interpolation gives 0.32i THz, and a supercell that holds that wave vector gives 0.40 THz. So that mode is an artefact of the interpolation. False softness tends to overstate the atoms' thermal motion, and makes other values that hang on the lowest modes less sure. For Cu in ordering F1-7 48% of the rms force isn't harmonic at 600 K, so that element's motion is rough from there. For Cu in ordering F1-1 47% of the rms force isn't harmonic at 600 K, so that element's motion is rough from there. For Cu in ordering F1-11 48% of the rms force isn't harmonic at 600 K, so that element's motion is rough from there. No separate long-range electric term is added to the phonons, so the splitting of longitudinal from transverse optical modes is missing at Γ and rough near it.

## Optical properties of TaVCu18As3PO24 in polymorph F1

Values are weighted means over 2 orderings of this polymorph, ordering F1-7 (P1) (47%) and ordering F1-1 (P1) (47%), which together stand for 94% of its weight at 300 K. Each one's share includes the orderings that it stands for, which have no DFT of their own.

### Ordering F1-7 (P1)

#### Set-up

The cell has 48 atoms, and these vectors in Å, which fix the axes x, y and z and all fractional coordinates: a₁ = (8.2966, 0.1508, 0.1031); a₂ = (-2.7105, 7.5273, -0.2359); a₃ = (-0.1345, -0.6317, 9.4045). The ground state is that of r²SCAN+rVV10 in VASP, at 600 eV on a 2×3×2 mesh, with 418 valence electrons.

```
       N       E                     dE             d eps       ncg     rms          rms(c)
DAV:   1    -0.505495864903E+03   -0.50550E+03   -0.18684E+01  7024   0.690E+01    0.358E+01
DAV:   2    -0.506226995119E+03   -0.73113E+00   -0.23890E+01  6216   0.760E+01    0.427E+01
DAV:   3    -0.502526239080E+03    0.37008E+01   -0.17617E+01  6424   0.103E+02    0.248E+01
DAV:   4    -0.501156570173E+03    0.13697E+01   -0.59896E+00  5656   0.367E+01    0.171E+01
DAV:   5    -0.499648990196E+03    0.15076E+01   -0.74017E+00  5928   0.293E+01    0.689E+00
DAV:   6    -0.499496746793E+03    0.15224E+00   -0.17764E+00  7240   0.124E+01    0.527E+00
DAV:   7    -0.499498807067E+03   -0.20603E-02   -0.45597E-01  6256   0.616E+00    0.395E+00
DAV:   8    -0.499493167196E+03    0.56399E-02   -0.25630E-01  5656   0.553E+00    0.235E+00
DAV:   9    -0.499488731494E+03    0.44357E-02   -0.26063E-01  5120   0.538E+00    0.105E+00
DAV:  10    -0.499488128041E+03    0.60345E-03   -0.47636E-02  6352   0.166E+00    0.580E-01
DAV:  11    -0.499489335479E+03   -0.12074E-02   -0.20217E-02  6816   0.809E-01    0.395E-01
DAV:  12    -0.499489650430E+03   -0.31495E-03   -0.38097E-03  6528   0.719E-01    0.304E-01
DAV:  13    -0.499489571844E+03    0.78587E-04   -0.24156E-03  7104   0.543E-01    0.148E-01
DAV:  14    -0.499489519039E+03    0.52804E-04   -0.56859E-04  4744   0.333E-01    0.813E-02
DAV:  15    -0.499489495030E+03    0.24009E-04   -0.25524E-04  5832   0.152E-01    0.597E-02
DAV:  16    -0.499489480443E+03    0.14587E-04   -0.59556E-05  4216   0.105E-01    0.372E-02
DAV:  17    -0.499489484722E+03   -0.42792E-05   -0.87317E-05  4448   0.530E-02
   1 F= -.49948948E+03 E0= -.49948948E+03  d E =-.715998E-59
```

Its density was then held while many empty bands were found on other meshes. ε₂ is the sum of the squared dipoles of all the vertical transitions at each energy, broadened by Gaussians of 0.1 eV, since tetrahedra need too much memory in so large a cell. This treats electrons and holes as independent, so it has no excitons, no local fields and no transitions that need a phonon. These are the optical run's main settings.

```
ENCUT = 600
NBANDS = 382
ISMEAR = 0
SIGMA = 0.1
METAGGA = R2SCAN
LUSE_VDW = True
BPARAM = 11.95
CPARAM = 0.0093
ICHARG = 11
LOPTICS = True
OMEGAMAX = 120
NEDOS = 12001
CSHIFT = 1e-06
```

#### Convergence

On the 2×3×2 mesh VASP's real part begins with the static tensor:

```
  frequency dependent      REAL DIELECTRIC FUNCTION (independent particle, no local field effects) density-density
     E(ev)        X           Y           Z
    0.000000    6.686744    6.437197    6.677790
```

On the 3×4×3 mesh VASP's real part begins with the static tensor:

```
  frequency dependent      REAL DIELECTRIC FUNCTION (independent particle, no local field effects) density-density
     E(ev)        X           Y           Z
    0.000000    6.726682    6.437248    6.678611
```

| Mesh | Distinct points | Bands | Complete to (eV) | Least direct gap (eV) | ε₁(0) along x | Along y | Along z | Mean |
| --- | --- | --- | --- | --- | --- | --- | --- | --- |
| 2×3×2 | 8 | 384 | 22.9 | 1.010 | 6.683 | 6.434 | 6.674 | 6.597 |
| 3×4×3 | 19 | 384 | 22.82 | 1.010 | 6.724 | 6.434 | 6.675 | 6.611 |

A run is complete up to its top band's lowest level, measured from the valence top. VASP rounds the number of bands up to suit its processors, so two meshes can have unlike numbers. The finer mesh is the one used from here on. As a check, the static limit was also summed directly from the dipoles at the mesh's points, as ε = 1 + (8π e²/V) Σ w r²/ΔE, where r² is the squared dipole as a mean over x, y and z, with e² = 14.400 eV Å, V = 590.21 Å³ and w each point's weight with its spins. That gives 6.611, against 6.614 from VASP. Up to 20 eV, where both runs are complete, this sum is 6.451 on the coarser mesh and 6.464 on the finer. The table shows how this sum and the oscillator strengths build up with the transitions' energy.

| Up to (eV) | ε₁(0) so far | Electrons' worth of strength |
| --- | --- | --- |
| 2 | 1.857 | 0.99 |
| 3 | 2.943 | 3.91 |
| 4 | 3.792 | 8.31 |
| 5 | 4.274 | 12.41 |
| 6 | 4.612 | 16.80 |
| 7 | 4.935 | 22.67 |
| 8 | 5.226 | 29.65 |
| 9 | 5.456 | 36.73 |
| 10 | 5.647 | 44.11 |
| 12 | 5.944 | 59.38 |
| 14 | 6.140 | 73.46 |
| 16 | 6.283 | 87.09 |
| 18 | 6.385 | 99.74 |
| 20 | 6.464 | 111.82 |
| 22 | 6.520 | 122.34 |
| 24 | 6.559 | 131.09 |
| 26 | 6.580 | 136.70 |
| 28 | 6.591 | 140.23 |
| 30 | 6.596 | 141.86 |
| all | 6.611 | 152.80 |

A complete set of bands would give about the cell's 418 electrons, so 265 are missing, all in transitions above 22.82 eV. One electron's strength at the energy ΔE adds (4π e² ħ²/mV)/ΔE² = 2.34 eV²/ΔE² to the static permittivity. So the permittivity here is too low, by at most 265 × 2.34/22.82² = 1.19, and by less as far as those transitions lie higher.

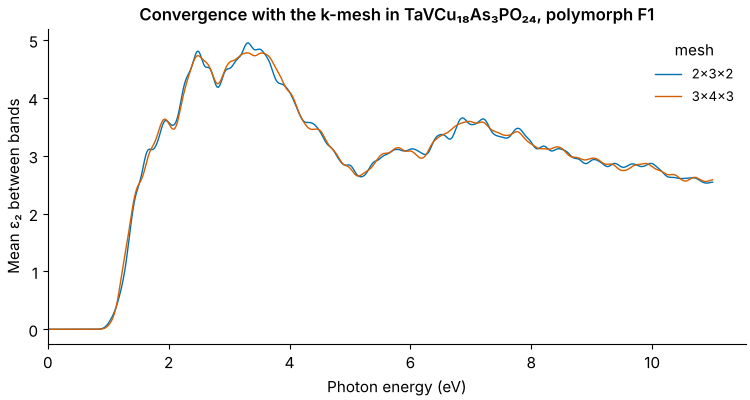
Ordering F1-7 (P1). The mean ε₂ of transitions between bands on each k-mesh, as calculated, with no shift and no further smoothing.

#### The gap

The band edges were sought on the finer mesh and in a further run at the held density, at Γ and at the band edges' own points. These are VASP's levels in eV round the gap, where the edges and the least direct gap lie.

```
 k-point    18 :       0.3333   -0.2500    0.3333
  band No.  band energies     occupation
    208       3.7593      2.00000
    209       3.8767      2.00000
    210       5.0843      0.00000
    211       5.2596      0.00000
 k-point     1 :       0.0000    0.0000    0.0000
  band No.  band energies     occupation
    208       3.7344      2.00000
    209       3.7978      2.00000
    210       4.8079      0.00000
    211       5.3042      0.00000
```

So r²SCAN+rVV10 has the valence top at (0.333, -0.25, 0.333) and the conduction bottom at Γ, and its gap is 4.8079 − 3.8767 = 0.931 eV. The least direct gap is 1.010 eV, at Γ.

A semilocal functional tends to make gaps too narrow, so the levels were calculated again in the hybrid HSE06. A gap needs fewer k-points than a spectrum does. It was run at 500 eV on a 2×3×2 mesh, with the band edges' own points added at no weight where the mesh lacks them. r²SCAN was run first with the same settings and no rVV10, to give the starting orbitals and a gap to compare with.

```
 k-point     5 :       0.0000    0.0000    0.5000
  band No.  band energies     occupation
    208       3.7804      2.00000
    209       3.9079      2.00000
    210       5.0230      0.00000
    211       5.3409      0.00000
 k-point     1 :       0.0000    0.0000    0.0000
  band No.  band energies     occupation
    208       3.7635      2.00000
    209       3.8271      2.00000
    210       4.8487      0.00000
    211       5.3296      0.00000
```

Its gap is 4.8487 − 3.9079 = 0.941 eV, and its least direct gap among these few points 1.022 eV. The hybrid then took these settings and cycles.

```
ENCUT = 500
NBANDS = 240
GGA = PE
LHFCALC = True
HFSCREEN = 0.20787
PRECFOCK = Fast
```

```
       N       E                     dE             d eps       ncg     rms          rms(c)
DAV:   1    -0.338012367975E+03   -0.33801E+03   -0.96722E+00  6736   0.265E+01    0.956E+01
DAV:   2    -0.337746088903E+03    0.26628E+00   -0.43104E+00  6752   0.176E+01    0.942E+01
DAV:   3    -0.337795789391E+03   -0.49700E-01   -0.73435E-01  7648   0.518E+00    0.950E+01
DAV:   4    -0.337766350140E+03    0.29439E-01   -0.14658E-01  7664   0.336E+00    0.807E+01
DAV:   5    -0.337765240136E+03    0.11100E-02   -0.43288E-02  7472   0.123E+00    0.666E+01
DAV:   6    -0.337758570351E+03    0.66698E-02   -0.81761E-03  5968   0.929E-01    0.541E+01
DAV:   7    -0.337756899442E+03    0.16709E-02   -0.21217E-03  4112   0.329E-01    0.426E+01
DAV:   8    -0.337755468026E+03    0.14314E-02   -0.13210E-03  3344   0.419E-01    0.338E+01
DAV:   9    -0.337754946774E+03    0.52125E-03   -0.13702E-03  2880   0.166E-01    0.265E+01
DAV:  10    -0.337754652472E+03    0.29430E-03   -0.58304E-04  2592   0.186E-01
   1 F= -.33775465E+03 E0= -.33775465E+03  d E =-.105627E-13
```

These are its levels at every point that was run.

```
 k-point     1 :       0.0000    0.0000    0.0000
  band No.  band energies     occupation
    208       2.9158      2.00000
    209       2.9706      2.00000
    210       5.1564      0.00000
    211       5.4952      0.00000
 k-point     2 :       0.5000    0.0000    0.0000
  band No.  band energies     occupation
    208       2.9254      2.00000
    209       3.0243      2.00000
    210       5.3942      0.00000
    211       5.4385      0.00000
 k-point     3 :       0.0000    0.3333    0.0000
  band No.  band energies     occupation
    208       2.9012      2.00000
    209       2.9745      2.00000
    210       5.3631      0.00000
    211       5.5033      0.00000
 k-point     4 :       0.5000    0.3333    0.0000
  band No.  band energies     occupation
    208       2.9634      2.00000
    209       3.0416      2.00000
    210       5.3757      0.00000
    211       5.4857      0.00000
 k-point     5 :       0.0000    0.0000    0.5000
  band No.  band energies     occupation
    208       2.9248      2.00000
    209       3.0718      2.00000
    210       5.3543      0.00000
    211       5.5059      0.00000
 k-point     6 :       0.5000    0.0000    0.5000
  band No.  band energies     occupation
    208       2.9281      2.00000
    209       3.0447      2.00000
    210       5.3962      0.00000
    211       5.4433      0.00000
 k-point     7 :       0.0000    0.3333    0.5000
  band No.  band energies     occupation
    208       2.8863      2.00000
    209       2.9846      2.00000
    210       5.4752      0.00000
    211       5.5257      0.00000
 k-point     8 :       0.5000    0.3333    0.5000
  band No.  band energies     occupation
    208       2.9463      2.00000
    209       3.0551      2.00000
    210       5.3188      0.00000
    211       5.5375      0.00000
 k-point     9 :       0.3333   -0.3333    0.3333
  band No.  band energies     occupation
    208       2.9457      2.00000
    209       3.0715      2.00000
    210       5.3914      0.00000
    211       5.5281      0.00000
```

The valence top lies at (0, 0, 0.5) and the conduction bottom at Γ, so the gap is 5.1564 − 3.0718 = 2.085 eV. Among these points the least direct gap is 2.186 eV, at Γ. At the same settings the hybrid thus changes the gap by +1.144 eV. Those settings, with no rVV10, a lower cutoff and fewer points, take the gap from r²SCAN+rVV10's 0.931 to 0.941 eV, which no error bar here covers. Against the gap of the spectrum's own bands, HSE06's lies 2.0846 − 0.9312 = 1.1534 eV higher. Moving all their empty levels up by that puts their least direct gap at 1.010 + 1.153 = 2.16 eV.

For an error bar both were run again on a 2×2×2 mesh. First r²SCAN, then HSE06:

```
 k-point     5 :       0.0000    0.0000    0.5000
  band No.  band energies     occupation
    208       3.7803      2.00000
    209       3.9078      2.00000
    210       5.0230      0.00000
    211       5.3407      0.00000
 k-point     1 :       0.0000    0.0000    0.0000
  band No.  band energies     occupation
    208       3.7635      2.00000
    209       3.8270      2.00000
    210       4.8487      0.00000
    211       5.3295      0.00000
```

```
 k-point     5 :       0.0000    0.0000    0.5000
  band No.  band energies     occupation
    208       2.9249      2.00000
    209       3.0719      2.00000
    210       5.3545      0.00000
    211       5.5057      0.00000
 k-point     1 :       0.0000    0.0000    0.0000
  band No.  band energies     occupation
    208       2.9159      2.00000
    209       2.9707      2.00000
    210       5.1566      0.00000
    211       5.4950      0.00000
```

Here the gaps are 4.8487 − 3.9078 = 0.941 eV and 5.1566 − 3.0719 = 2.085 eV, so the hybrid's change is +1.144 eV. HSE06's gaps on the two meshes differ by |2.0846 − 2.0847| = 0.0001 eV.

Spin–orbit coupling was left out, since no p, d or f shell of arsenic or a heavier element makes up 5% of either band edge.

#### Which transitions are allowed

A transition's oscillator strength along an axis is f = ΔE |r|² / (ħ²/2m), with r the dipole between its two states, read from VASP's file WAVEDER. It is added up over degenerate levels, for one spin. ħ²/2m is 3.810 eV Å². Here and below, physical constants are CODATA's. V1 is the highest filled band and C1 the lowest empty one. Here a transition counts as allowed if f reaches 0.05 along some axis, as forbidden if it stays under 0.001, and as weak in between. These are the lowest at the points of the further run, among those from at most the 11 highest filled bands to at most the 7 lowest empty ones, with r²SCAN+rVV10's own energies.

At Γ:

| ΔE (eV) | From | To | r² along x, y, z (Å²) | f along x | f along y | f along z | Kind |
| --- | --- | --- | --- | --- | --- | --- | --- |
| 1.010 | V1 (Cu d 77% and O p 15%) | C1 (Cu d 53%, O p 14% and O s 12%) | 0.0967, 0.0233, 0.0090 | 0.0256 | 0.0062 | 0.0024 | weak |
| 1.074 | V2 (Cu d 76% and O p 16%) | C1 (Cu d 53%, O p 14% and O s 12%) | 0.0366, 0.0001, 0.2324 | 0.0103 | 0.0000 | 0.0655 | allowed |
| 1.129 | V3 (Cu d 78% and O p 14%) | C1 (Cu d 53%, O p 14% and O s 12%) | 0.0111, 0.0877, 0.0031 | 0.0033 | 0.0260 | 0.0009 | weak |
| 1.197 | V4 (Cu d 79% and O p 12%) | C1 (Cu d 53%, O p 14% and O s 12%) | 0.0014, 0.0000, 0.0655 | 0.0004 | 0.0000 | 0.0206 | weak |
| 1.221 | V5 (Cu d 80% and O p 13%) | C1 (Cu d 53%, O p 14% and O s 12%) | 0.0109, 0.0004, 0.1241 | 0.0035 | 0.0001 | 0.0398 | weak |
| 1.253 | V6 (Cu d 81% and O p 14%) | C1 (Cu d 53%, O p 14% and O s 12%) | 0.0012, 0.0026, 0.1640 | 0.0004 | 0.0008 | 0.0539 | allowed |
| 1.331 | V7 (Cu d 81% and O p 13%) | C1 (Cu d 53%, O p 14% and O s 12%) | 0.0001, 0.0102, 0.0037 | 0.0000 | 0.0036 | 0.0013 | weak |
| 1.388 | V8 (Cu d 83% and O p 11%) | C1 (Cu d 53%, O p 14% and O s 12%) | 0.0096, 0.0084, 0.0769 | 0.0035 | 0.0031 | 0.0280 | weak |
| 1.481 | V9 (Cu d 81% and O p 14%) | C1 (Cu d 53%, O p 14% and O s 12%) | 0.0024, 0.0005, 0.0192 | 0.0009 | 0.0002 | 0.0075 | weak |
| 1.506 | V1 (Cu d 77% and O p 15%) | C2 (V d 69% and O p 14%) | 0.0142, 0.0012, 0.1429 | 0.0056 | 0.0005 | 0.0565 | allowed |
| 1.528 | V10 (Cu d 84%) | C1 (Cu d 53%, O p 14% and O s 12%) | 0.0161, 0.0201, 0.0029 | 0.0065 | 0.0081 | 0.0011 | weak |
| 1.570 | V2 (Cu d 76% and O p 16%) | C2 (V d 69% and O p 14%) | 0.0223, 0.0025, 0.0001 | 0.0092 | 0.0010 | 0.0000 | weak |

At (0.333, -0.333, 0.333):

| ΔE (eV) | From | To | r² along x, y, z (Å²) | f along x | f along y | f along z | Kind |
| --- | --- | --- | --- | --- | --- | --- | --- |
| 1.218 | V1 (Cu d 76% and O p 16%) | C1 (Cu d 39%, O p 19%, V d 12% and Cu s 11%) | 0.1081, 0.0044, 0.1896 | 0.0346 | 0.0014 | 0.0606 | allowed |
| 1.330 | V2 (Cu d 77% and O p 15%) | C1 (Cu d 39%, O p 19%, V d 12% and Cu s 11%) | 0.0885, 0.0153, 0.0087 | 0.0309 | 0.0053 | 0.0030 | weak |
| 1.398 | V3 (Cu d 78% and O p 15%) | C1 (Cu d 39%, O p 19%, V d 12% and Cu s 11%) | 0.0104, 0.2086, 0.0042 | 0.0038 | 0.0765 | 0.0015 | allowed |
| 1.400 | V1 (Cu d 76% and O p 16%) | C2 (V d 46%, Cu d 21% and O p 16%) | 0.0123, 0.0451, 0.0905 | 0.0045 | 0.0166 | 0.0333 | weak |
| 1.486 | V1 (Cu d 76% and O p 16%) | C3 (V d 65%, O p 16% and Cu d 10%) | 0.0061, 0.0184, 0.0703 | 0.0024 | 0.0072 | 0.0274 | weak |
| 1.488 | V4 (Cu d 79% and O p 14%) | C1 (Cu d 39%, O p 19%, V d 12% and Cu s 11%) | 0.0428, 0.0142, 0.0029 | 0.0167 | 0.0056 | 0.0011 | weak |
| 1.511 | V5 (Cu d 80% and O p 13%) | C1 (Cu d 39%, O p 19%, V d 12% and Cu s 11%) | 0.0204, 0.1194, 0.0043 | 0.0081 | 0.0473 | 0.0017 | weak |
| 1.512 | V2 (Cu d 77% and O p 15%) | C2 (V d 46%, Cu d 21% and O p 16%) | 0.0283, 0.0085, 0.1874 | 0.0112 | 0.0034 | 0.0744 | allowed |
| 1.580 | V3 (Cu d 78% and O p 15%) | C2 (V d 46%, Cu d 21% and O p 16%) | 0.1093, 0.0013, 0.0870 | 0.0453 | 0.0005 | 0.0361 | weak |
| 1.597 | V2 (Cu d 77% and O p 15%) | C3 (V d 65%, O p 16% and Cu d 10%) | 0.0315, 0.0142, 0.0177 | 0.0132 | 0.0060 | 0.0074 | weak |
| 1.599 | V6 (Cu d 80% and O p 13%) | C1 (Cu d 39%, O p 19%, V d 12% and Cu s 11%) | 0.0156, 0.0060, 0.0193 | 0.0065 | 0.0025 | 0.0081 | weak |
| 1.644 | V7 (Cu d 79% and O p 13%) | C1 (Cu d 39%, O p 19%, V d 12% and Cu s 11%) | 0.1184, 0.0942, 0.0559 | 0.0511 | 0.0406 | 0.0242 | allowed |

The lowest transition, at Γ, goes from Cu d 77% and O p 15% to Cu d 53%, O p 14% and O s 12%. It is weak, with f = 0.026 along x. The lowest allowed one at the points listed lies 0.064 eV higher, at Γ.

#### The spectrum

These are rows of VASP's imaginary part, every 0.1 eV and then every 0.5, on the 3×4×3 mesh, from just under the gap, before any shift.

```
  frequency dependent IMAGINARY DIELECTRIC FUNCTION (independent particle, no local field effects) density-density
     E(ev)      X         Y         Z
    0.800000    0.000409    0.000098    0.000089
    0.900000    0.012470    0.003223    0.006187
    1.000000    0.076567    0.028377    0.090279
    1.100000    0.229626    0.121439    0.440896
    1.200000    0.640483    0.421056    1.316728
    1.300000    1.022749    1.209920    1.998153
    1.400000    1.556109    1.893745    2.801550
    1.500000    2.134264    2.109461    3.296020
    1.600000    2.798702    2.433932    3.012397
    1.700000    3.246162    2.957985    3.122500
    1.800000    3.301926    3.057066    3.650314
    1.900000    4.099847    2.930866    3.785606
    2.000000    4.404084    2.921042    3.341598
    2.100000    4.310584    3.194510    2.841138
    2.200000    4.597979    3.763119    3.132343
    2.300000    4.695606    4.210230    4.011958
    2.400000    4.261754    4.603809    4.948960
    2.500000    4.309761    4.838703    5.014547
    2.600000    4.653098    4.818771    4.420347
    2.700000    4.613534    4.539653    4.278759
    2.800000    4.410014    4.050733    4.278343
    2.900000    4.452141    4.076692    4.637039
    3.000000    4.672769    4.406195    4.757021
    3.100000    4.707394    4.485339    4.796901
    3.200000    4.718999    4.830298    4.721732
    3.300000    4.583187    5.159021    4.617635
    3.400000    4.395300    5.185860    4.596929
    3.500000    4.425598    5.329123    4.526518
    3.600000    4.480468    5.345578    4.425544
    3.700000    4.407734    5.383102    4.220172
    3.800000    4.211839    5.150759    4.057196
    3.900000    4.195623    4.711348    3.830681
    4.000000    4.009655    4.504015    3.749963
    4.100000    3.667749    4.345855    3.697678
    4.200000    3.428869    3.857989    3.672287
    4.300000    3.338099    3.511286    3.623426
    4.400000    3.218302    3.442174    3.702510
    4.500000    3.150144    3.474123    3.711305
    4.600000    3.067998    3.370246    3.387777
    4.700000    2.985378    3.232308    3.152977
    4.800000    2.922244    3.124957    2.903193
    4.900000    2.852535    2.972852    2.717036
    5.000000    2.749816    2.875942    2.746066
    5.100000    2.682717    2.629323    2.688092
    5.200000    2.670371    2.562830    2.812946
    5.300000    2.655681    2.604444    2.989897
    5.400000    2.873766    2.708118    2.964160
    5.500000    3.174354    2.769533    3.039700
    5.600000    3.339019    2.804842    3.008035
    5.700000    3.453402    2.920926    2.909626
    5.800000    3.462931    3.059440    2.878139
    5.900000    3.305450    3.089007    2.858924
    6.000000    3.260522    3.044677    2.928981
    6.100000    3.209983    2.967813    2.882676
    6.200000    3.192441    2.853007    2.848842
    6.300000    3.540739    2.817641    2.928472
    6.400000    3.878159    2.795750    3.100608
    6.500000    4.013961    2.765726    3.240179
    6.600000    4.171599    2.788665    3.226585
    6.700000    4.217943    2.913836    3.292279
    6.800000    4.265209    3.000067    3.378691
    6.900000    4.344498    3.054513    3.350824
    7.000000    4.210477    3.195035    3.345312
    7.100000    4.038302    3.343624    3.325695
    7.200000    4.082352    3.393978    3.282346
    7.300000    3.980524    3.278155    3.200363
    7.400000    3.886944    3.196423    3.174459
    7.500000    3.788203    3.152324    3.175206
    7.600000    3.655140    3.171986    3.237860
    7.700000    3.661756    3.183228    3.335935
    7.800000    3.638396    3.165624    3.401140
    7.900000    3.528660    3.050573    3.290638
    8.000000    3.468594    2.979901    3.163247
    8.100000    3.486611    2.869838    3.041136
    8.200000    3.623630    2.790898    2.952103
    8.300000    3.586206    2.763135    2.990162
    8.400000    3.592507    2.821585    3.029049
    8.500000    3.532743    2.841601    3.023671
    8.600000    3.365688    2.789222    2.935802
    8.700000    3.412028    2.720285    2.801018
    8.800000    3.439208    2.717961    2.711129
    8.900000    3.431297    2.627669    2.721479
    9.000000    3.393450    2.572963    2.885570
    9.100000    3.317601    2.544085    2.936608
    9.200000    3.270232    2.391502    2.938680
    9.300000    3.245255    2.384814    2.952567
    9.400000    3.108679    2.456998    2.878088
    9.500000    2.930616    2.471953    2.822858
    9.600000    2.906582    2.558614    2.843448
    9.700000    2.934922    2.662207    2.890404
    9.800000    2.975150    2.730739    2.858233
    9.900000    2.969392    2.774252    2.862624
   10.000000    2.920108    2.698480    2.811477
   10.100000    2.858102    2.617771    2.765996
   10.200000    2.854032    2.566756    2.682674
   10.300000    2.877418    2.533532    2.619977
   10.400000    2.873853    2.468380    2.627620
   10.500000    2.805065    2.300247    2.614860
   10.600000    2.804758    2.317098    2.617247
   10.700000    2.787858    2.425540    2.681634
   10.800000    2.672963    2.423433    2.667072
   10.900000    2.629632    2.393692    2.635054
   11.000000    2.635948    2.422727    2.683360
   11.500000    2.581972    2.275791    2.835802
   12.000000    2.304838    2.133105    2.215171
   12.500000    2.013845    2.062136    2.159759
   13.000000    1.856548    2.002704    2.097912
   13.500000    1.738712    1.858029    1.996248
   14.000000    1.727308    1.867220    2.035589
   14.500000    1.632589    1.862004    1.822946
   15.000000    1.622633    1.840456    1.695056
   15.500000    1.486954    1.705318    1.506422
   16.000000    1.386441    1.559582    1.367971
   16.500000    1.327476    1.517405    1.331715
   17.000000    1.319572    1.412416    1.398883
   17.500000    1.210403    1.396578    1.281135
   18.000000    1.229843    1.359418    1.288779
   18.500000    1.222805    1.268221    1.215637
   19.000000    1.169666    1.215844    1.092100
   19.500000    1.108313    1.129065    1.070650
   20.000000    1.038001    1.083472    1.018279
   20.500000    0.979804    0.978653    0.955190
   21.000000    0.902868    0.955790    0.887279
   21.500000    0.866679    0.864134    0.855655
   22.000000    0.799003    0.827092    0.771139
   22.500000    0.724572    0.775599    0.739695
```

Every transition under 30 eV was moved up by the 1.153 eV that brings the gap to HSE06's, with its dipole kept, and ε₁ was found again. That takes the mean static permittivity from 6.61 to 5.33, with principal values from 5.21 to 5.47.

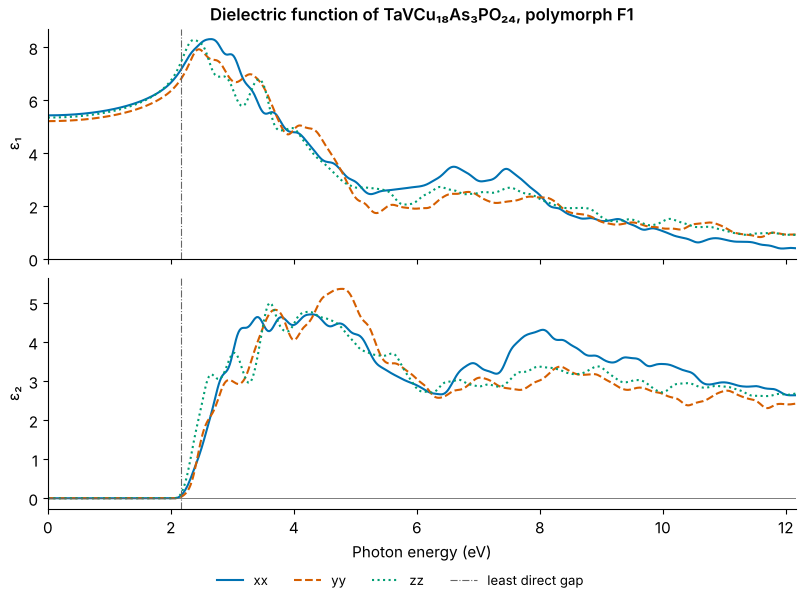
Ordering F1-7 (P1). The real (top) and imaginary (bottom) diagonal parts of the dielectric tensor from independent transitions in r²SCAN+rVV10, moved up by 1.15 eV to HSE06's gap, smoothed by 0.05 eV.

The table gives the tensor that results, in the axes above, each value as a mean over 0.02 eV. The complex index is n + ik = √ε, the absorption coefficient is α = 4πk/λ, and the reflectance face on is |(√ε − 1)/(√ε + 1)|². In the table n, k and α are those of the mean of the tensor's diagonal, and R is the mean over its three principal polarisations.

| Energy (eV) | ε₁ xx | ε₁ yy | ε₁ zz | ε₁ xy | ε₁ xz | ε₁ yz | ε₂ xx | ε₂ yy | ε₂ zz | ε₂ xy | ε₂ xz | ε₂ yz | n | k | α (1/µm) | R (%) |
| --- | --- | --- | --- | --- | --- | --- | --- | --- | --- | --- | --- | --- | --- | --- | --- | --- |
| 0.0 | 5.43 | 5.21 | 5.35 | 0.02 | 0.07 | 0.03 | 0.00 | 0.00 | 0.00 | 0.00 | 0.00 | 0.00 | 2.308 | 0.000 | 0.00 | 15.6 |
| 0.5 | 5.48 | 5.26 | 5.40 | 0.03 | 0.07 | 0.03 | 0.00 | 0.00 | 0.00 | 0.00 | 0.00 | 0.00 | 2.319 | 0.000 | 0.00 | 15.8 |
| 1.0 | 5.63 | 5.40 | 5.56 | 0.03 | 0.07 | 0.03 | 0.00 | 0.00 | 0.00 | 0.00 | 0.00 | 0.00 | 2.352 | 0.000 | 0.00 | 16.3 |
| 1.2 | 5.74 | 5.50 | 5.67 | 0.03 | 0.08 | 0.03 | 0.00 | 0.00 | 0.00 | 0.00 | 0.00 | 0.00 | 2.374 | 0.000 | 0.00 | 16.6 |
| 1.3 | 5.80 | 5.56 | 5.74 | 0.03 | 0.08 | 0.04 | 0.00 | 0.00 | 0.00 | 0.00 | 0.00 | 0.00 | 2.387 | 0.000 | 0.00 | 16.8 |
| 1.4 | 5.87 | 5.62 | 5.82 | 0.03 | 0.08 | 0.04 | 0.00 | 0.00 | 0.00 | 0.00 | 0.00 | 0.00 | 2.402 | 0.000 | 0.00 | 17.0 |
| 1.5 | 5.95 | 5.70 | 5.91 | 0.03 | 0.09 | 0.04 | 0.00 | 0.00 | 0.00 | 0.00 | 0.00 | 0.00 | 2.420 | 0.000 | 0.00 | 17.2 |
| 1.6 | 6.05 | 5.79 | 6.02 | 0.04 | 0.09 | 0.04 | 0.00 | 0.00 | 0.00 | 0.00 | 0.00 | 0.00 | 2.440 | 0.000 | 0.00 | 17.5 |
| 1.7 | 6.16 | 5.89 | 6.14 | 0.04 | 0.10 | 0.05 | 0.00 | 0.00 | 0.00 | 0.00 | 0.00 | 0.00 | 2.463 | 0.000 | 0.00 | 17.8 |
| 1.8 | 6.29 | 6.01 | 6.29 | 0.04 | 0.10 | 0.05 | 0.00 | 0.00 | 0.00 | 0.00 | 0.00 | 0.00 | 2.490 | 0.000 | 0.00 | 18.2 |
| 1.9 | 6.45 | 6.16 | 6.48 | 0.04 | 0.11 | 0.06 | 0.00 | 0.00 | 0.00 | 0.00 | 0.00 | 0.00 | 2.523 | 0.000 | 0.00 | 18.7 |
| 2.0 | 6.66 | 6.34 | 6.73 | 0.04 | 0.12 | 0.06 | 0.00 | 0.00 | 0.00 | 0.00 | 0.00 | 0.00 | 2.564 | 0.000 | 0.00 | 19.3 |
| 2.1 | 6.93 | 6.59 | 7.10 | 0.04 | 0.14 | 0.07 | 0.00 | 0.00 | 0.00 | 0.00 | 0.00 | 0.00 | 2.621 | 0.000 | 0.00 | 20.0 |
| 2.2 | 7.28 | 6.92 | 7.63 | 0.07 | 0.21 | 0.08 | 0.13 | 0.06 | 0.21 | -0.03 | -0.04 | 0.00 | 2.697 | 0.025 | 0.55 | 21.1 |
| 2.3 | 7.71 | 7.37 | 8.23 | 0.12 | 0.33 | 0.11 | 0.39 | 0.21 | 0.79 | -0.01 | 0.08 | -0.01 | 2.789 | 0.084 | 1.95 | 22.3 |
| 2.4 | 7.96 | 7.92 | 8.29 | 0.14 | 0.22 | 0.12 | 0.84 | 0.75 | 1.71 | 0.05 | 0.27 | 0.05 | 2.845 | 0.193 | 4.70 | 23.2 |
| 2.5 | 8.21 | 7.92 | 8.18 | 0.11 | 0.04 | -0.01 | 1.26 | 1.60 | 2.34 | 0.08 | 0.18 | -0.02 | 2.863 | 0.303 | 7.67 | 23.8 |
| 2.6 | 8.31 | 7.60 | 7.68 | 0.13 | 0.21 | 0.26 | 1.84 | 2.01 | 3.17 | 0.12 | 0.01 | -0.28 | 2.834 | 0.413 | 10.87 | 23.9 |
| 2.7 | 8.33 | 7.53 | 6.93 | 0.01 | 0.37 | 0.59 | 2.41 | 2.21 | 3.15 | 0.19 | 0.31 | 0.06 | 2.795 | 0.463 | 12.67 | 23.5 |
| 2.8 | 8.04 | 7.47 | 6.88 | -0.02 | 0.19 | 0.44 | 3.10 | 2.70 | 3.01 | 0.05 | 0.46 | 0.36 | 2.783 | 0.527 | 14.96 | 23.7 |
| 2.9 | 7.65 | 7.04 | 6.93 | 0.06 | 0.05 | 0.35 | 3.20 | 3.04 | 3.32 | 0.14 | 0.54 | 0.43 | 2.746 | 0.580 | 17.06 | 23.6 |
| 3.0 | 7.83 | 6.69 | 6.49 | -0.13 | -0.11 | 0.28 | 3.62 | 3.01 | 3.77 | 0.10 | 0.53 | 0.61 | 2.722 | 0.637 | 19.37 | 23.7 |
| 3.1 | 7.27 | 6.69 | 5.85 | 0.03 | -0.20 | 0.07 | 4.35 | 2.89 | 3.65 | -0.10 | 0.60 | 0.78 | 2.659 | 0.683 | 21.45 | 23.3 |
| 3.2 | 6.65 | 6.89 | 5.74 | 0.20 | -0.57 | -0.30 | 4.35 | 3.02 | 3.08 | 0.14 | 0.58 | 0.76 | 2.621 | 0.665 | 21.55 | 22.8 |
| 3.3 | 6.47 | 7.03 | 6.34 | -0.06 | -0.69 | -0.46 | 4.42 | 3.47 | 2.88 | 0.38 | 0.19 | 0.45 | 2.659 | 0.675 | 22.59 | 23.3 |
| 3.4 | 6.02 | 6.83 | 6.83 | -0.41 | -0.58 | -0.32 | 4.71 | 3.96 | 3.51 | 0.13 | 0.08 | 0.29 | 2.672 | 0.760 | 26.19 | 24.2 |
| 3.5 | 5.46 | 6.56 | 6.73 | -0.30 | -0.70 | -0.17 | 4.47 | 4.38 | 4.44 | -0.21 | 0.01 | 0.36 | 2.638 | 0.840 | 29.80 | 24.4 |
| 3.6 | 5.53 | 6.08 | 5.78 | -0.15 | -0.71 | -0.24 | 4.20 | 4.75 | 5.15 | -0.28 | -0.33 | 0.67 | 2.575 | 0.913 | 33.32 | 24.3 |
| 3.7 | 5.56 | 5.50 | 4.88 | -0.02 | -0.44 | -0.72 | 4.50 | 4.85 | 4.70 | -0.43 | -0.48 | 0.72 | 2.490 | 0.941 | 35.28 | 23.9 |
| 3.8 | 5.12 | 4.97 | 4.86 | 0.31 | -0.28 | -0.99 | 4.69 | 4.75 | 4.32 | -0.44 | -0.50 | 0.36 | 2.424 | 0.945 | 36.41 | 23.4 |
| 3.9 | 4.81 | 4.63 | 4.90 | 0.45 | -0.15 | -0.94 | 4.51 | 4.30 | 4.23 | -0.17 | -0.43 | 0.07 | 2.371 | 0.917 | 36.23 | 22.4 |
| 4.0 | 4.80 | 4.89 | 5.00 | 0.42 | -0.10 | -0.96 | 4.40 | 3.97 | 4.46 | -0.07 | -0.46 | -0.02 | 2.387 | 0.896 | 36.31 | 22.3 |
| 4.1 | 4.75 | 5.10 | 4.66 | 0.46 | 0.07 | -1.03 | 4.57 | 4.26 | 4.74 | -0.01 | -0.34 | -0.31 | 2.394 | 0.944 | 39.24 | 22.9 |
| 4.2 | 4.46 | 4.94 | 4.35 | 0.56 | -0.07 | -0.81 | 4.71 | 4.43 | 4.77 | 0.07 | -0.17 | -0.56 | 2.356 | 0.984 | 41.90 | 22.9 |
| 4.3 | 4.20 | 4.94 | 4.02 | 0.65 | -0.20 | -0.65 | 4.71 | 4.61 | 4.78 | 0.29 | -0.33 | -0.55 | 2.326 | 1.010 | 44.03 | 23.0 |
| 4.4 | 3.88 | 4.76 | 3.77 | 0.58 | -0.07 | -0.70 | 4.68 | 4.98 | 4.65 | 0.57 | -0.41 | -0.61 | 2.286 | 1.043 | 46.52 | 22.9 |
| 4.5 | 3.67 | 4.34 | 3.61 | 0.33 | -0.06 | -0.57 | 4.48 | 5.20 | 4.62 | 0.77 | -0.37 | -0.88 | 2.237 | 1.065 | 48.58 | 22.7 |
| 4.6 | 3.67 | 4.02 | 3.37 | 0.10 | -0.09 | -0.32 | 4.37 | 5.27 | 4.56 | 0.78 | -0.45 | -0.89 | 2.201 | 1.076 | 50.15 | 22.5 |
| 4.7 | 3.54 | 3.62 | 3.15 | -0.04 | 0.01 | -0.23 | 4.48 | 5.36 | 4.49 | 0.77 | -0.57 | -0.92 | 2.159 | 1.106 | 52.69 | 22.7 |
| 4.8 | 3.25 | 3.23 | 2.91 | -0.21 | 0.16 | -0.01 | 4.48 | 5.38 | 4.34 | 0.78 | -0.61 | -1.01 | 2.098 | 1.127 | 54.83 | 22.6 |
| 4.9 | 3.02 | 2.72 | 2.80 | -0.43 | 0.36 | 0.25 | 4.28 | 5.29 | 4.13 | 0.71 | -0.55 | -0.91 | 2.028 | 1.126 | 55.91 | 22.3 |
| 5.0 | 2.95 | 2.29 | 2.69 | -0.59 | 0.44 | 0.37 | 4.20 | 4.96 | 3.97 | 0.54 | -0.35 | -0.73 | 1.969 | 1.112 | 56.34 | 22.0 |
| 5.1 | 2.69 | 2.16 | 2.71 | -0.64 | 0.36 | 0.37 | 4.15 | 4.57 | 3.77 | 0.31 | -0.24 | -0.59 | 1.922 | 1.083 | 55.99 | 21.2 |
| 5.2 | 2.45 | 2.02 | 2.69 | -0.57 | 0.31 | 0.41 | 3.86 | 4.48 | 3.75 | 0.13 | -0.24 | -0.55 | 1.880 | 1.072 | 56.49 | 20.7 |
| 5.3 | 2.46 | 1.71 | 2.68 | -0.45 | 0.32 | 0.47 | 3.53 | 4.11 | 3.67 | 0.06 | -0.24 | -0.42 | 1.829 | 1.030 | 55.35 | 19.8 |
| 5.4 | 2.57 | 1.76 | 2.63 | -0.40 | 0.33 | 0.43 | 3.37 | 3.67 | 3.65 | 0.08 | -0.19 | -0.31 | 1.812 | 0.983 | 53.82 | 18.8 |
| 5.5 | 2.59 | 1.96 | 2.61 | -0.42 | 0.31 | 0.34 | 3.29 | 3.45 | 3.64 | 0.03 | -0.17 | -0.25 | 1.815 | 0.953 | 53.15 | 18.1 |
| 5.6 | 2.61 | 2.07 | 2.44 | -0.35 | 0.27 | 0.27 | 3.19 | 3.46 | 3.74 | -0.01 | -0.15 | -0.33 | 1.813 | 0.955 | 54.18 | 18.0 |
| 5.7 | 2.64 | 1.99 | 2.12 | -0.35 | 0.27 | 0.38 | 3.11 | 3.44 | 3.59 | 0.03 | -0.20 | -0.39 | 1.776 | 0.951 | 54.96 | 17.8 |
| 5.8 | 2.67 | 1.94 | 2.05 | -0.37 | 0.27 | 0.45 | 3.02 | 3.30 | 3.25 | 0.02 | -0.17 | -0.31 | 1.747 | 0.913 | 53.69 | 17.1 |
| 5.9 | 2.71 | 1.92 | 2.06 | -0.40 | 0.24 | 0.49 | 2.96 | 3.21 | 3.05 | -0.03 | -0.26 | -0.27 | 1.736 | 0.885 | 52.91 | 16.5 |
| 6.0 | 2.72 | 1.89 | 2.17 | -0.41 | 0.37 | 0.52 | 2.90 | 3.04 | 2.78 | -0.07 | -0.29 | -0.19 | 1.724 | 0.843 | 51.27 | 15.8 |
| 6.1 | 2.76 | 1.93 | 2.40 | -0.40 | 0.41 | 0.52 | 2.81 | 2.94 | 2.72 | -0.16 | -0.24 | -0.12 | 1.739 | 0.812 | 50.20 | 15.4 |
| 6.2 | 2.86 | 1.91 | 2.48 | -0.33 | 0.43 | 0.51 | 2.70 | 2.76 | 2.72 | -0.22 | -0.20 | -0.07 | 1.741 | 0.783 | 49.20 | 14.9 |
| 6.3 | 3.00 | 2.11 | 2.67 | -0.25 | 0.43 | 0.51 | 2.68 | 2.57 | 2.71 | -0.22 | -0.21 | -0.01 | 1.774 | 0.747 | 47.69 | 14.4 |
| 6.4 | 3.14 | 2.30 | 2.75 | -0.24 | 0.51 | 0.49 | 2.65 | 2.57 | 2.92 | -0.20 | -0.21 | 0.04 | 1.813 | 0.748 | 48.53 | 14.8 |
| 6.5 | 3.39 | 2.44 | 2.63 | -0.24 | 0.56 | 0.49 | 2.73 | 2.64 | 2.99 | -0.25 | -0.13 | 0.12 | 1.842 | 0.757 | 49.85 | 15.2 |
| 6.6 | 3.52 | 2.46 | 2.61 | -0.17 | 0.56 | 0.39 | 3.02 | 2.77 | 3.00 | -0.30 | -0.07 | 0.24 | 1.865 | 0.785 | 52.52 | 15.7 |
| 6.7 | 3.41 | 2.47 | 2.51 | -0.06 | 0.55 | 0.23 | 3.28 | 2.77 | 3.06 | -0.29 | -0.05 | 0.22 | 1.860 | 0.816 | 55.40 | 16.0 |
| 6.8 | 3.28 | 2.54 | 2.43 | -0.02 | 0.56 | 0.20 | 3.38 | 2.85 | 2.93 | -0.20 | -0.01 | 0.11 | 1.852 | 0.824 | 56.81 | 16.1 |
| 6.9 | 3.12 | 2.53 | 2.47 | -0.02 | 0.55 | 0.22 | 3.48 | 2.98 | 2.91 | -0.17 | -0.01 | 0.09 | 1.849 | 0.845 | 59.10 | 16.4 |
| 7.0 | 2.93 | 2.39 | 2.49 | 0.04 | 0.63 | 0.21 | 3.40 | 3.11 | 2.85 | -0.13 | -0.02 | 0.06 | 1.825 | 0.855 | 60.65 | 16.4 |
| 7.1 | 2.95 | 2.25 | 2.55 | 0.03 | 0.71 | 0.24 | 3.27 | 3.07 | 2.90 | 0.00 | 0.07 | 0.01 | 1.817 | 0.848 | 60.99 | 16.3 |
| 7.2 | 2.97 | 2.15 | 2.49 | -0.10 | 0.68 | 0.30 | 3.25 | 3.02 | 2.92 | 0.05 | 0.22 | 0.05 | 1.805 | 0.848 | 61.88 | 16.2 |
| 7.3 | 3.10 | 2.11 | 2.52 | -0.19 | 0.58 | 0.30 | 3.16 | 2.90 | 2.85 | -0.01 | 0.21 | 0.07 | 1.804 | 0.824 | 60.93 | 15.7 |
| 7.4 | 3.39 | 2.15 | 2.63 | -0.21 | 0.69 | 0.35 | 3.31 | 2.83 | 2.86 | -0.05 | 0.15 | 0.10 | 1.841 | 0.815 | 61.14 | 16.0 |
| 7.5 | 3.40 | 2.18 | 2.71 | -0.23 | 0.79 | 0.36 | 3.74 | 2.81 | 3.01 | -0.08 | 0.31 | 0.18 | 1.869 | 0.853 | 64.84 | 16.7 |
| 7.6 | 3.18 | 2.20 | 2.66 | -0.28 | 0.78 | 0.30 | 3.94 | 2.79 | 3.18 | -0.12 | 0.48 | 0.28 | 1.862 | 0.888 | 68.38 | 17.0 |
| 7.7 | 3.02 | 2.27 | 2.50 | -0.30 | 0.68 | 0.19 | 4.10 | 2.76 | 3.25 | -0.23 | 0.67 | 0.28 | 1.851 | 0.910 | 71.02 | 17.1 |
| 7.8 | 2.80 | 2.36 | 2.47 | -0.26 | 0.50 | 0.15 | 4.20 | 2.84 | 3.24 | -0.35 | 0.74 | 0.21 | 1.846 | 0.928 | 73.39 | 17.3 |
| 7.9 | 2.61 | 2.35 | 2.41 | -0.13 | 0.34 | 0.18 | 4.24 | 2.96 | 3.34 | -0.42 | 0.75 | 0.20 | 1.837 | 0.957 | 76.61 | 17.7 |
| 8.0 | 2.43 | 2.32 | 2.26 | -0.03 | 0.24 | 0.15 | 4.30 | 3.01 | 3.38 | -0.41 | 0.69 | 0.21 | 1.816 | 0.981 | 79.58 | 18.1 |
| 8.1 | 2.13 | 2.34 | 2.17 | 0.08 | 0.19 | 0.18 | 4.32 | 3.11 | 3.34 | -0.37 | 0.67 | 0.20 | 1.793 | 1.002 | 82.25 | 18.3 |
| 8.2 | 1.93 | 2.25 | 2.07 | 0.11 | 0.10 | 0.15 | 4.11 | 3.27 | 3.34 | -0.26 | 0.62 | 0.24 | 1.764 | 1.013 | 84.21 | 18.4 |
| 8.3 | 1.94 | 2.07 | 1.99 | 0.06 | 0.11 | 0.14 | 4.04 | 3.38 | 3.30 | -0.24 | 0.56 | 0.22 | 1.746 | 1.024 | 86.13 | 18.5 |
| 8.4 | 1.78 | 1.84 | 1.92 | 0.10 | 0.10 | 0.13 | 4.06 | 3.35 | 3.24 | -0.28 | 0.56 | 0.27 | 1.710 | 1.038 | 88.36 | 18.6 |
| 8.5 | 1.65 | 1.75 | 1.92 | 0.17 | 0.09 | 0.05 | 3.92 | 3.24 | 3.18 | -0.23 | 0.56 | 0.27 | 1.681 | 1.025 | 88.33 | 18.2 |
| 8.6 | 1.58 | 1.71 | 1.93 | 0.16 | 0.05 | 0.03 | 3.86 | 3.17 | 3.18 | -0.17 | 0.61 | 0.20 | 1.667 | 1.020 | 88.93 | 18.1 |
| 8.7 | 1.51 | 1.69 | 1.94 | 0.14 | -0.04 | 0.06 | 3.72 | 3.16 | 3.20 | -0.15 | 0.60 | 0.20 | 1.655 | 1.014 | 89.44 | 18.0 |
| 8.8 | 1.55 | 1.63 | 1.91 | 0.16 | -0.10 | 0.04 | 3.63 | 3.17 | 3.28 | -0.17 | 0.58 | 0.20 | 1.653 | 1.017 | 90.69 | 18.0 |
| 8.9 | 1.52 | 1.53 | 1.79 | 0.23 | -0.20 | 0.05 | 3.67 | 3.19 | 3.38 | -0.12 | 0.51 | 0.18 | 1.642 | 1.040 | 93.77 | 18.5 |
| 9.0 | 1.42 | 1.39 | 1.58 | 0.22 | -0.21 | 0.06 | 3.58 | 3.11 | 3.37 | -0.04 | 0.39 | 0.19 | 1.600 | 1.048 | 95.59 | 18.5 |
| 9.1 | 1.44 | 1.35 | 1.45 | 0.17 | -0.16 | 0.06 | 3.49 | 3.02 | 3.22 | -0.01 | 0.33 | 0.22 | 1.574 | 1.030 | 95.03 | 18.1 |
| 9.2 | 1.48 | 1.30 | 1.42 | 0.17 | -0.13 | 0.04 | 3.46 | 2.93 | 3.11 | -0.01 | 0.31 | 0.22 | 1.560 | 1.016 | 94.77 | 17.7 |
| 9.3 | 1.53 | 1.30 | 1.42 | 0.17 | -0.09 | 0.05 | 3.55 | 2.82 | 2.99 | 0.02 | 0.29 | 0.24 | 1.556 | 1.003 | 94.55 | 17.4 |
| 9.4 | 1.38 | 1.34 | 1.50 | 0.15 | -0.07 | -0.01 | 3.62 | 2.77 | 2.96 | 0.08 | 0.32 | 0.30 | 1.554 | 1.003 | 95.58 | 17.3 |
| 9.5 | 1.30 | 1.40 | 1.50 | 0.10 | -0.08 | -0.11 | 3.58 | 2.79 | 3.01 | 0.10 | 0.32 | 0.27 | 1.553 | 1.007 | 96.95 | 17.5 |
| 9.6 | 1.19 | 1.35 | 1.42 | 0.08 | -0.06 | -0.13 | 3.58 | 2.84 | 3.03 | 0.09 | 0.35 | 0.16 | 1.538 | 1.024 | 99.66 | 17.8 |
| 9.7 | 1.07 | 1.26 | 1.32 | 0.07 | -0.14 | -0.09 | 3.43 | 2.83 | 3.00 | 0.14 | 0.38 | 0.16 | 1.506 | 1.025 | 100.76 | 17.8 |
| 9.8 | 1.17 | 1.21 | 1.26 | -0.01 | -0.18 | -0.12 | 3.36 | 2.75 | 2.86 | 0.17 | 0.31 | 0.15 | 1.490 | 1.004 | 99.69 | 17.3 |
| 9.9 | 1.14 | 1.21 | 1.31 | -0.08 | -0.17 | -0.13 | 3.44 | 2.72 | 2.76 | 0.16 | 0.25 | 0.09 | 1.488 | 0.998 | 100.14 | 17.1 |
| 10.0 | 1.05 | 1.15 | 1.42 | -0.17 | -0.12 | -0.09 | 3.44 | 2.68 | 2.69 | 0.12 | 0.24 | 0.04 | 1.480 | 0.992 | 100.55 | 17.0 |
| 10.1 | 0.96 | 1.15 | 1.54 | -0.20 | -0.12 | -0.06 | 3.43 | 2.59 | 2.80 | 0.04 | 0.27 | 0.04 | 1.483 | 0.992 | 101.50 | 17.0 |
| 10.2 | 0.86 | 1.15 | 1.47 | -0.21 | -0.12 | -0.04 | 3.36 | 2.58 | 2.93 | -0.04 | 0.24 | 0.02 | 1.472 | 1.005 | 103.85 | 17.3 |
| 10.3 | 0.81 | 1.09 | 1.38 | -0.18 | -0.07 | 0.01 | 3.30 | 2.48 | 2.93 | -0.12 | 0.26 | 0.04 | 1.448 | 1.002 | 104.62 | 17.2 |
| 10.4 | 0.77 | 1.21 | 1.32 | -0.12 | -0.10 | 0.01 | 3.25 | 2.35 | 2.95 | -0.17 | 0.32 | 0.04 | 1.442 | 0.989 | 104.29 | 16.8 |
| 10.5 | 0.66 | 1.33 | 1.22 | -0.03 | -0.14 | 0.06 | 3.20 | 2.43 | 2.92 | -0.17 | 0.34 | 0.07 | 1.433 | 0.994 | 105.81 | 17.0 |
| 10.6 | 0.61 | 1.33 | 1.20 | -0.03 | -0.22 | 0.04 | 3.00 | 2.47 | 2.84 | -0.11 | 0.35 | 0.11 | 1.416 | 0.979 | 105.13 | 16.7 |
| 10.7 | 0.71 | 1.37 | 1.22 | -0.06 | -0.25 | 0.03 | 2.91 | 2.50 | 2.83 | -0.14 | 0.28 | 0.12 | 1.425 | 0.964 | 104.54 | 16.4 |
| 10.8 | 0.78 | 1.38 | 1.21 | -0.02 | -0.27 | 0.03 | 2.92 | 2.61 | 2.87 | -0.18 | 0.27 | 0.13 | 1.439 | 0.972 | 106.39 | 16.6 |
| 10.9 | 0.79 | 1.31 | 1.13 | 0.06 | -0.31 | 0.01 | 2.96 | 2.70 | 2.88 | -0.17 | 0.20 | 0.19 | 1.434 | 0.992 | 109.59 | 17.1 |
| 11.0 | 0.74 | 1.21 | 1.09 | 0.09 | -0.26 | -0.08 | 2.97 | 2.75 | 2.86 | -0.08 | 0.13 | 0.17 | 1.422 | 1.006 | 112.16 | 17.4 |
| 11.1 | 0.68 | 1.06 | 1.01 | 0.02 | -0.21 | -0.07 | 2.95 | 2.75 | 2.85 | -0.04 | 0.13 | 0.08 | 1.397 | 1.019 | 114.66 | 17.7 |
| 11.2 | 0.65 | 0.97 | 0.97 | -0.03 | -0.21 | 0.00 | 2.89 | 2.66 | 2.78 | -0.08 | 0.14 | 0.09 | 1.373 | 1.012 | 114.85 | 17.5 |
| 11.3 | 0.65 | 0.93 | 0.92 | 0.00 | -0.19 | 0.00 | 2.86 | 2.60 | 2.75 | -0.12 | 0.15 | 0.13 | 1.359 | 1.006 | 115.27 | 17.4 |
| 11.4 | 0.65 | 0.91 | 0.91 | 0.01 | -0.23 | -0.02 | 2.85 | 2.54 | 2.64 | -0.12 | 0.16 | 0.14 | 1.346 | 0.994 | 114.87 | 17.1 |
| 11.5 | 0.61 | 0.87 | 0.96 | 0.04 | -0.26 | -0.04 | 2.88 | 2.52 | 2.62 | -0.15 | 0.13 | 0.15 | 1.344 | 0.996 | 116.04 | 17.2 |
| 11.6 | 0.53 | 0.80 | 0.97 | 0.09 | -0.26 | -0.06 | 2.84 | 2.39 | 2.62 | -0.09 | 0.09 | 0.16 | 1.322 | 0.991 | 116.46 | 17.1 |
| 11.7 | 0.52 | 0.93 | 0.97 | 0.04 | -0.24 | -0.11 | 2.80 | 2.28 | 2.61 | -0.07 | 0.05 | 0.15 | 1.322 | 0.969 | 114.96 | 16.6 |
| 11.8 | 0.47 | 1.02 | 1.00 | 0.07 | -0.21 | -0.11 | 2.81 | 2.38 | 2.64 | -0.09 | 0.03 | 0.10 | 1.336 | 0.977 | 116.84 | 16.8 |
| 11.9 | 0.39 | 0.95 | 0.94 | 0.06 | -0.19 | -0.09 | 2.73 | 2.42 | 2.69 | -0.03 | 0.03 | 0.10 | 1.319 | 0.991 | 119.48 | 17.2 |
| 12.0 | 0.40 | 0.92 | 0.90 | 0.00 | -0.18 | -0.10 | 2.64 | 2.41 | 2.64 | -0.05 | 0.01 | 0.12 | 1.306 | 0.981 | 119.35 | 17.0 |
| 12.1 | 0.42 | 0.93 | 0.92 | 0.00 | -0.15 | -0.14 | 2.64 | 2.40 | 2.66 | -0.09 | 0.01 | 0.13 | 1.310 | 0.980 | 120.16 | 16.9 |
| 12.5 | 0.38 | 0.67 | 0.79 | 0.11 | -0.06 | -0.01 | 2.56 | 2.32 | 2.73 | -0.16 | 0.04 | -0.02 | 1.269 | 0.999 | 126.62 | 17.5 |
| 13.0 | 0.13 | 0.74 | 0.21 | 0.10 | -0.16 | 0.03 | 2.35 | 2.16 | 2.45 | -0.06 | 0.11 | 0.05 | 1.163 | 0.996 | 131.29 | 18.1 |
| 13.5 | 0.12 | 0.65 | 0.44 | 0.13 | -0.18 | -0.04 | 2.07 | 2.16 | 2.26 | -0.04 | -0.02 | 0.11 | 1.142 | 0.947 | 129.58 | 17.0 |
| 14.0 | 0.14 | 0.54 | 0.43 | 0.12 | -0.06 | -0.12 | 1.89 | 2.06 | 2.11 | 0.08 | 0.01 | 0.10 | 1.100 | 0.918 | 130.20 | 16.5 |
| 14.5 | 0.20 | 0.50 | 0.36 | 0.06 | -0.12 | -0.08 | 1.77 | 1.93 | 1.99 | 0.01 | 0.01 | 0.02 | 1.067 | 0.887 | 130.39 | 15.8 |
| 15.0 | 0.30 | 0.59 | 0.30 | 0.10 | -0.12 | -0.05 | 1.69 | 1.82 | 2.04 | 0.05 | 0.03 | 0.05 | 1.071 | 0.864 | 131.42 | 15.1 |
| 15.5 | 0.22 | 0.49 | 0.20 | 0.00 | -0.12 | -0.07 | 1.68 | 1.86 | 1.81 | 0.09 | 0.03 | -0.01 | 1.029 | 0.867 | 136.15 | 15.6 |
| 16.0 | 0.22 | 0.45 | 0.17 | -0.03 | -0.13 | -0.11 | 1.67 | 1.78 | 1.72 | 0.06 | -0.01 | 0.00 | 1.007 | 0.857 | 138.92 | 15.6 |
| 16.5 | 0.18 | 0.30 | 0.10 | -0.03 | -0.07 | -0.02 | 1.54 | 1.72 | 1.54 | 0.06 | -0.05 | -0.04 | 0.950 | 0.842 | 140.87 | 15.9 |
| 17.0 | 0.15 | 0.27 | 0.15 | 0.02 | -0.05 | -0.04 | 1.42 | 1.60 | 1.40 | 0.00 | -0.04 | 0.03 | 0.916 | 0.804 | 138.58 | 15.2 |
| 17.5 | 0.18 | 0.21 | 0.18 | 0.08 | -0.04 | -0.03 | 1.32 | 1.57 | 1.38 | 0.01 | 0.02 | -0.02 | 0.901 | 0.789 | 139.90 | 14.9 |
| 18.0 | 0.23 | 0.19 | 0.28 | 0.02 | -0.07 | -0.07 | 1.31 | 1.48 | 1.40 | 0.08 | 0.00 | -0.03 | 0.908 | 0.769 | 140.24 | 14.2 |
| 18.5 | 0.20 | 0.24 | 0.13 | -0.01 | -0.10 | -0.04 | 1.25 | 1.42 | 1.35 | 0.05 | -0.01 | -0.05 | 0.878 | 0.763 | 143.00 | 14.6 |
| 19.0 | 0.23 | 0.16 | 0.18 | -0.04 | -0.08 | -0.02 | 1.23 | 1.35 | 1.27 | 0.04 | -0.03 | -0.05 | 0.863 | 0.744 | 143.24 | 14.3 |
| 19.5 | 0.20 | 0.14 | 0.13 | -0.03 | -0.06 | 0.02 | 1.26 | 1.32 | 1.24 | 0.02 | -0.06 | -0.04 | 0.848 | 0.750 | 148.15 | 14.8 |
| 20.0 | 0.16 | 0.14 | 0.09 | -0.04 | -0.05 | -0.02 | 1.16 | 1.19 | 1.15 | 0.01 | -0.05 | -0.02 | 0.807 | 0.723 | 146.49 | 14.8 |
| 20.5 | 0.10 | 0.11 | 0.12 | -0.04 | 0.00 | 0.00 | 1.10 | 1.18 | 1.07 | -0.01 | -0.06 | -0.02 | 0.786 | 0.712 | 147.97 | 15.0 |
| 21.0 | 0.07 | 0.08 | 0.10 | -0.01 | -0.01 | -0.02 | 1.06 | 1.10 | 1.05 | -0.03 | -0.04 | -0.02 | 0.762 | 0.704 | 149.77 | 15.3 |
| 21.5 | 0.08 | 0.04 | 0.08 | 0.02 | 0.00 | 0.00 | 1.01 | 1.03 | 0.98 | 0.00 | -0.04 | -0.02 | 0.734 | 0.687 | 149.61 | 15.6 |
| 22.0 | 0.06 | 0.08 | 0.08 | 0.00 | 0.01 | 0.00 | 0.91 | 0.97 | 0.89 | -0.02 | -0.03 | 0.00 | 0.707 | 0.653 | 145.68 | 15.3 |
| 22.5 | 0.06 | 0.01 | 0.06 | 0.01 | -0.01 | 0.01 | 0.87 | 0.92 | 0.89 | 0.01 | 0.00 | -0.01 | 0.684 | 0.652 | 148.58 | 16.1 |
| 23.0 | 0.04 | 0.07 | 0.07 | -0.01 | 0.00 | 0.01 | 0.85 | 0.84 | 0.78 | -0.01 | -0.03 | 0.01 | 0.666 | 0.618 | 144.05 | 15.6 |
| 23.5 | 0.03 | 0.05 | 0.09 | 0.01 | 0.00 | -0.02 | 0.76 | 0.79 | 0.76 | 0.00 | -0.02 | -0.01 | 0.642 | 0.598 | 142.47 | 15.9 |

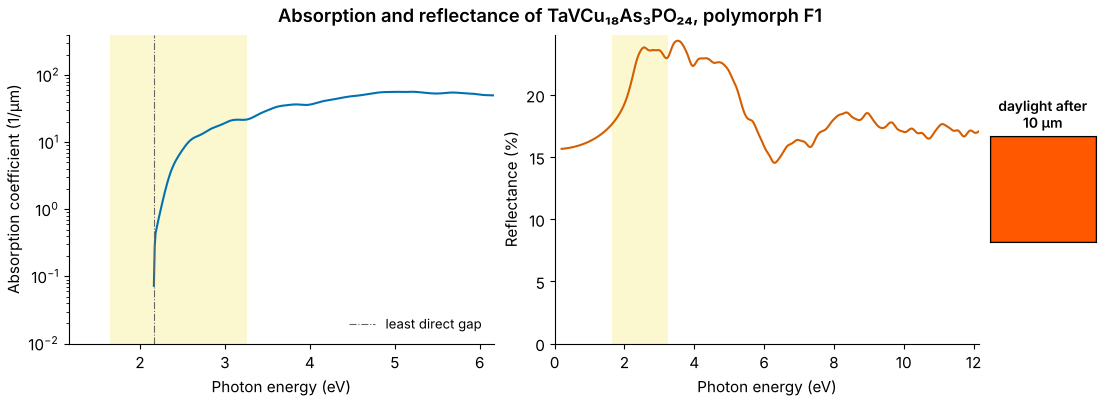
Ordering F1-7 (P1). The absorption coefficient of the mean permittivity (left), and the reflectance face on as a mean over polarisations, smoothed by 0.05 eV (middle), moved up by 1.15 eV to HSE06's gap. Yellow marks the visible range. The square is the colour of daylight after 10 µm of the crystal, with no loss to reflection.

Daylight that has passed 10 µm of the crystal has the CIELAB coordinates L* 65, a* 70, b* 112, which is orange. With no shift it has L* 0, a* 0, b* 0, which is black. Daylight and the eye are the CIE's standards, D65 and the observer of 1931.

These are the most prominent peaks of the mean ε₂ between bands below 12 eV, after smoothing by 0.1 eV. The shares are those of the transitions within 0.25 eV of each, by the shells on which they start and end.

| Energy (eV) | ε₂ | Largest shares |
| --- | --- | --- |
| 4.50 | 4.76 | Cu d → O p 19%, Cu d → Cu d 19% and Cu d → V d 18% |
| 8.16 | 3.58 | Cu d → O p 12%, O p → Cu d 10% and O p → O p 9% |

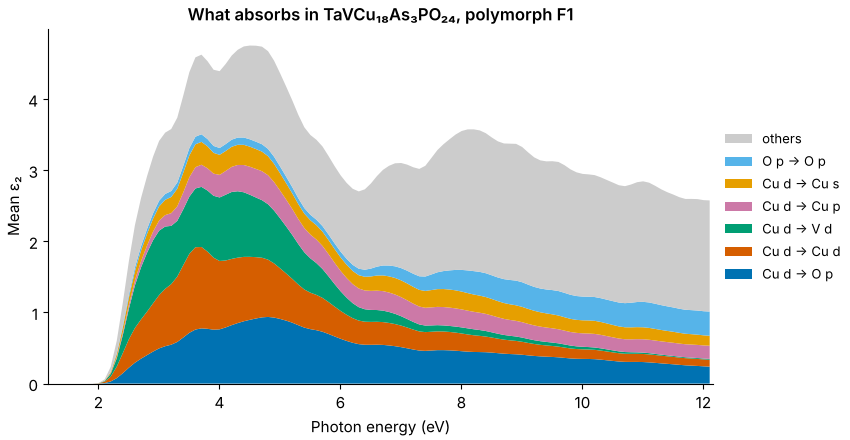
Ordering F1-7 (P1). The mean ε₂, moved up by 1.15 eV to HSE06's gap, smoothed by 0.1 eV and split by the shells on which its transitions start and end. The shares are those at the coarser mesh's points, by the states' weights in the atoms' spheres.

#### Energy loss and films

A fast electron loses energy in proportion to −Im(1/ε), which peaks at a plasmon, where ε₁ passes through zero. A peak at which ε₁ stays far from zero comes from transitions between bands, and the main plasmon can lie above the range shown. Local fields, which are left out, move such peaks, and transitions above 30 eV count here only by their static part. The curve is highest near the end of its range, and isn't reliable there, since local fields can damp such a rise strongly and the calculated bands are running out.

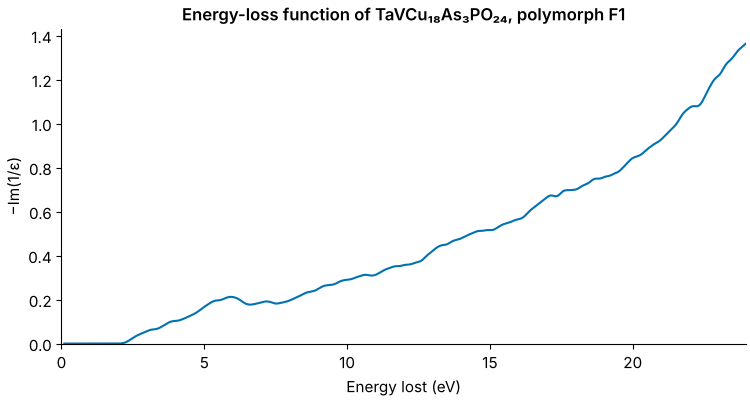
Ordering F1-7 (P1). The loss function of the mean permittivity, as fast electrons would see it at small angles, moved up by 1.15 eV to HSE06's gap, smoothed by 0.1 eV.

A free-standing film of thickness d passes the share |(1 − r²) e^(iδ) / (1 − r² e^(2iδ))|² of the light, with r = (√ε − 1)/(√ε + 1) and δ = 2π √ε d/λ. The table gives it in %, for the mean permittivity.

| Wavelength (nm) | 50 nm | 200 nm | 1000 nm |
| --- | --- | --- | --- |
| 193 | 7.6 | 0.0 | 0.0 |
| 248 | 5.0 | 0.0 | 0.0 |
| 355 | 15.1 | 0.2 | 0.0 |
| 405 | 21.3 | 1.0 | 0.0 |
| 486 | 29.7 | 8.5 | 0.0 |
| 589 | 45.0 | 66.6 | 91.5 |
| 656 | 50.4 | 47.4 | 55.5 |
| 1064 | 71.8 | 90.3 | 51.8 |
| 1550 | 84.1 | 55.0 | 99.8 |
| 2500 | 93.2 | 57.1 | 85.3 |

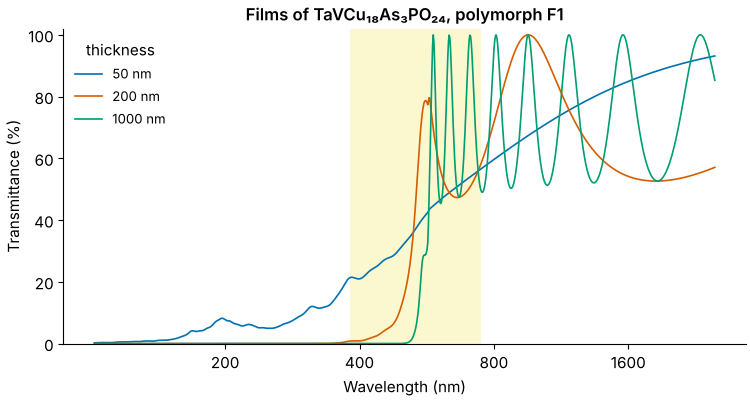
Ordering F1-7 (P1). The transmittance of free-standing films of fine grains, with their interference fringes, moved up by 1.15 eV to HSE06's gap. Yellow marks the visible range.

#### Refractive index

Under the gap the principal indices are the roots of the tensor's eigenvalues, and the birefringence is the greatest less the least. The lattice's part, which lowers the index in the infrared, is left out.

| Wavelength (nm) | Least | Middle | Greatest | Mean | Birefringence |
| --- | --- | --- | --- | --- | --- |
| 656 | 2.477 | 2.517 | 2.563 | 2.519 | 0.087 |
| 1064 | 2.340 | 2.367 | 2.403 | 2.370 | 0.063 |
| 1550 | 2.307 | 2.332 | 2.367 | 2.335 | 0.060 |
| 2500 | 2.291 | 2.314 | 2.350 | 2.318 | 0.058 |
| 5000 | 2.284 | 2.307 | 2.342 | 2.311 | 0.058 |

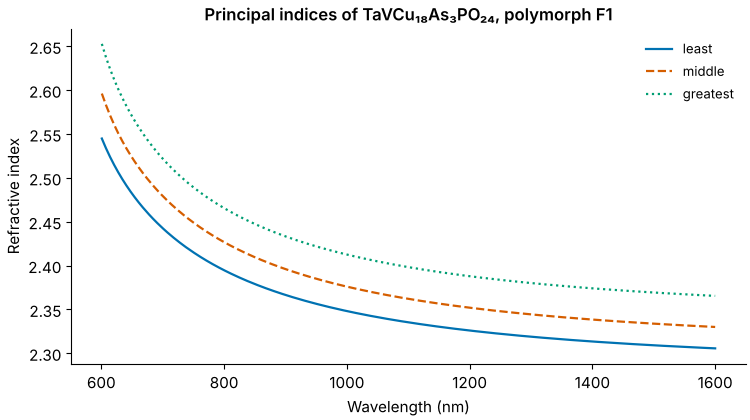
Ordering F1-7 (P1). The three principal refractive indices where the crystal doesn't absorb by direct transitions, moved up by 1.15 eV to HSE06's gap. The lattice's part is left out.

Up to 1.62 eV the mean permittivity fits Sellmeier's form n² = 3.3765 + 1.9529 λ²/(λ² − 0.14493), with λ in µm, and misses by 3.8e-04 as a root mean square. From it come the group index, n − λ dn/dλ, and the dispersion of the group velocity, λ³/(2πc²) d²n/dλ². The lattice's part, which turns the dispersion negative in the infrared, is left out.

| Wavelength (nm) | Index | Group index | Dispersion (fs²/mm) |
| --- | --- | --- | --- |
| 1064 | 2.370 | 2.509 | 923 |
| 1550 | 2.336 | 2.393 | 507 |
| 2500 | 2.319 | 2.339 | 280 |

#### Excitons

The gap is indirect, so this is the exciton between the two band edges, and not the one that light makes directly. The band structure's run gave the edges' curvatures along x, y and z, as inverse masses in units of the free electron's: 0.142, 0.178, 0.173 for holes and 0.598, 0.903, 0.777 for electrons. Their means are 0.164 and 0.759, so the reduced mass is μ = 1/(0.164 + 0.759) = 1.083. With the electronic permittivity ε = 5.33, the hydrogen model binds an exciton by 13.606 eV × μ/ε² = 519 meV, at a radius of 0.529 Å × ε/μ = 2.6 Å. That radius is under 8 Å, the least at which the model is trusted here, so the number only says that the exciton is tightly bound.

#### As a solar absorber

A film of thickness d with a mirror behind it absorbs the share 1 − exp(−2αd) of each energy in the standard spectrum AM1.5G (ASTM G173, 1000 W/m²), which gives its short-circuit current J. Its dark current is taken as the emission of a perfect absorber with its gap of 2.0846 eV, without spin–orbit coupling, at 300 K: J₀ = 2πq (kT)³ (x² + 2x + 2) exp(−x)/(h³c²) = 1.74e-29 mA/cm², with q the electron's charge and x the gap over kT. So a weak edge lowers the current, and isn't allowed to raise the open-circuit voltage, V = kT ln(J/J₀ + 1)/q. The efficiency is the greatest power on the diode's curve, J × V × the fill factor, over the sunlight's. All the sunlight above the gap would give 12.8 mA/cm² and 21.0%, which is Shockley and Queisser's limit. Defects, reflection and transport are left out.

| Thickness (nm) | J (mA/cm²) | Share of the light above the gap (%) | V (V) | Fill factor | Efficiency (%) |
| --- | --- | --- | --- | --- | --- |
| 50 | 5.99 | 47 | 1.758 | 0.924 | 9.7 |
| 100 | 7.77 | 61 | 1.765 | 0.924 | 12.7 |
| 200 | 9.05 | 71 | 1.769 | 0.925 | 14.8 |
| 500 | 10.15 | 79 | 1.772 | 0.925 | 16.6 |
| 1000 | 10.71 | 84 | 1.773 | 0.925 | 17.6 |
| 2000 | 11.05 | 86 | 1.774 | 0.925 | 18.1 |
| 5000 | 11.22 | 88 | 1.774 | 0.925 | 18.4 |

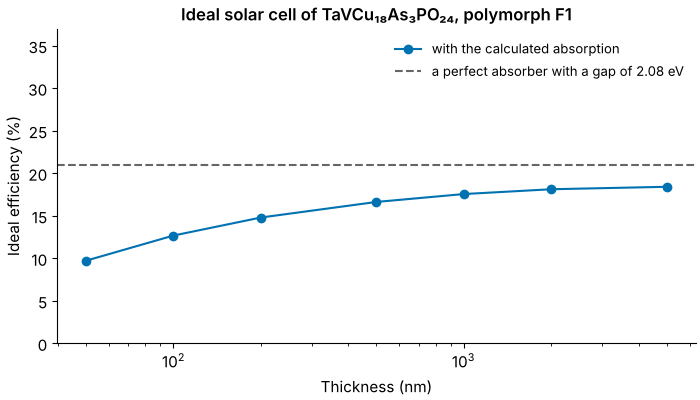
Ordering F1-7 (P1). An ideal solar cell's efficiency against the film's thickness, with two passes of the light and a perfect absorber's dark current.

#### Error bars

Each value was found again from the coarser mesh's spectrum, and with the gap raised by its own error bar. Its error bar is the root of the sum of the two changes' squares. That covers the sampling of the Brillouin zone alone. The last column has each value with r²SCAN+rVV10's own gap, and so shows how much it hangs on the functional. Neither covers excitons, local fields or the lattice's motion.

|  | Finer mesh | Coarser mesh | Gap raised by its error bar | ± | With no shift |
| --- | --- | --- | --- | --- | --- |
| Mean electronic permittivity after the shift | 5.329 | 5.322 | 5.329 | 0.007 | 6.611 |
| Least principal permittivity | 5.206 | 5.205 | 5.206 | 0.000 | 6.423 |
| Greatest principal permittivity | 5.472 | 5.456 | 5.472 | 0.016 | 6.811 |
| Mean index at 1064 nm | 2.3697 | 2.3677 | 2.3697 | 0.0020 | – |
| Birefringence at 1064 nm without local fields | 0.0634 | 0.0598 | 0.0634 | 0.0036 | – |
| Energy at which absorption first reaches 1 per µm (eV) | 2.245 | 2.228 | 2.245 | 0.016 | 1.152 |
| Absorption 0.5 eV above the least direct gap (1/µm) | 12.12 | 11.97 | 12.12 | 0.15 | 6.65 |
| Absorption 1 eV above the least direct gap (1/µm) | 21.64 | 21.60 | 21.64 | 0.04 | 13.34 |
| Ideal solar efficiency of a 500 nm film (%) | 16.63 | 16.78 | 16.63 | 0.15 | 25.29 |
| Ideal solar efficiency of a 2 µm film (%) | 18.12 | 18.27 | 18.12 | 0.14 | 27.30 |
| Solar limit of a perfect absorber with the same gap (%) | 21.01 | 21.01 | 21.01 | 0.00 | 30.68 |
| Reflectance at 589 nm (%) | 20.08 | 20.04 | 20.08 | 0.05 | 23.74 |

The error bar of HSE06's gaps is the 0.0001 eV between its two meshes, and covers the mesh alone.

### Ordering F1-1 (P1)

#### Set-up

The cell has 48 atoms, and these vectors in Å, which fix the axes x, y and z and all fractional coordinates: a₁ = (8.0051, -0.0019, -0.0039); a₂ = (-2.6371, 7.8723, -0.0034); a₃ = (-0.8939, -0.3440, 9.3489). The ground state is that of r²SCAN+rVV10 in VASP, at 600 eV on a 3×2×2 mesh, with 418 valence electrons.

```
       N       E                     dE             d eps       ncg     rms          rms(c)
DAV:   1    -0.501826097121E+03   -0.50183E+03   -0.12317E+01  6856   0.435E+01    0.357E+01
DAV:   2    -0.503908506254E+03   -0.20824E+01   -0.16665E+01  6064   0.643E+01    0.361E+01
DAV:   3    -0.501453836428E+03    0.24547E+01   -0.22529E+01  6232   0.791E+01    0.232E+01
DAV:   4    -0.501317699555E+03    0.13614E+00   -0.52133E+00  5960   0.347E+01    0.159E+01
DAV:   5    -0.499947650799E+03    0.13700E+01   -0.82601E+00  4640   0.225E+01    0.593E+00
DAV:   6    -0.499600544854E+03    0.34711E+00   -0.10526E+00  6840   0.113E+01    0.411E+00
DAV:   7    -0.499526632002E+03    0.73913E-01   -0.42780E-01  7232   0.504E+00    0.317E+00
DAV:   8    -0.499504781621E+03    0.21850E-01   -0.14926E-01  7640   0.486E+00    0.193E+00
DAV:   9    -0.499502370489E+03    0.24111E-02   -0.12248E-01  5504   0.429E+00    0.922E-01
DAV:  10    -0.499501801175E+03    0.56931E-03   -0.36275E-02  5176   0.188E+00    0.717E-01
DAV:  11    -0.499501439664E+03    0.36151E-03   -0.13861E-02  7440   0.634E-01    0.563E-01
DAV:  12    -0.499501744042E+03   -0.30438E-03   -0.20877E-03  5128   0.485E-01    0.491E-01
DAV:  13    -0.499501366391E+03    0.37765E-03   -0.21553E-03  6192   0.609E-01    0.256E-01
DAV:  14    -0.499501173729E+03    0.19266E-03   -0.14489E-03  5336   0.410E-01    0.118E-01
DAV:  15    -0.499501167002E+03    0.67275E-05   -0.57661E-04  5656   0.172E-01    0.756E-02
DAV:  16    -0.499501168332E+03   -0.13302E-05   -0.17736E-04  4872   0.893E-02    0.462E-02
DAV:  17    -0.499501172337E+03   -0.40057E-05   -0.26001E-05  2952   0.718E-02
   1 F= -.49950117E+03 E0= -.49950117E+03  d E =-.379445E-15
```

Its density was then held while many empty bands were found on other meshes. ε₂ is the sum of the squared dipoles of all the vertical transitions at each energy, broadened by Gaussians of 0.1 eV, since tetrahedra need too much memory in so large a cell. This treats electrons and holes as independent, so it has no excitons, no local fields and no transitions that need a phonon. These are the optical run's main settings.

```
ENCUT = 600
NBANDS = 382
ISMEAR = 0
SIGMA = 0.1
METAGGA = R2SCAN
LUSE_VDW = True
BPARAM = 11.95
CPARAM = 0.0093
ICHARG = 11
LOPTICS = True
OMEGAMAX = 120
NEDOS = 12001
CSHIFT = 1e-06
```

#### Convergence

On the 3×2×2 mesh VASP's real part begins with the static tensor:

```
  frequency dependent      REAL DIELECTRIC FUNCTION (independent particle, no local field effects) density-density
     E(ev)        X           Y           Z
    0.000000    6.480609    6.761796    6.546684
```

On the 4×3×3 mesh VASP's real part begins with the static tensor:

```
  frequency dependent      REAL DIELECTRIC FUNCTION (independent particle, no local field effects) density-density
     E(ev)        X           Y           Z
    0.000000    6.482914    6.812144    6.523659
```

| Mesh | Distinct points | Bands | Complete to (eV) | Least direct gap (eV) | ε₁(0) along x | Along y | Along z | Mean |
| --- | --- | --- | --- | --- | --- | --- | --- | --- |
| 3×2×2 | 8 | 384 | 23.05 | 0.976 | 6.477 | 6.759 | 6.543 | 6.593 |
| 4×3×3 | 19 | 384 | 22.76 | 0.976 | 6.480 | 6.809 | 6.521 | 6.603 |

A run is complete up to its top band's lowest level, measured from the valence top. VASP rounds the number of bands up to suit its processors, so two meshes can have unlike numbers. The finer mesh is the one used from here on. As a check, the static limit was also summed directly from the dipoles at the mesh's points, as ε = 1 + (8π e²/V) Σ w r²/ΔE, where r² is the squared dipole as a mean over x, y and z, with e² = 14.400 eV Å, V = 589.07 Å³ and w each point's weight with its spins. That gives 6.603, against 6.606 from VASP. Up to 20 eV, where both runs are complete, this sum is 6.445 on the coarser mesh and 6.455 on the finer. The table shows how this sum and the oscillator strengths build up with the transitions' energy.

| Up to (eV) | ε₁(0) so far | Electrons' worth of strength |
| --- | --- | --- |
| 1 | 1.004 | 0.00 |
| 2 | 1.799 | 0.95 |
| 3 | 2.917 | 3.90 |
| 4 | 3.775 | 8.29 |
| 5 | 4.252 | 12.35 |
| 6 | 4.597 | 16.82 |
| 7 | 4.918 | 22.62 |
| 8 | 5.209 | 29.60 |
| 10 | 5.638 | 44.30 |
| 12 | 5.934 | 59.53 |
| 14 | 6.133 | 73.78 |
| 16 | 6.275 | 87.34 |
| 18 | 6.376 | 99.79 |
| 20 | 6.455 | 111.83 |
| 22 | 6.511 | 122.41 |
| 24 | 6.550 | 131.27 |
| 26 | 6.572 | 136.97 |
| 28 | 6.584 | 140.53 |
| 30 | 6.588 | 142.16 |
| all | 6.603 | 153.09 |

A complete set of bands would give about the cell's 418 electrons, so 265 are missing, all in transitions above 22.76 eV. One electron's strength at the energy ΔE adds (4π e² ħ²/mV)/ΔE² = 2.34 eV²/ΔE² to the static permittivity. So the permittivity here is too low, by at most 265 × 2.34/22.76² = 1.20, and by less as far as those transitions lie higher.

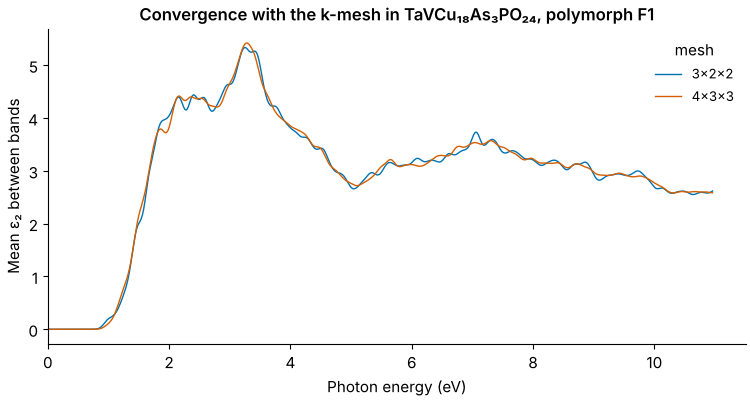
Ordering F1-1 (P1). The mean ε₂ of transitions between bands on each k-mesh, as calculated, with no shift and no further smoothing.

#### The gap

The band edges were sought on the finer mesh and in a further run at the held density, at Γ and at the band edges' own points. These are VASP's levels in eV round the gap, where the edges and the least direct gap lie.

```
 k-point     2 :      -0.3333    0.3333    0.3333
  band No.  band energies     occupation
    208       3.8264      2.00000
    209       3.8970      2.00000
    210       5.0450      0.00000
    211       5.3280      0.00000
 k-point     1 :       0.0000    0.0000    0.0000
  band No.  band energies     occupation
    208       3.7444      2.00000
    209       3.8101      2.00000
    210       4.7860      0.00000
    211       5.4074      0.00000
```

So r²SCAN+rVV10 has the valence top at (-0.333, 0.333, 0.333) and the conduction bottom at Γ, and its gap is 4.7860 − 3.8970 = 0.889 eV. The least direct gap is 0.976 eV, at Γ.

A semilocal functional tends to make gaps too narrow, so the levels were calculated again in the hybrid HSE06. A gap needs fewer k-points than a spectrum does. It was run at 500 eV on a 3×2×2 mesh, with the band edges' own points added at no weight where the mesh lacks them. r²SCAN was run first with the same settings and no rVV10, to give the starting orbitals and a gap to compare with.

```
 k-point     9 :      -0.3333    0.3333    0.3333
  band No.  band energies     occupation
    208       3.8559      2.00000
    209       3.9266      2.00000
    210       5.0800      0.00000
    211       5.3614      0.00000
 k-point     1 :       0.0000    0.0000    0.0000
  band No.  band energies     occupation
    208       3.7737      2.00000
    209       3.8398      2.00000
    210       4.8277      0.00000
    211       5.4373      0.00000
```

Its gap is 4.8277 − 3.9266 = 0.901 eV, and its least direct gap among these few points 0.988 eV. The hybrid then took these settings and cycles.

```
ENCUT = 500
NBANDS = 240
GGA = PE
LHFCALC = True
HFSCREEN = 0.20787
PRECFOCK = Fast
```

```
       N       E                     dE             d eps       ncg     rms          rms(c)
DAV:   1    -0.337884099472E+03   -0.33788E+03   -0.96401E+00  6752   0.263E+01    0.980E+01
DAV:   2    -0.337655692481E+03    0.22841E+00   -0.42842E+00  6672   0.173E+01    0.961E+01
DAV:   3    -0.337695350896E+03   -0.39658E-01   -0.72622E-01  7856   0.507E+00    0.972E+01
DAV:   4    -0.337669667706E+03    0.25683E-01   -0.13512E-01  7536   0.307E+00    0.805E+01
DAV:   5    -0.337666737624E+03    0.29301E-02   -0.41735E-02  7456   0.123E+00    0.668E+01
DAV:   6    -0.337660424507E+03    0.63131E-02   -0.70899E-03  5440   0.847E-01    0.535E+01
DAV:   7    -0.337658587095E+03    0.18374E-02   -0.19493E-03  3680   0.326E-01    0.421E+01
DAV:   8    -0.337657169132E+03    0.14180E-02   -0.12267E-03  3200   0.410E-01    0.330E+01
DAV:   9    -0.337656629839E+03    0.53929E-03   -0.15770E-03  2864   0.177E-01    0.258E+01
DAV:  10    -0.337656336983E+03    0.29286E-03   -0.66365E-04  2592   0.209E-01
   1 F= -.33765634E+03 E0= -.33765634E+03  d E =-.254538E-14
```

These are its levels at every point that was run.

```
 k-point     1 :       0.0000    0.0000    0.0000
  band No.  band energies     occupation
    208       2.9155      2.00000
    209       2.9937      2.00000
    210       5.1413      0.00000
    211       5.7027      0.00000
 k-point     2 :       0.3333    0.0000    0.0000
  band No.  band energies     occupation
    208       2.9272      2.00000
    209       2.9476      2.00000
    210       5.3936      0.00000
    211       5.6648      0.00000
 k-point     3 :       0.0000    0.5000    0.0000
  band No.  band energies     occupation
    208       2.9486      2.00000
    209       2.9798      2.00000
    210       5.4500      0.00000
    211       5.6007      0.00000
 k-point     4 :       0.3333    0.5000    0.0000
  band No.  band energies     occupation
    208       2.9854      2.00000
    209       3.0613      2.00000
    210       5.3984      0.00000
    211       5.6884      0.00000
 k-point     5 :       0.0000    0.0000    0.5000
  band No.  band energies     occupation
    208       3.0104      2.00000
    209       3.0815      2.00000
    210       5.3216      0.00000
    211       5.6549      0.00000
 k-point     6 :       0.3333    0.0000    0.5000
  band No.  band energies     occupation
    208       2.9201      2.00000
    209       2.9765      2.00000
    210       5.4651      0.00000
    211       5.6914      0.00000
 k-point     7 :       0.0000    0.5000    0.5000
  band No.  band energies     occupation
    208       2.9532      2.00000
    209       2.9869      2.00000
    210       5.5216      0.00000
    211       5.6614      0.00000
 k-point     8 :       0.3333    0.5000    0.5000
  band No.  band energies     occupation
    208       3.0112      2.00000
    209       3.0595      2.00000
    210       5.4391      0.00000
    211       5.6382      0.00000
 k-point     9 :      -0.3333    0.3333    0.3333
  band No.  band energies     occupation
    208       3.0263      2.00000
    209       3.0915      2.00000
    210       5.4020      0.00000
    211       5.6480      0.00000
```

The valence top lies at (-0.333, 0.333, 0.333) and the conduction bottom at Γ, so the gap is 5.1413 − 3.0915 = 2.050 eV. Among these points the least direct gap is 2.148 eV, at Γ. At the same settings the hybrid thus changes the gap by +1.149 eV. Those settings, with no rVV10, a lower cutoff and fewer points, take the gap from r²SCAN+rVV10's 0.889 to 0.901 eV, which no error bar here covers. Against the gap of the spectrum's own bands, HSE06's lies 2.0498 − 0.8890 = 1.1608 eV higher. Moving all their empty levels up by that puts their least direct gap at 0.976 + 1.161 = 2.14 eV.

For an error bar both were run again on a 2×2×2 mesh. First r²SCAN, then HSE06:

```
 k-point     9 :      -0.3333    0.3333    0.3333
  band No.  band energies     occupation
    208       3.8560      2.00000
    209       3.9268      2.00000
    210       5.0800      0.00000
    211       5.3613      0.00000
 k-point     1 :       0.0000    0.0000    0.0000
  band No.  band energies     occupation
    208       3.7738      2.00000
    209       3.8400      2.00000
    210       4.8277      0.00000
    211       5.4373      0.00000
```

```
 k-point     9 :      -0.3333    0.3333    0.3333
  band No.  band energies     occupation
    208       3.0262      2.00000
    209       3.0914      2.00000
    210       5.4019      0.00000
    211       5.6479      0.00000
 k-point     1 :       0.0000    0.0000    0.0000
  band No.  band energies     occupation
    208       2.9155      2.00000
    209       2.9937      2.00000
    210       5.1415      0.00000
    211       5.7026      0.00000
```

Here the gaps are 4.8277 − 3.9268 = 0.901 eV and 5.1415 − 3.0914 = 2.050 eV, so the hybrid's change is +1.149 eV. HSE06's gaps on the two meshes differ by |2.0498 − 2.0501| = 0.0003 eV.

Spin–orbit coupling was left out, since no p, d or f shell of arsenic or a heavier element makes up 5% of either band edge.

#### Which transitions are allowed

A transition's oscillator strength along an axis is f = ΔE |r|² / (ħ²/2m), with r the dipole between its two states, read from VASP's file WAVEDER. It is added up over degenerate levels, for one spin. ħ²/2m is 3.810 eV Å². Here and below, physical constants are CODATA's. V1 is the highest filled band and C1 the lowest empty one. Here a transition counts as allowed if f reaches 0.05 along some axis, as forbidden if it stays under 0.001, and as weak in between. These are the lowest at the points of the further run, among those from at most the 11 highest filled bands to at most the 7 lowest empty ones, with r²SCAN+rVV10's own energies.

At Γ:

| ΔE (eV) | From | To | r² along x, y, z (Å²) | f along x | f along y | f along z | Kind |
| --- | --- | --- | --- | --- | --- | --- | --- |
| 0.976 | V1 (Cu d 77% and O p 16%) | C1 (Cu d 54%, O p 14% and O s 12%) | 0.0510, 0.0211, 0.3053 | 0.0131 | 0.0054 | 0.0782 | allowed |
| 1.042 | V2 (Cu d 79% and O p 15%) | C1 (Cu d 54%, O p 14% and O s 12%) | 0.0988, 0.0807, 0.0000 | 0.0270 | 0.0221 | 0.0000 | weak |
| 1.066 | V3 (Cu d 75% and O p 15%) | C1 (Cu d 54%, O p 14% and O s 12%) | 0.0015, 0.0001, 0.0060 | 0.0004 | 0.0000 | 0.0017 | weak |
| 1.133 | V4 (Cu d 80% and O p 12%) | C1 (Cu d 54%, O p 14% and O s 12%) | 0.0705, 0.0001, 0.3046 | 0.0210 | 0.0000 | 0.0906 | allowed |
| 1.218 | V5 (Cu d 78% and O p 14%) | C1 (Cu d 54%, O p 14% and O s 12%) | 0.0716, 0.0002, 0.0082 | 0.0229 | 0.0001 | 0.0026 | weak |
| 1.278 | V6 (Cu d 82% and O p 11%) | C1 (Cu d 54%, O p 14% and O s 12%) | 0.0005, 0.0002, 0.0062 | 0.0002 | 0.0001 | 0.0021 | weak |
| 1.317 | V7 (Cu d 80% and O p 14%) | C1 (Cu d 54%, O p 14% and O s 12%) | 0.0209, 0.0010, 0.0499 | 0.0072 | 0.0003 | 0.0173 | weak |
| 1.419 | V8 (Cu d 81% and O p 13%) | C1 (Cu d 54%, O p 14% and O s 12%) | 0.0154, 0.0003, 0.0119 | 0.0057 | 0.0001 | 0.0044 | weak |
| 1.461 | V9 (Cu d 82% and O p 13%) | C1 (Cu d 54%, O p 14% and O s 12%) | 0.0000, 0.0087, 0.0508 | 0.0000 | 0.0033 | 0.0195 | weak |
| 1.490 | V10 (Cu d 84% and O p 10%) | C1 (Cu d 54%, O p 14% and O s 12%) | 0.0025, 0.0351, 0.0068 | 0.0010 | 0.0138 | 0.0027 | weak |
| 1.524 | V11 (Cu d 84%) | C1 (Cu d 54%, O p 14% and O s 12%) | 0.0006, 0.0101, 0.0030 | 0.0003 | 0.0040 | 0.0012 | weak |
| 1.597 | V1 (Cu d 77% and O p 16%) | C2 (V d 32%, Cu d 29% and O p 16%) | 0.0026, 0.0235, 0.0017 | 0.0011 | 0.0098 | 0.0007 | weak |

At (-0.333, 0.333, 0.333):

| ΔE (eV) | From | To | r² along x, y, z (Å²) | f along x | f along y | f along z | Kind |
| --- | --- | --- | --- | --- | --- | --- | --- |
| 1.148 | V1 (Cu d 77% and O p 17%) | C1 (Cu d 44%, O p 18% and Cu s 12%) | 0.0812, 0.0007, 0.0123 | 0.0245 | 0.0002 | 0.0037 | weak |
| 1.219 | V2 (Cu d 77% and O p 16%) | C1 (Cu d 44%, O p 18% and Cu s 12%) | 0.0580, 0.1156, 0.0039 | 0.0186 | 0.0370 | 0.0013 | weak |
| 1.363 | V3 (Cu d 78% and O p 14%) | C1 (Cu d 44%, O p 18% and Cu s 12%) | 0.1559, 0.0099, 0.0241 | 0.0558 | 0.0035 | 0.0086 | allowed |
| 1.431 | V1 (Cu d 77% and O p 17%) | C2 (Cu d 34%, V d 22% and O p 18%) | 0.1036, 0.0242, 0.0793 | 0.0389 | 0.0091 | 0.0298 | weak |
| 1.447 | V4 (Cu d 79% and O p 13%) | C1 (Cu d 44%, O p 18% and Cu s 12%) | 0.0094, 0.3863, 0.0135 | 0.0036 | 0.1467 | 0.0051 | allowed |
| 1.500 | V5 (Cu d 80% and O p 14%) | C1 (Cu d 44%, O p 18% and Cu s 12%) | 0.0385, 0.0457, 0.0116 | 0.0152 | 0.0180 | 0.0046 | weak |
| 1.502 | V2 (Cu d 77% and O p 16%) | C2 (Cu d 34%, V d 22% and O p 18%) | 0.0013, 0.2110, 0.0037 | 0.0005 | 0.0832 | 0.0014 | allowed |
| 1.589 | V6 (Cu d 81% and O p 12%) | C1 (Cu d 44%, O p 18% and Cu s 12%) | 0.0899, 0.0500, 0.0378 | 0.0375 | 0.0209 | 0.0158 | weak |
| 1.619 | V7 (Cu d 82% and O p 12%) | C1 (Cu d 44%, O p 18% and Cu s 12%) | 0.0173, 0.0406, 0.0491 | 0.0073 | 0.0173 | 0.0208 | weak |
| 1.633 | V8 (Cu d 82% and O p 11%) | C1 (Cu d 44%, O p 18% and Cu s 12%) | 0.1001, 0.0046, 0.0063 | 0.0429 | 0.0020 | 0.0027 | weak |
| 1.636 | V1 (Cu d 77% and O p 17%) | C3 (V d 52%, O p 17% and Cu d 17%) | 0.0236, 0.0129, 0.0129 | 0.0101 | 0.0056 | 0.0055 | weak |
| 1.646 | V3 (Cu d 78% and O p 14%) | C2 (Cu d 34%, V d 22% and O p 18%) | 0.0261, 0.0496, 0.1250 | 0.0113 | 0.0214 | 0.0540 | allowed |

The lowest transition, at Γ, goes from Cu d 77% and O p 16% to Cu d 54%, O p 14% and O s 12%. It is allowed, with f = 0.078 along z.

#### The spectrum

These are rows of VASP's imaginary part, every 0.1 eV and then every 0.5, on the 4×3×3 mesh, from just under the gap, before any shift.

```
  frequency dependent IMAGINARY DIELECTRIC FUNCTION (independent particle, no local field effects) density-density
     E(ev)      X         Y         Z
    0.700000    0.000008    0.000004    0.000046
    0.800000    0.000861    0.000567    0.004267
    0.900000    0.016046    0.015200    0.056242
    1.000000    0.081130    0.085155    0.158553
    1.100000    0.288541    0.206350    0.347349
    1.200000    0.695479    0.574750    0.552147
    1.300000    1.018328    1.038282    0.786684
    1.400000    1.585511    1.735361    1.163584
    1.500000    1.982919    2.647072    1.835479
    1.600000    2.062669    3.012238    2.718214
    1.700000    2.503270    3.477595    3.611468
    1.800000    2.769377    4.325434    3.989722
    1.900000    2.916727    4.614777    3.768857
    2.000000    3.514334    4.422606    3.556396
    2.100000    4.128208    4.739201    4.061192
    2.200000    4.039264    4.485107    4.620340
    2.300000    4.216495    4.284413    4.506166
    2.400000    4.620028    4.274672    4.291919
    2.500000    5.030402    4.062911    4.059640
    2.600000    5.151515    3.968005    3.829955
    2.700000    4.668403    4.013052    3.981789
    2.800000    4.186034    4.197890    4.271025
    2.900000    4.121953    4.542166    4.496703
    3.000000    4.459892    4.724817    4.767124
    3.100000    4.764812    5.061210    4.948288
    3.200000    5.074623    5.495042    5.225415
    3.300000    5.270306    5.656121    5.324795
    3.400000    5.138865    5.492659    5.017646
    3.500000    4.806008    4.995803    4.603211
    3.600000    4.412085    4.655910    4.379400
    3.700000    4.285315    4.253314    4.155669
    3.800000    4.125013    4.123583    3.883675
    3.900000    4.115088    4.053409    3.683827
    4.000000    4.118002    3.859612    3.594637
    4.100000    4.034386    3.653499    3.638363
    4.200000    4.071106    3.485450    3.610305
    4.300000    3.914264    3.400305    3.517625
    4.400000    3.716415    3.296057    3.405962
    4.500000    3.670459    3.200872    3.390181
    4.600000    3.379026    3.027834    3.209001
    4.700000    3.180444    2.952450    3.020241
    4.800000    3.158770    2.853742    2.851809
    4.900000    3.027304    2.638095    2.820435
    5.000000    2.854711    2.647421    2.802733
    5.100000    2.722340    2.727206    2.726201
    5.200000    2.717979    2.860405    2.704662
    5.300000    2.808359    2.938135    2.761083
    5.400000    2.916937    2.959957    2.963878
    5.500000    3.033665    3.047721    3.164826
    5.600000    3.129036    3.143711    3.268389
    5.700000    3.096402    3.177436    3.244295
    5.800000    2.954842    3.301948    2.989704
    5.900000    2.991072    3.433294    2.895666
    6.000000    3.015816    3.435960    2.921636
    6.100000    3.022001    3.286188    2.960295
    6.200000    3.060608    3.179539    3.063601
    6.300000    3.063589    3.310359    3.177631
    6.400000    3.068235    3.624988    3.133103
    6.500000    2.996161    3.780192    3.095118
    6.600000    3.030735    3.786077    3.027240
    6.700000    3.141873    3.894909    3.149074
    6.800000    3.157084    3.965889    3.268852
    6.900000    3.217145    3.972296    3.180578
    7.000000    3.291867    4.093812    3.202302
    7.100000    3.269251    4.024200    3.260647
    7.200000    3.203421    3.953025    3.373765
    7.300000    3.182902    4.066436    3.483358
    7.400000    3.123939    3.940541    3.439327
    7.500000    3.095223    3.804213    3.425923
    7.600000    3.115570    3.747341    3.297743
    7.700000    3.216015    3.565551    3.201070
    7.800000    3.147512    3.423403    3.141931
    7.900000    3.106542    3.395690    3.153213
    8.000000    3.123815    3.379030    3.177720
    8.100000    2.987101    3.336532    3.158607
    8.200000    2.929706    3.383560    3.143065
    8.300000    2.985910    3.343949    3.091776
    8.400000    3.033062    3.309810    3.105486
    8.500000    2.942694    3.275356    3.045570
    8.600000    2.868807    3.326765    2.987876
    8.700000    2.934125    3.463082    2.994758
    8.800000    2.954095    3.441518    2.926077
    8.900000    2.985585    3.390060    2.811158
    9.000000    2.897408    3.293199    2.743102
    9.100000    2.803864    3.261144    2.689157
    9.200000    2.796583    3.181230    2.761245
    9.300000    2.785037    3.127703    2.865072
    9.400000    2.843468    3.086213    2.931329
    9.500000    2.892840    2.974979    2.937378
    9.600000    2.861292    2.951311    2.863943
    9.700000    2.861701    2.969191    2.848333
    9.800000    2.881167    2.864899    2.928875
    9.900000    2.841609    2.791529    2.905458
   10.000000    2.771984    2.742526    2.803617
   10.100000    2.689334    2.694976    2.752919
   10.200000    2.616030    2.642625    2.645409
   10.300000    2.578238    2.529544    2.637413
   10.400000    2.635174    2.490172    2.671348
   10.500000    2.618755    2.517080    2.676624
   10.600000    2.609143    2.523187    2.666847
   10.700000    2.569630    2.537279    2.696741
   10.800000    2.537730    2.541753    2.727569
   10.900000    2.474596    2.598257    2.699833
   11.000000    2.464554    2.679414    2.594358
   11.500000    2.383251    2.431447    2.622136
   12.000000    2.363333    2.223207    2.299083
   12.500000    2.018200    2.027217    2.172744
   13.000000    1.915363    1.881440    2.252063
   13.500000    1.835272    1.825222    2.123152
   14.000000    1.872731    1.757131    1.947120
   14.500000    1.808561    1.712409    1.754757
   15.000000    1.764885    1.637601    1.603670
   15.500000    1.631329    1.576979    1.448775
   16.000000    1.519845    1.414731    1.353559
   16.500000    1.474876    1.339893    1.327338
   17.000000    1.362087    1.332088    1.330970
   17.500000    1.336709    1.317124    1.288944
   18.000000    1.240123    1.273477    1.272122
   18.500000    1.223472    1.251246    1.230292
   19.000000    1.225860    1.170796    1.145025
   19.500000    1.151016    1.089134    1.098801
   20.000000    1.056776    1.069390    0.999211
   20.500000    0.976475    0.949975    0.935243
   21.000000    0.930546    0.947083    0.883683
   21.500000    0.901162    0.880138    0.843810
   22.000000    0.844260    0.814875    0.793586
   22.500000    0.785501    0.748752    0.761788
```

Every transition under 30 eV was moved up by the 1.161 eV that brings the gap to HSE06's, with its dipole kept, and ε₁ was found again. That takes the mean static permittivity from 6.60 to 5.33, with principal values from 5.19 to 5.50.

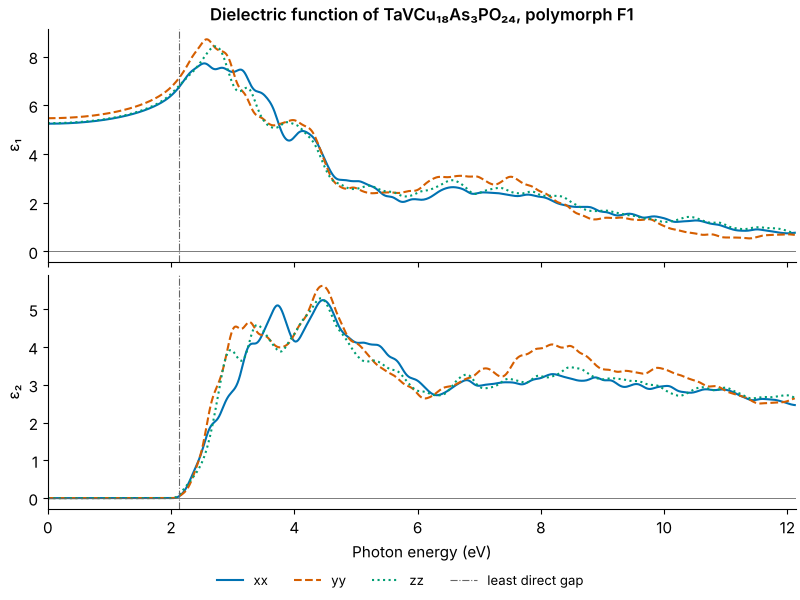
Ordering F1-1 (P1). The real (top) and imaginary (bottom) diagonal parts of the dielectric tensor from independent transitions in r²SCAN+rVV10, moved up by 1.16 eV to HSE06's gap, smoothed by 0.05 eV.

The table gives the tensor that results, in the axes above, each value as a mean over 0.02 eV. The complex index is n + ik = √ε, the absorption coefficient is α = 4πk/λ, and the reflectance face on is |(√ε − 1)/(√ε + 1)|². In the table n, k and α are those of the mean of the tensor's diagonal, and R is the mean over its three principal polarisations.

| Energy (eV) | ε₁ xx | ε₁ yy | ε₁ zz | ε₁ xy | ε₁ xz | ε₁ yz | ε₂ xx | ε₂ yy | ε₂ zz | ε₂ xy | ε₂ xz | ε₂ yz | n | k | α (1/µm) | R (%) |
| --- | --- | --- | --- | --- | --- | --- | --- | --- | --- | --- | --- | --- | --- | --- | --- | --- |
| 0.0 | 5.24 | 5.47 | 5.26 | -0.08 | 0.03 | 0.04 | 0.00 | 0.00 | 0.00 | 0.00 | 0.00 | 0.00 | 2.308 | 0.000 | 0.00 | 15.6 |
| 0.5 | 5.29 | 5.52 | 5.31 | -0.08 | 0.03 | 0.04 | 0.00 | 0.00 | 0.00 | 0.00 | 0.00 | 0.00 | 2.318 | 0.000 | 0.00 | 15.8 |
| 1.0 | 5.44 | 5.68 | 5.46 | -0.09 | 0.04 | 0.04 | 0.00 | 0.00 | 0.00 | 0.00 | 0.00 | 0.00 | 2.351 | 0.000 | 0.00 | 16.2 |
| 1.2 | 5.53 | 5.79 | 5.56 | -0.09 | 0.05 | 0.05 | 0.00 | 0.00 | 0.00 | 0.00 | 0.00 | 0.00 | 2.372 | 0.000 | 0.00 | 16.6 |
| 1.3 | 5.59 | 5.85 | 5.62 | -0.09 | 0.05 | 0.05 | 0.00 | 0.00 | 0.00 | 0.00 | 0.00 | 0.00 | 2.385 | 0.000 | 0.00 | 16.7 |
| 1.4 | 5.66 | 5.93 | 5.69 | -0.10 | 0.05 | 0.05 | 0.00 | 0.00 | 0.00 | 0.00 | 0.00 | 0.00 | 2.399 | 0.000 | 0.00 | 16.9 |
| 1.5 | 5.73 | 6.01 | 5.77 | -0.10 | 0.06 | 0.05 | 0.00 | 0.00 | 0.00 | 0.00 | 0.00 | 0.00 | 2.416 | 0.000 | 0.00 | 17.2 |
| 1.6 | 5.82 | 6.11 | 5.86 | -0.11 | 0.06 | 0.05 | 0.00 | 0.00 | 0.00 | 0.00 | 0.00 | 0.00 | 2.435 | 0.000 | 0.00 | 17.5 |
| 1.7 | 5.93 | 6.22 | 5.97 | -0.11 | 0.07 | 0.05 | 0.00 | 0.00 | 0.00 | 0.00 | 0.00 | 0.00 | 2.458 | 0.000 | 0.00 | 17.8 |
| 1.8 | 6.05 | 6.36 | 6.10 | -0.12 | 0.08 | 0.06 | 0.00 | 0.00 | 0.00 | 0.00 | 0.00 | 0.00 | 2.484 | 0.000 | 0.00 | 18.1 |
| 1.9 | 6.20 | 6.53 | 6.25 | -0.13 | 0.10 | 0.06 | 0.00 | 0.00 | 0.00 | 0.00 | 0.00 | 0.00 | 2.515 | 0.000 | 0.00 | 18.6 |
| 2.0 | 6.39 | 6.74 | 6.47 | -0.15 | 0.13 | 0.06 | 0.00 | 0.00 | 0.00 | 0.00 | 0.00 | 0.00 | 2.555 | 0.000 | 0.00 | 19.1 |
| 2.1 | 6.65 | 7.02 | 6.72 | -0.18 | 0.15 | 0.07 | 0.00 | 0.00 | 0.00 | 0.00 | 0.00 | 0.00 | 2.607 | 0.000 | 0.00 | 19.8 |
| 2.2 | 6.98 | 7.35 | 6.99 | -0.16 | 0.18 | 0.10 | 0.14 | 0.12 | 0.22 | -0.07 | 0.06 | -0.02 | 2.666 | 0.030 | 0.66 | 20.7 |
| 2.3 | 7.35 | 7.81 | 7.25 | -0.14 | 0.22 | 0.14 | 0.44 | 0.31 | 0.44 | -0.05 | 0.15 | -0.02 | 2.734 | 0.073 | 1.70 | 21.6 |
| 2.4 | 7.52 | 8.20 | 7.50 | -0.21 | 0.16 | 0.19 | 0.82 | 0.78 | 0.63 | -0.01 | 0.28 | 0.03 | 2.785 | 0.134 | 3.25 | 22.3 |
| 2.5 | 7.73 | 8.55 | 7.84 | -0.34 | -0.02 | 0.16 | 1.21 | 1.21 | 0.92 | -0.12 | 0.33 | 0.08 | 2.842 | 0.196 | 4.97 | 23.2 |
| 2.6 | 7.69 | 8.79 | 8.21 | -0.22 | -0.21 | 0.21 | 1.80 | 2.17 | 1.39 | -0.33 | 0.19 | 0.06 | 2.886 | 0.310 | 8.16 | 24.0 |
| 2.7 | 7.43 | 8.36 | 8.46 | -0.07 | -0.16 | 0.33 | 2.01 | 2.81 | 2.14 | -0.24 | -0.09 | 0.17 | 2.871 | 0.404 | 11.06 | 24.2 |
| 2.8 | 7.57 | 8.23 | 8.34 | -0.12 | 0.11 | 0.28 | 2.19 | 3.14 | 3.09 | -0.26 | -0.18 | 0.51 | 2.878 | 0.488 | 13.84 | 24.6 |
| 2.9 | 7.47 | 8.17 | 7.64 | -0.05 | 0.32 | -0.24 | 2.65 | 3.79 | 3.87 | -0.28 | -0.05 | 0.53 | 2.850 | 0.603 | 17.73 | 25.0 |
| 3.0 | 7.33 | 7.48 | 6.81 | 0.01 | 0.45 | -0.21 | 2.83 | 4.58 | 3.94 | -0.26 | 0.16 | 0.07 | 2.770 | 0.683 | 20.77 | 24.6 |
| 3.1 | 7.48 | 6.66 | 6.50 | -0.06 | 0.34 | 0.05 | 3.07 | 4.47 | 3.63 | -0.22 | 0.45 | 0.17 | 2.712 | 0.686 | 21.56 | 23.9 |
| 3.2 | 7.39 | 6.53 | 6.74 | -0.08 | 0.21 | -0.01 | 3.82 | 4.54 | 3.66 | -0.39 | 0.50 | 0.28 | 2.725 | 0.735 | 23.85 | 24.4 |
| 3.3 | 6.74 | 5.87 | 6.65 | 0.13 | 0.16 | 0.00 | 4.13 | 4.72 | 4.36 | -0.51 | 0.62 | 0.35 | 2.665 | 0.826 | 27.63 | 24.6 |
| 3.4 | 6.55 | 5.54 | 5.86 | 0.31 | -0.03 | -0.14 | 4.06 | 4.32 | 4.64 | -0.41 | 0.78 | 0.53 | 2.586 | 0.839 | 28.92 | 23.9 |
| 3.5 | 6.48 | 5.46 | 5.35 | 0.41 | -0.27 | -0.42 | 4.41 | 4.34 | 4.43 | -0.29 | 0.81 | 0.53 | 2.550 | 0.861 | 30.55 | 23.8 |
| 3.6 | 6.17 | 5.19 | 5.12 | 0.37 | -0.49 | -0.63 | 4.74 | 4.20 | 4.17 | -0.21 | 0.77 | 0.38 | 2.501 | 0.873 | 31.87 | 23.4 |
| 3.7 | 5.63 | 5.17 | 5.04 | 0.46 | -0.72 | -0.75 | 5.16 | 4.00 | 3.96 | -0.23 | 0.79 | 0.16 | 2.463 | 0.887 | 33.28 | 23.2 |
| 3.8 | 4.81 | 5.27 | 5.22 | 0.58 | -1.19 | -0.78 | 4.98 | 3.98 | 3.83 | -0.10 | 0.54 | -0.10 | 2.424 | 0.880 | 33.89 | 22.9 |
| 3.9 | 4.49 | 5.34 | 5.34 | 0.60 | -1.25 | -0.61 | 4.48 | 4.06 | 4.13 | 0.05 | -0.05 | -0.31 | 2.413 | 0.875 | 34.57 | 22.5 |
| 4.0 | 4.68 | 5.42 | 5.22 | 0.58 | -0.97 | -0.44 | 4.08 | 4.33 | 4.32 | 0.14 | -0.38 | -0.27 | 2.424 | 0.875 | 35.48 | 22.3 |
| 4.1 | 4.98 | 5.24 | 5.10 | 0.63 | -0.77 | -0.51 | 4.25 | 4.63 | 4.65 | 0.23 | -0.44 | -0.20 | 2.441 | 0.924 | 38.40 | 23.0 |
| 4.2 | 4.91 | 5.12 | 4.79 | 0.68 | -0.71 | -0.62 | 4.59 | 4.81 | 4.82 | 0.41 | -0.50 | -0.29 | 2.428 | 0.976 | 41.56 | 23.5 |
| 4.3 | 4.72 | 4.94 | 4.55 | 0.65 | -0.59 | -0.71 | 4.87 | 5.27 | 5.06 | 0.68 | -0.66 | -0.54 | 2.416 | 1.048 | 45.68 | 24.1 |
| 4.4 | 4.33 | 4.33 | 4.05 | 0.44 | -0.43 | -0.54 | 5.22 | 5.62 | 5.32 | 0.99 | -0.72 | -0.90 | 2.355 | 1.144 | 51.00 | 24.7 |
| 4.5 | 3.73 | 3.64 | 3.39 | 0.04 | -0.31 | -0.16 | 5.25 | 5.62 | 5.22 | 1.07 | -0.77 | -1.01 | 2.240 | 1.197 | 54.59 | 24.6 |
| 4.6 | 3.21 | 2.98 | 2.93 | -0.27 | -0.10 | 0.20 | 5.05 | 5.32 | 4.87 | 1.01 | -0.85 | -0.92 | 2.117 | 1.199 | 55.92 | 23.9 |
| 4.7 | 2.93 | 2.73 | 2.81 | -0.56 | 0.12 | 0.35 | 4.60 | 4.83 | 4.48 | 0.76 | -0.79 | -0.59 | 2.031 | 1.141 | 54.37 | 22.6 |
| 4.8 | 2.95 | 2.56 | 2.69 | -0.59 | 0.33 | 0.25 | 4.35 | 4.50 | 4.31 | 0.44 | -0.67 | -0.39 | 1.988 | 1.104 | 53.69 | 21.9 |
| 4.9 | 2.89 | 2.61 | 2.56 | -0.46 | 0.45 | 0.11 | 4.23 | 4.16 | 4.04 | 0.26 | -0.39 | -0.37 | 1.952 | 1.061 | 52.67 | 20.9 |
| 5.0 | 2.89 | 2.62 | 2.56 | -0.32 | 0.31 | 0.08 | 4.09 | 4.12 | 3.80 | 0.27 | -0.17 | -0.43 | 1.939 | 1.032 | 52.32 | 20.2 |
| 5.1 | 2.86 | 2.47 | 2.62 | -0.37 | 0.19 | 0.07 | 4.13 | 3.98 | 3.63 | 0.32 | -0.15 | -0.51 | 1.921 | 1.018 | 52.64 | 19.8 |
| 5.2 | 2.72 | 2.40 | 2.72 | -0.37 | 0.14 | 0.14 | 4.07 | 3.78 | 3.60 | 0.23 | -0.13 | -0.54 | 1.904 | 1.004 | 52.89 | 19.4 |
| 5.3 | 2.64 | 2.38 | 2.65 | -0.28 | 0.08 | 0.19 | 4.06 | 3.58 | 3.66 | 0.24 | -0.12 | -0.61 | 1.885 | 0.999 | 53.65 | 19.2 |
| 5.4 | 2.41 | 2.43 | 2.52 | -0.31 | -0.04 | 0.36 | 4.04 | 3.46 | 3.58 | 0.37 | -0.17 | -0.63 | 1.856 | 0.995 | 54.47 | 19.0 |
| 5.5 | 2.24 | 2.42 | 2.45 | -0.44 | -0.02 | 0.45 | 3.79 | 3.34 | 3.45 | 0.37 | -0.32 | -0.50 | 1.820 | 0.969 | 54.04 | 18.4 |
| 5.6 | 2.25 | 2.43 | 2.46 | -0.53 | 0.07 | 0.46 | 3.71 | 3.27 | 3.39 | 0.31 | -0.39 | -0.45 | 1.813 | 0.953 | 54.08 | 18.1 |
| 5.7 | 2.05 | 2.39 | 2.32 | -0.61 | 0.17 | 0.51 | 3.59 | 3.13 | 3.35 | 0.22 | -0.42 | -0.41 | 1.774 | 0.946 | 54.65 | 17.9 |
| 5.8 | 2.03 | 2.46 | 2.24 | -0.55 | 0.30 | 0.54 | 3.28 | 2.99 | 3.13 | 0.09 | -0.44 | -0.33 | 1.746 | 0.897 | 52.71 | 16.9 |
| 5.9 | 2.16 | 2.49 | 2.28 | -0.52 | 0.48 | 0.53 | 3.17 | 2.94 | 2.95 | 0.15 | -0.33 | -0.28 | 1.748 | 0.863 | 51.63 | 16.5 |
| 6.0 | 2.13 | 2.50 | 2.42 | -0.62 | 0.49 | 0.54 | 3.12 | 2.75 | 2.82 | 0.11 | -0.15 | -0.25 | 1.744 | 0.831 | 50.56 | 16.0 |
| 6.1 | 2.12 | 2.73 | 2.50 | -0.61 | 0.47 | 0.57 | 2.95 | 2.61 | 2.83 | 0.03 | -0.05 | -0.20 | 1.756 | 0.797 | 49.29 | 15.5 |
| 6.2 | 2.21 | 2.92 | 2.52 | -0.64 | 0.42 | 0.55 | 2.79 | 2.67 | 2.76 | 0.03 | 0.03 | -0.12 | 1.774 | 0.772 | 48.53 | 15.1 |
| 6.3 | 2.39 | 3.05 | 2.64 | -0.74 | 0.40 | 0.50 | 2.71 | 2.77 | 2.71 | -0.10 | 0.07 | -0.13 | 1.807 | 0.755 | 48.24 | 15.0 |
| 6.4 | 2.54 | 3.07 | 2.76 | -0.68 | 0.40 | 0.52 | 2.75 | 2.92 | 2.71 | -0.31 | 0.16 | -0.12 | 1.836 | 0.761 | 49.38 | 15.1 |
| 6.5 | 2.63 | 3.04 | 2.91 | -0.50 | 0.30 | 0.52 | 2.85 | 2.95 | 2.83 | -0.38 | 0.28 | -0.12 | 1.859 | 0.773 | 50.95 | 15.4 |
| 6.6 | 2.65 | 3.09 | 2.93 | -0.41 | 0.14 | 0.57 | 2.97 | 2.99 | 3.05 | -0.31 | 0.29 | -0.09 | 1.879 | 0.799 | 53.47 | 15.9 |
| 6.7 | 2.60 | 3.11 | 2.79 | -0.40 | 0.06 | 0.53 | 3.06 | 3.08 | 3.21 | -0.33 | 0.22 | -0.03 | 1.877 | 0.831 | 56.40 | 16.4 |
| 6.8 | 2.47 | 3.08 | 2.59 | -0.28 | 0.01 | 0.52 | 3.15 | 3.18 | 3.30 | -0.33 | 0.18 | -0.10 | 1.860 | 0.863 | 59.51 | 16.8 |
| 6.9 | 2.33 | 3.08 | 2.34 | -0.24 | -0.04 | 0.62 | 3.02 | 3.19 | 3.14 | -0.21 | 0.11 | -0.08 | 1.822 | 0.857 | 59.90 | 16.5 |
| 7.0 | 2.42 | 3.07 | 2.39 | -0.28 | -0.02 | 0.61 | 2.96 | 3.38 | 2.92 | -0.15 | 0.02 | -0.01 | 1.828 | 0.844 | 59.91 | 16.2 |
| 7.1 | 2.42 | 2.90 | 2.51 | -0.35 | 0.04 | 0.66 | 3.00 | 3.45 | 2.90 | -0.10 | -0.01 | -0.05 | 1.827 | 0.853 | 61.40 | 16.4 |
| 7.2 | 2.41 | 2.75 | 2.56 | -0.47 | 0.07 | 0.78 | 3.01 | 3.39 | 2.93 | -0.11 | 0.00 | 0.03 | 1.818 | 0.856 | 62.44 | 16.5 |
| 7.3 | 2.40 | 2.76 | 2.61 | -0.52 | 0.07 | 0.81 | 3.04 | 3.23 | 2.99 | -0.23 | 0.02 | 0.14 | 1.819 | 0.849 | 62.78 | 16.4 |
| 7.4 | 2.35 | 2.94 | 2.60 | -0.55 | 0.09 | 0.86 | 3.07 | 3.20 | 3.13 | -0.28 | 0.02 | 0.25 | 1.833 | 0.854 | 64.08 | 16.6 |
| 7.5 | 2.31 | 3.10 | 2.44 | -0.59 | 0.10 | 0.85 | 3.06 | 3.42 | 3.17 | -0.43 | 0.05 | 0.46 | 1.840 | 0.874 | 66.46 | 16.8 |
| 7.6 | 2.26 | 2.99 | 2.40 | -0.49 | 0.07 | 0.69 | 3.05 | 3.70 | 3.11 | -0.59 | 0.06 | 0.60 | 1.832 | 0.897 | 69.10 | 16.8 |
| 7.7 | 2.30 | 2.80 | 2.36 | -0.34 | 0.08 | 0.56 | 2.99 | 3.79 | 3.07 | -0.63 | 0.04 | 0.64 | 1.818 | 0.904 | 70.54 | 16.7 |
| 7.8 | 2.35 | 2.72 | 2.46 | -0.23 | 0.08 | 0.45 | 3.08 | 3.80 | 3.04 | -0.61 | 0.07 | 0.63 | 1.825 | 0.906 | 71.65 | 16.8 |
| 7.9 | 2.28 | 2.61 | 2.45 | -0.18 | 0.05 | 0.39 | 3.16 | 3.96 | 3.23 | -0.58 | 0.08 | 0.63 | 1.827 | 0.944 | 75.55 | 17.5 |
| 8.0 | 2.25 | 2.44 | 2.29 | -0.14 | 0.04 | 0.30 | 3.16 | 3.95 | 3.24 | -0.57 | 0.06 | 0.64 | 1.801 | 0.958 | 77.67 | 17.6 |
| 8.1 | 2.19 | 2.37 | 2.28 | -0.09 | 0.02 | 0.23 | 3.25 | 4.02 | 3.18 | -0.57 | 0.06 | 0.60 | 1.795 | 0.971 | 79.70 | 17.8 |
| 8.2 | 2.06 | 2.14 | 2.29 | -0.03 | 0.01 | 0.22 | 3.29 | 4.09 | 3.23 | -0.54 | 0.05 | 0.55 | 1.776 | 0.995 | 82.72 | 18.1 |
| 8.3 | 1.95 | 1.98 | 2.28 | -0.01 | -0.02 | 0.25 | 3.24 | 3.98 | 3.29 | -0.47 | 0.02 | 0.56 | 1.752 | 1.000 | 84.16 | 18.1 |
| 8.4 | 1.89 | 1.94 | 2.21 | -0.05 | 0.00 | 0.23 | 3.20 | 3.99 | 3.44 | -0.47 | -0.05 | 0.64 | 1.745 | 1.015 | 86.41 | 18.3 |
| 8.5 | 1.84 | 1.71 | 2.00 | -0.02 | 0.06 | 0.09 | 3.16 | 4.05 | 3.47 | -0.53 | -0.08 | 0.69 | 1.712 | 1.040 | 89.57 | 18.6 |
| 8.6 | 1.83 | 1.53 | 1.89 | 0.08 | 0.14 | 0.01 | 3.11 | 3.87 | 3.44 | -0.52 | -0.05 | 0.63 | 1.678 | 1.034 | 90.10 | 18.4 |
| 8.7 | 1.83 | 1.47 | 1.72 | 0.11 | 0.16 | -0.04 | 3.10 | 3.80 | 3.39 | -0.45 | 0.04 | 0.65 | 1.657 | 1.035 | 91.29 | 18.3 |
| 8.8 | 1.84 | 1.33 | 1.66 | 0.08 | 0.12 | -0.18 | 3.14 | 3.68 | 3.25 | -0.43 | 0.09 | 0.59 | 1.633 | 1.028 | 91.69 | 18.2 |
| 8.9 | 1.70 | 1.31 | 1.65 | 0.11 | 0.06 | -0.23 | 3.22 | 3.50 | 3.18 | -0.48 | 0.07 | 0.47 | 1.612 | 1.022 | 92.21 | 18.0 |
| 9.0 | 1.62 | 1.37 | 1.68 | 0.20 | 0.10 | -0.23 | 3.11 | 3.40 | 3.13 | -0.44 | 0.04 | 0.37 | 1.601 | 1.003 | 91.51 | 17.6 |
| 9.1 | 1.61 | 1.39 | 1.68 | 0.21 | 0.12 | -0.21 | 3.13 | 3.41 | 3.17 | -0.38 | 0.09 | 0.29 | 1.605 | 1.008 | 93.01 | 17.8 |
| 9.2 | 1.48 | 1.36 | 1.60 | 0.23 | 0.08 | -0.14 | 3.07 | 3.35 | 3.17 | -0.34 | 0.12 | 0.20 | 1.581 | 1.011 | 94.25 | 17.7 |
| 9.3 | 1.48 | 1.41 | 1.55 | 0.24 | 0.07 | -0.06 | 2.95 | 3.34 | 3.15 | -0.29 | 0.10 | 0.25 | 1.575 | 0.999 | 94.17 | 17.4 |
| 9.4 | 1.56 | 1.35 | 1.49 | 0.22 | 0.08 | -0.09 | 2.94 | 3.38 | 3.12 | -0.25 | 0.13 | 0.24 | 1.571 | 1.002 | 95.42 | 17.5 |
| 9.5 | 1.54 | 1.31 | 1.48 | 0.22 | 0.04 | -0.04 | 3.01 | 3.33 | 3.09 | -0.24 | 0.18 | 0.20 | 1.565 | 1.005 | 96.74 | 17.5 |
| 9.6 | 1.42 | 1.28 | 1.40 | 0.23 | -0.05 | 0.01 | 3.02 | 3.31 | 3.10 | -0.19 | 0.19 | 0.25 | 1.548 | 1.015 | 98.77 | 17.7 |
| 9.7 | 1.38 | 1.32 | 1.34 | 0.19 | -0.11 | -0.02 | 2.90 | 3.28 | 3.02 | -0.15 | 0.12 | 0.28 | 1.532 | 1.001 | 98.37 | 17.3 |
| 9.8 | 1.45 | 1.33 | 1.34 | 0.15 | -0.10 | -0.02 | 2.88 | 3.40 | 2.99 | -0.16 | 0.03 | 0.28 | 1.542 | 1.002 | 99.58 | 17.4 |
| 9.9 | 1.42 | 1.16 | 1.27 | 0.15 | -0.06 | -0.05 | 2.95 | 3.46 | 2.99 | -0.16 | 0.02 | 0.31 | 1.528 | 1.025 | 102.87 | 17.8 |
| 10.0 | 1.37 | 1.04 | 1.20 | 0.14 | -0.07 | -0.10 | 2.96 | 3.41 | 2.87 | -0.14 | -0.02 | 0.28 | 1.502 | 1.026 | 103.97 | 17.8 |
| 10.1 | 1.26 | 0.93 | 1.23 | 0.11 | -0.01 | -0.09 | 2.97 | 3.35 | 2.78 | -0.10 | -0.05 | 0.20 | 1.481 | 1.025 | 104.94 | 17.8 |
| 10.2 | 1.20 | 0.89 | 1.28 | 0.03 | 0.04 | 0.01 | 2.84 | 3.28 | 2.71 | -0.12 | -0.03 | 0.19 | 1.462 | 1.007 | 104.07 | 17.3 |
| 10.3 | 1.24 | 0.82 | 1.38 | 0.02 | 0.04 | 0.05 | 2.81 | 3.23 | 2.71 | -0.20 | 0.01 | 0.29 | 1.464 | 0.997 | 104.09 | 17.1 |
| 10.4 | 1.24 | 0.78 | 1.43 | 0.05 | 0.01 | 0.01 | 2.78 | 3.16 | 2.80 | -0.23 | 0.00 | 0.36 | 1.463 | 0.996 | 104.94 | 17.1 |
| 10.5 | 1.28 | 0.75 | 1.39 | 0.08 | 0.05 | -0.06 | 2.80 | 3.11 | 2.89 | -0.24 | -0.04 | 0.39 | 1.464 | 1.002 | 106.61 | 17.2 |
| 10.6 | 1.26 | 0.68 | 1.29 | 0.08 | 0.11 | -0.13 | 2.87 | 3.05 | 2.94 | -0.27 | -0.02 | 0.39 | 1.453 | 1.017 | 109.23 | 17.6 |
| 10.7 | 1.17 | 0.70 | 1.19 | 0.14 | 0.13 | -0.17 | 2.89 | 2.94 | 2.91 | -0.31 | 0.05 | 0.35 | 1.433 | 1.016 | 110.23 | 17.6 |
| 10.8 | 1.12 | 0.71 | 1.17 | 0.25 | 0.11 | -0.22 | 2.85 | 2.97 | 2.84 | -0.29 | 0.09 | 0.34 | 1.424 | 1.013 | 110.92 | 17.6 |
| 10.9 | 1.09 | 0.61 | 1.20 | 0.28 | 0.09 | -0.25 | 2.87 | 2.95 | 2.88 | -0.17 | 0.13 | 0.29 | 1.418 | 1.022 | 112.95 | 17.9 |
| 11.0 | 0.99 | 0.57 | 1.09 | 0.25 | 0.05 | -0.28 | 2.87 | 2.83 | 2.94 | -0.10 | 0.16 | 0.24 | 1.396 | 1.032 | 115.03 | 18.2 |
| 11.1 | 0.91 | 0.58 | 0.97 | 0.17 | 0.00 | -0.29 | 2.82 | 2.78 | 2.86 | -0.08 | 0.17 | 0.16 | 1.370 | 1.029 | 115.78 | 18.1 |
| 11.2 | 0.86 | 0.57 | 0.95 | 0.16 | -0.04 | -0.22 | 2.73 | 2.72 | 2.79 | -0.12 | 0.14 | 0.10 | 1.351 | 1.017 | 115.41 | 17.8 |
| 11.3 | 0.85 | 0.56 | 0.90 | 0.17 | -0.07 | -0.17 | 2.67 | 2.69 | 2.70 | -0.09 | 0.11 | 0.12 | 1.335 | 1.006 | 115.23 | 17.5 |
| 11.4 | 0.86 | 0.53 | 0.96 | 0.12 | -0.06 | -0.19 | 2.59 | 2.59 | 2.63 | -0.07 | 0.08 | 0.12 | 1.323 | 0.984 | 113.70 | 17.0 |
| 11.5 | 0.92 | 0.59 | 1.00 | 0.11 | -0.07 | -0.14 | 2.60 | 2.50 | 2.65 | -0.12 | 0.08 | 0.08 | 1.333 | 0.969 | 112.95 | 16.6 |
| 11.6 | 0.88 | 0.66 | 0.99 | 0.12 | -0.09 | -0.11 | 2.63 | 2.51 | 2.68 | -0.10 | 0.05 | 0.13 | 1.338 | 0.974 | 114.56 | 16.6 |
| 11.7 | 0.85 | 0.67 | 0.96 | 0.09 | -0.06 | -0.13 | 2.61 | 2.51 | 2.66 | -0.12 | 0.00 | 0.13 | 1.332 | 0.975 | 115.56 | 16.6 |
| 11.8 | 0.80 | 0.69 | 0.96 | 0.10 | -0.02 | -0.11 | 2.61 | 2.53 | 2.68 | -0.14 | 0.02 | 0.14 | 1.332 | 0.978 | 117.02 | 16.7 |
| 11.9 | 0.76 | 0.69 | 0.92 | 0.09 | -0.03 | -0.12 | 2.56 | 2.53 | 2.71 | -0.14 | 0.06 | 0.17 | 1.324 | 0.982 | 118.41 | 16.8 |
| 12.0 | 0.74 | 0.71 | 0.84 | 0.07 | -0.08 | -0.15 | 2.51 | 2.56 | 2.73 | -0.18 | 0.03 | 0.17 | 1.318 | 0.987 | 120.01 | 16.9 |
| 12.1 | 0.77 | 0.69 | 0.75 | 0.11 | -0.03 | -0.17 | 2.46 | 2.64 | 2.66 | -0.23 | 0.00 | 0.16 | 1.308 | 0.989 | 121.26 | 17.0 |
| 12.5 | 0.59 | 0.37 | 0.71 | 0.23 | -0.05 | -0.21 | 2.51 | 2.46 | 2.66 | -0.12 | -0.03 | 0.07 | 1.258 | 1.011 | 128.15 | 18.0 |
| 13.0 | 0.54 | 0.25 | 0.42 | 0.22 | 0.04 | -0.15 | 2.36 | 2.35 | 2.44 | -0.07 | -0.01 | 0.12 | 1.188 | 1.003 | 132.16 | 18.1 |
| 13.5 | 0.39 | 0.24 | 0.47 | 0.24 | 0.00 | -0.20 | 2.12 | 2.10 | 2.24 | 0.02 | 0.04 | 0.08 | 1.130 | 0.954 | 130.50 | 17.2 |
| 14.0 | 0.47 | 0.25 | 0.50 | 0.15 | -0.01 | -0.18 | 1.88 | 1.92 | 2.14 | 0.04 | 0.09 | -0.01 | 1.101 | 0.898 | 127.47 | 15.9 |
| 14.5 | 0.47 | 0.30 | 0.28 | 0.18 | -0.01 | -0.13 | 1.84 | 1.79 | 2.24 | 0.04 | -0.03 | 0.06 | 1.082 | 0.905 | 132.94 | 16.1 |
| 15.0 | 0.48 | 0.35 | 0.17 | 0.18 | 0.00 | -0.16 | 1.91 | 1.77 | 2.01 | 0.07 | 0.04 | -0.03 | 1.063 | 0.892 | 135.60 | 16.0 |
| 15.5 | 0.40 | 0.31 | 0.07 | 0.09 | -0.05 | -0.11 | 1.86 | 1.72 | 1.88 | 0.15 | 0.05 | -0.02 | 1.024 | 0.889 | 139.63 | 16.3 |
| 16.0 | 0.37 | 0.24 | 0.08 | 0.01 | -0.08 | -0.12 | 1.74 | 1.65 | 1.66 | 0.05 | -0.01 | -0.05 | 0.982 | 0.858 | 139.06 | 16.0 |
| 16.5 | 0.23 | 0.19 | 0.06 | 0.08 | 0.00 | -0.05 | 1.71 | 1.65 | 1.51 | 0.07 | 0.03 | -0.04 | 0.947 | 0.858 | 143.46 | 16.5 |
| 17.0 | 0.20 | 0.18 | 0.13 | 0.05 | -0.04 | -0.07 | 1.64 | 1.45 | 1.38 | 0.10 | 0.01 | -0.02 | 0.913 | 0.815 | 140.40 | 15.6 |
| 17.5 | 0.21 | 0.23 | 0.19 | 0.04 | -0.05 | -0.04 | 1.49 | 1.36 | 1.32 | 0.10 | 0.01 | 0.03 | 0.899 | 0.773 | 137.08 | 14.5 |
| 18.0 | 0.17 | 0.23 | 0.24 | -0.01 | -0.04 | -0.08 | 1.44 | 1.35 | 1.29 | 0.07 | -0.02 | 0.00 | 0.891 | 0.764 | 139.33 | 14.3 |
| 18.5 | 0.18 | 0.21 | 0.22 | -0.03 | -0.01 | -0.09 | 1.37 | 1.35 | 1.32 | 0.07 | -0.04 | -0.06 | 0.884 | 0.761 | 142.66 | 14.4 |
| 19.0 | 0.19 | 0.23 | 0.23 | -0.03 | -0.01 | -0.10 | 1.30 | 1.28 | 1.26 | 0.03 | -0.04 | -0.01 | 0.870 | 0.735 | 141.53 | 13.9 |
| 19.5 | 0.17 | 0.19 | 0.18 | -0.01 | 0.01 | -0.06 | 1.23 | 1.23 | 1.24 | 0.00 | -0.01 | -0.07 | 0.844 | 0.730 | 144.33 | 14.2 |
| 20.0 | 0.21 | 0.15 | 0.12 | 0.00 | -0.02 | -0.03 | 1.18 | 1.17 | 1.19 | 0.01 | 0.00 | -0.08 | 0.823 | 0.719 | 145.70 | 14.3 |
| 20.5 | 0.14 | 0.09 | 0.11 | -0.01 | 0.01 | -0.01 | 1.17 | 1.14 | 1.10 | 0.04 | -0.02 | -0.03 | 0.792 | 0.716 | 148.84 | 14.9 |
| 21.0 | 0.09 | 0.09 | 0.07 | 0.02 | -0.01 | -0.01 | 1.08 | 1.06 | 1.03 | 0.02 | 0.00 | -0.03 | 0.757 | 0.700 | 148.93 | 15.4 |
| 21.5 | 0.05 | 0.06 | 0.07 | -0.01 | 0.02 | -0.01 | 1.02 | 0.98 | 0.97 | 0.02 | 0.00 | -0.01 | 0.725 | 0.682 | 148.62 | 15.7 |
| 22.0 | 0.10 | 0.08 | 0.08 | -0.01 | 0.01 | -0.02 | 0.94 | 0.93 | 0.91 | 0.01 | 0.00 | -0.03 | 0.713 | 0.650 | 145.01 | 15.1 |
| 22.5 | 0.04 | 0.05 | 0.07 | 0.02 | 0.02 | -0.01 | 0.93 | 0.90 | 0.89 | 0.00 | 0.01 | -0.02 | 0.694 | 0.654 | 149.07 | 15.8 |
| 23.0 | 0.05 | 0.04 | 0.06 | 0.01 | -0.01 | 0.01 | 0.89 | 0.83 | 0.82 | 0.01 | 0.01 | -0.02 | 0.670 | 0.631 | 147.04 | 15.9 |
| 23.5 | 0.05 | 0.04 | 0.08 | 0.01 | 0.00 | 0.00 | 0.80 | 0.76 | 0.76 | 0.01 | 0.01 | -0.01 | 0.646 | 0.599 | 142.60 | 15.8 |

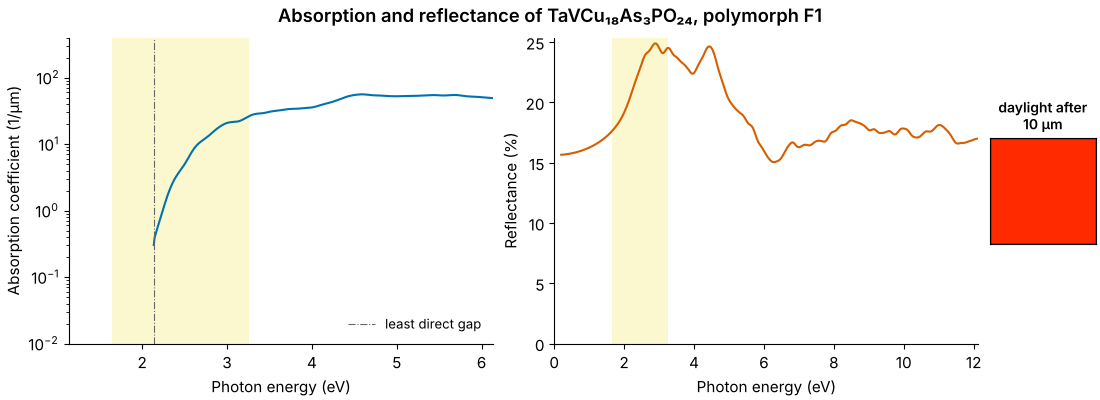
Ordering F1-1 (P1). The absorption coefficient of the mean permittivity (left), and the reflectance face on as a mean over polarisations, smoothed by 0.05 eV (middle), moved up by 1.16 eV to HSE06's gap. Yellow marks the visible range. The square is the colour of daylight after 10 µm of the crystal, with no loss to reflection.

Daylight that has passed 10 µm of the crystal has the CIELAB coordinates L* 59, a* 80, b* 101, which is orange. With no shift it has L* 0, a* 0, b* 0, which is black. Daylight and the eye are the CIE's standards, D65 and the observer of 1931.

These are the most prominent peaks of the mean ε₂ between bands below 12 eV, after smoothing by 0.1 eV. The shares are those of the transitions within 0.25 eV of each, by the shells on which they start and end.

| Energy (eV) | ε₂ | Largest shares |
| --- | --- | --- |
| 4.44 | 5.27 | Cu d → Cu d 19%, Cu d → O p 19% and Cu d → V d 17% |
| 8.42 | 3.53 | Cu d → O p 12%, O p → Cu d 10% and O p → O p 10% |

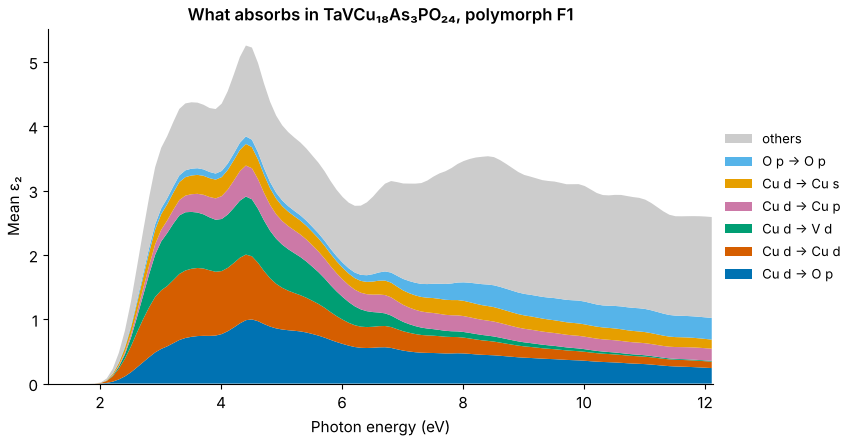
Ordering F1-1 (P1). The mean ε₂, moved up by 1.16 eV to HSE06's gap, smoothed by 0.1 eV and split by the shells on which its transitions start and end. The shares are those at the coarser mesh's points, by the states' weights in the atoms' spheres.

#### Energy loss and films

A fast electron loses energy in proportion to −Im(1/ε), which peaks at a plasmon, where ε₁ passes through zero. A peak at which ε₁ stays far from zero comes from transitions between bands, and the main plasmon can lie above the range shown. Local fields, which are left out, move such peaks, and transitions above 30 eV count here only by their static part. The curve is highest near the end of its range, and isn't reliable there, since local fields can damp such a rise strongly and the calculated bands are running out.

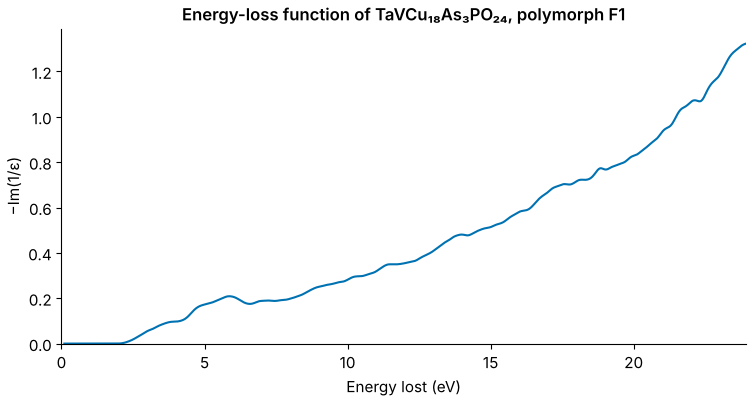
Ordering F1-1 (P1). The loss function of the mean permittivity, as fast electrons would see it at small angles, moved up by 1.16 eV to HSE06's gap, smoothed by 0.1 eV.

A free-standing film of thickness d passes the share |(1 − r²) e^(iδ) / (1 − r² e^(2iδ))|² of the light, with r = (√ε − 1)/(√ε + 1) and δ = 2π √ε d/λ. The table gives it in %, for the mean permittivity.

| Wavelength (nm) | 50 nm | 200 nm | 1000 nm |
| --- | --- | --- | --- |
| 193 | 7.2 | 0.0 | 0.0 |
| 248 | 6.2 | 0.0 | 0.0 |
| 355 | 14.7 | 0.1 | 0.0 |
| 405 | 20.6 | 0.8 | 0.0 |
| 486 | 33.0 | 14.7 | 0.1 |
| 589 | 45.5 | 65.2 | 81.8 |
| 656 | 50.7 | 47.5 | 53.6 |
| 1064 | 71.8 | 90.2 | 52.0 |
| 1550 | 84.1 | 55.0 | 99.9 |
| 2500 | 93.2 | 57.1 | 85.2 |

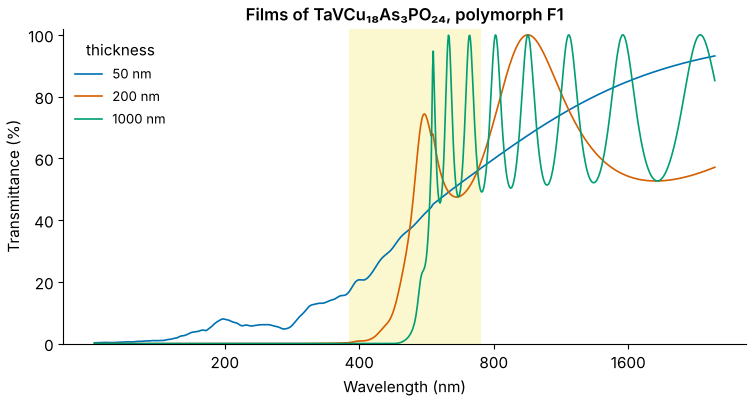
Ordering F1-1 (P1). The transmittance of free-standing films of fine grains, with their interference fringes, moved up by 1.16 eV to HSE06's gap. Yellow marks the visible range.

#### Refractive index

Under the gap the principal indices are the roots of the tensor's eigenvalues, and the birefringence is the greatest less the least. The lattice's part, which lowers the index in the infrared, is left out.

| Wavelength (nm) | Least | Middle | Greatest | Mean | Birefringence |
| --- | --- | --- | --- | --- | --- |
| 656 | 2.463 | 2.511 | 2.560 | 2.511 | 0.098 |
| 1064 | 2.334 | 2.361 | 2.408 | 2.368 | 0.074 |
| 1550 | 2.304 | 2.326 | 2.373 | 2.334 | 0.069 |
| 2500 | 2.288 | 2.309 | 2.355 | 2.318 | 0.067 |
| 5000 | 2.281 | 2.302 | 2.347 | 2.310 | 0.066 |

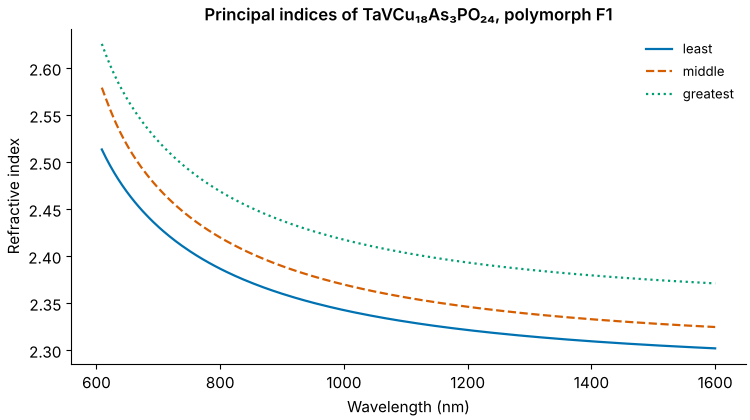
Ordering F1-1 (P1). The three principal refractive indices where the crystal doesn't absorb by direct transitions, moved up by 1.16 eV to HSE06's gap. The lattice's part is left out.

Up to 1.60 eV the mean permittivity fits Sellmeier's form n² = 3.3338 + 1.9927 λ²/(λ² − 0.13957), with λ in µm, and misses by 3.1e-04 as a root mean square. From it come the group index, n − λ dn/dλ, and the dispersion of the group velocity, λ³/(2πc²) d²n/dλ². The lattice's part, which turns the dispersion negative in the infrared, is left out.

| Wavelength (nm) | Index | Group index | Dispersion (fs²/mm) |
| --- | --- | --- | --- |
| 1064 | 2.368 | 2.503 | 892 |
| 1550 | 2.334 | 2.390 | 494 |
| 2500 | 2.318 | 2.338 | 274 |

#### Excitons

The gap is indirect, so this is the exciton between the two band edges, and not the one that light makes directly. The band structure's run gave the edges' curvatures along x, y and z, as inverse masses in units of the free electron's: 0.142, 0.236, 0.231 for holes and 0.871, 0.724, 0.819 for electrons. Their means are 0.203 and 0.805, so the reduced mass is μ = 1/(0.203 + 0.805) = 0.992. With the electronic permittivity ε = 5.33, the hydrogen model binds an exciton by 13.606 eV × μ/ε² = 476 meV, at a radius of 0.529 Å × ε/μ = 2.8 Å. That radius is under 8 Å, the least at which the model is trusted here, so the number only says that the exciton is tightly bound.

#### As a solar absorber

A film of thickness d with a mirror behind it absorbs the share 1 − exp(−2αd) of each energy in the standard spectrum AM1.5G (ASTM G173, 1000 W/m²), which gives its short-circuit current J. Its dark current is taken as the emission of a perfect absorber with its gap of 2.0498 eV, without spin–orbit coupling, at 300 K: J₀ = 2πq (kT)³ (x² + 2x + 2) exp(−x)/(h³c²) = 6.48e-29 mA/cm², with q the electron's charge and x the gap over kT. So a weak edge lowers the current, and isn't allowed to raise the open-circuit voltage, V = kT ln(J/J₀ + 1)/q. The efficiency is the greatest power on the diode's curve, J × V × the fill factor, over the sunlight's. All the sunlight above the gap would give 13.5 mA/cm² and 21.8%, which is Shockley and Queisser's limit. Defects, reflection and transport are left out.

| Thickness (nm) | J (mA/cm²) | Share of the light above the gap (%) | V (V) | Fill factor | Efficiency (%) |
| --- | --- | --- | --- | --- | --- |
| 50 | 5.53 | 41 | 1.722 | 0.923 | 8.8 |
| 100 | 7.30 | 54 | 1.729 | 0.923 | 11.7 |
| 200 | 8.80 | 65 | 1.734 | 0.923 | 14.1 |
| 500 | 10.32 | 76 | 1.738 | 0.923 | 16.6 |
| 1000 | 11.11 | 82 | 1.740 | 0.924 | 17.8 |
| 2000 | 11.57 | 86 | 1.741 | 0.924 | 18.6 |
| 5000 | 11.77 | 87 | 1.742 | 0.924 | 18.9 |

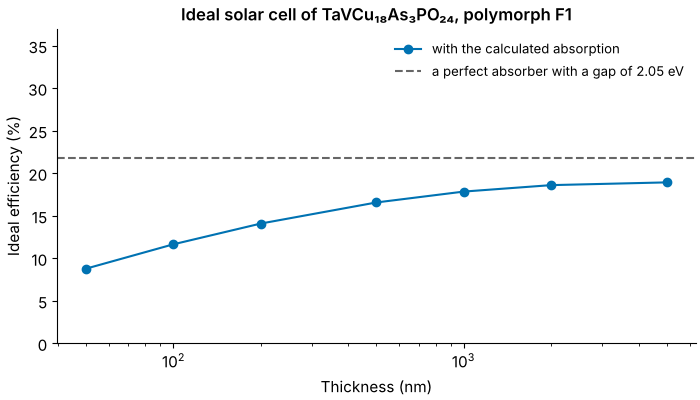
Ordering F1-1 (P1). An ideal solar cell's efficiency against the film's thickness, with two passes of the light and a perfect absorber's dark current.

#### Error bars

Each value was found again from the coarser mesh's spectrum, and with the gap raised by its own error bar. Its error bar is the root of the sum of the two changes' squares. That covers the sampling of the Brillouin zone alone. The last column has each value with r²SCAN+rVV10's own gap, and so shows how much it hangs on the functional. Neither covers excitons, local fields or the lattice's motion.

|  | Finer mesh | Coarser mesh | Gap raised by its error bar | ± | With no shift |
| --- | --- | --- | --- | --- | --- |
| Mean electronic permittivity after the shift | 5.326 | 5.320 | 5.326 | 0.006 | 6.603 |
| Least principal permittivity | 5.193 | 5.197 | 5.193 | 0.004 | 6.391 |
| Greatest principal permittivity | 5.499 | 5.469 | 5.498 | 0.030 | 6.848 |
| Mean index at 1064 nm | 2.3676 | 2.3662 | 2.3676 | 0.0014 | – |
| Birefringence at 1064 nm without local fields | 0.0737 | 0.0648 | 0.0737 | 0.0088 | – |
| Energy at which absorption first reaches 1 per µm (eV) | 2.242 | 2.212 | 2.243 | 0.031 | 1.164 |
| Absorption 0.5 eV above the least direct gap (1/µm) | 9.39 | 9.06 | 9.39 | 0.33 | 5.10 |
| Absorption 1 eV above the least direct gap (1/µm) | 21.98 | 23.42 | 21.98 | 1.45 | 13.45 |
| Ideal solar efficiency of a 500 nm film (%) | 16.57 | 16.89 | 16.55 | 0.32 | 23.54 |
| Ideal solar efficiency of a 2 µm film (%) | 18.60 | 18.85 | 18.56 | 0.25 | 26.30 |
| Solar limit of a perfect absorber with the same gap (%) | 21.75 | 21.75 | 21.75 | 0.01 | 28.90 |
| Reflectance at 589 nm (%) | 19.87 | 19.87 | 19.87 | 0.01 | 25.31 |

The error bar of HSE06's gaps is the 0.0003 eV between its two meshes, and covers the mesh alone.

### Means over the orderings

The weights are scaled to add to one: 0.502 and 0.498. The spread is the weighted standard deviation, and the error bar is the weighted mean of the orderings' own.

|  | F1-7 (P1) | F1-1 (P1) | Weighted mean | Spread |
| --- | --- | --- | --- | --- |
| Gap in r²SCAN+rVV10 (eV) | 0.93 | 0.89 | 0.91 | 0.02 |
| Least direct gap in r²SCAN+rVV10 (eV) | 1.01 | 0.98 | 0.99 | 0.02 |
| Gap in HSE06 (eV) | 2.08 | 2.05 | 2.07 ± 0.01 | 0.02 |
| Least direct gap after the shift (eV) | 2.16 | 2.14 | 2.15 ± 0.01 | 0.01 |
| Mean electronic permittivity after the shift | 5.33 | 5.33 | 5.33 ± 0.01 | 0.00 |
| Most that the missing bands could add to it, by the sum rule | 1.19 | 1.20 | 1.19 | 0.00 |
| Least principal permittivity | 5.21 | 5.19 | 5.20 ± 0.01 | 0.01 |
| Greatest principal permittivity | 5.47 | 5.50 | 5.49 ± 0.02 | 0.01 |
| Mean permittivity with no shift | 6.61 | 6.60 | 6.61 | 0.00 |
| Mean index at 1064 nm | 2.370 | 2.368 | 2.369 ± 0.002 | 0.001 |
| Birefringence at 1064 nm without local fields | 0.063 | 0.074 | 0.069 ± 0.006 | 0.005 |
| Energy at which absorption first reaches 1 per µm (eV) | 2.24 | 2.24 | 2.24 ± 0.02 | 0.00 |
| Absorption 0.5 eV above the least direct gap (1/µm) | 12.1 | 9.4 | 10.8 ± 0.2 | 1.4 |
| Absorption 1 eV above the least direct gap (1/µm) | 21.6 | 22.0 | 21.8 ± 0.7 | 0.2 |
| Exciton's radius in the hydrogen model (Å) | 2.6 | 2.8 | 2.7 | 0.1 |
| Ideal solar efficiency of a 500 nm film (%) | 16.6 | 16.6 | 16.6 ± 0.2 | 0.0 |
| Ideal solar efficiency of a 2 µm film (%) | 18.1 | 18.6 | 18.4 ± 0.2 | 0.2 |
| Solar limit of a perfect absorber with the same gap (%) | 21.0 | 21.8 | 21.4 ± 0.1 | 0.4 |
| Reflectance at 589 nm (%) | 20.1 | 19.9 | 20.0 ± 0.1 | 0.1 |

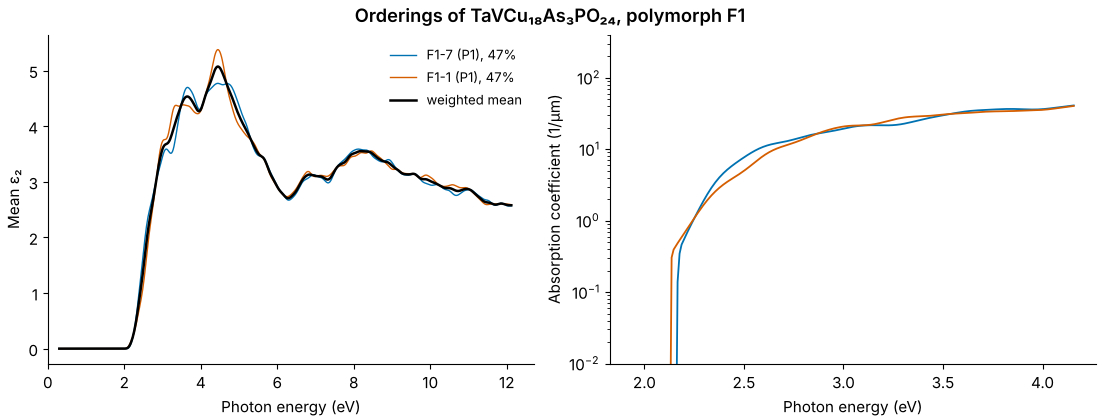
The mean ε₂ of each ordering, with the weight that it stands for at 300 K, and their weighted mean, smoothed by 0.05 eV (left), and each one's absorption near its edge (right). Any shift is each ordering's own.

### Limits

The least gap is 0.08 eV under the least direct one, and absorption between the two, which needs a phonon, is left out.

The shift rests on HSE06. Another hybrid can give another gap, which the error bars don't cover.

The exciton's radius is too small for the hydrogen model, so its binding is only a rough size.

Local fields differ between the axes, so they can change the birefringence by far more than its error bar here. A self-consistent response to a field includes them, and this spectrum doesn't.

Gaussians at a few k-points give the absorption just above the edge as separate bumps, and what they spill under the least direct gap is cut from ε₂ but kept in ε₁. So the onset and any thin film's efficiency are rough.



Further known sources of error: the limited number of empty bands.

## Carrier masses

The bands are VASP's, in r²SCAN, with a Hubbard U where the polymorph has one.

### Carrier masses of TaVCu18As3PO24 (F1)

The values are means over the orderings F1-1 (47%) and F1-7 (47%), by the shares that they stand for at 300 K. The other 6% of the polymorph is left out, and may differ. Each is treated as a perfect crystal, so the scattering by disorder among them is left out.

### Ordering F1-1

#### The bands

The cell, in Å, is the one relaxed in r²SCAN+rVV10, with 48 atoms. Tensors below are in its Cartesian frame, directions in square brackets are the nearest short multiples of its vectors, within 8°, and k-points are fractions of its reciprocal vectors.

```
    8.0051    -0.0019    -0.0039
   -2.6371     7.8723    -0.0034
   -0.8939    -0.3440     9.3489
```

The density was found in r²SCAN without spin–orbit coupling, in VASP, with plane waves to 500 eV on a 4×4×3 mesh. rVV10, which serves the forces, is left out.

VASP printed these iterations, with the energy, its change and the residuals:

```
       N       E                     dE             d eps       ncg     rms          rms(c)
DAV:   1    -0.515221955209E+03   -0.51522E+03   -0.12731E+01 22160   0.447E+01    0.318E+01
DAV:   2    -0.517390012511E+03   -0.21681E+01   -0.18029E+01 19976   0.630E+01    0.360E+01
DAV:   3    -0.513903943389E+03    0.34861E+01   -0.20236E+01 20560   0.767E+01    0.213E+01
DAV:   4    -0.513466956931E+03    0.43699E+00   -0.44498E+00 19816   0.307E+01    0.142E+01
DAV:   5    -0.512519605751E+03    0.94735E+00   -0.65510E+00 16610   0.224E+01    0.508E+00
DAV:   6    -0.512379741297E+03    0.13986E+00   -0.11664E+00 21976   0.113E+01    0.322E+00
DAV:   7    -0.512380943238E+03   -0.12019E-02   -0.38391E-01 21346   0.541E+00    0.215E+00
DAV:   8    -0.512391732405E+03   -0.10789E-01   -0.10853E-01 17864   0.313E+00    0.172E+00
DAV:   9    -0.512387091106E+03    0.46413E-02   -0.93068E-02 16228   0.327E+00    0.823E-01
DAV:  10    -0.512386803203E+03    0.28790E-03   -0.27171E-02 22856   0.158E+00    0.459E-01
DAV:  11    -0.512386771610E+03    0.31594E-04   -0.45946E-03 17784   0.510E-01    0.312E-01
DAV:  12    -0.512386769703E+03    0.19064E-05   -0.12959E-03 14512   0.384E-01    0.175E-01
DAV:  13    -0.512386758577E+03    0.11127E-04   -0.54638E-04 11608   0.288E-01    0.874E-02
DAV:  14    -0.512386773702E+03   -0.15126E-04   -0.42465E-04 11088   0.180E-01    0.514E-02
DAV:  15    -0.512386774587E+03   -0.88462E-06   -0.12275E-04  8224   0.995E-02    0.297E-02
DAV:  16    -0.512386780325E+03   -0.57384E-05   -0.70356E-05  7840   0.681E-02
   1 F= -.51238678E+03 E0= -.51238678E+03  d E =-.684765E-70
```

Transport needs the bands' slopes within a few kT of each edge, which a uniform mesh smooths over where a valley is narrow. So the levels were found on a 6×6×6 mesh. No band bends sharply enough near an edge to need a finer spacing there. The mesh has 112 distinct k-points. 27 valence and 6 conduction bands come within 1.2 eV of the edges, and BoltzTraP2 fitted each by a Fourier series that reaches 104 Å in real space. The density, the levels and the fit took 5601 s on 16 CPUs (AMD EPYC).

These are the levels in eV that VASP returned at those k-points, beginning with the nearest to either edge. V1 is the highest valence level and C1 the lowest conduction level.

| k | V3 | V2 | V1 | C1 | C2 | C3 |
| --- | --- | --- | --- | --- | --- | --- |
| (0, 0, 0) | 3.7495 | 3.7740 | 3.8400 | 4.8277 | 5.4367 | 5.5735 |
| (0.333, −0.333, −0.333) | 3.7111 | 3.8562 | 3.9269 | 5.0799 | 5.3610 | 5.5600 |
| (0.5, 0.5, 0.5) | 3.7150 | 3.8351 | 3.9260 | 5.1037 | 5.3699 | 5.5493 |
| (0.167, −0.167, −0.333) | 3.7053 | 3.8495 | 3.9247 | 5.0055 | 5.3661 | 5.5519 |
| (0.5, 0.5, 0.333) | 3.7104 | 3.8358 | 3.9228 | 5.1002 | 5.3694 | 5.5541 |
| (0.333, −0.333, −0.167) | 3.7170 | 3.8491 | 3.9218 | 5.0408 | 5.3875 | 5.5757 |
| (0.5, 0.5, 0.167) | 3.7154 | 3.8383 | 3.9189 | 5.0857 | 5.3835 | 5.5588 |
| (0.5, 0.5, 0) | 3.7209 | 3.8401 | 3.9179 | 5.0755 | 5.3977 | 5.5575 |
| (0, 0, 0.5) | 3.6928 | 3.8505 | 3.9146 | 5.0077 | 5.3538 | 5.5314 |
| (0.333, 0.5, −0.333) | 3.7264 | 3.8375 | 3.9127 | 5.1418 | 5.3238 | 5.5523 |
| (0.333, −0.333, 0.5) | 3.6985 | 3.8497 | 3.9114 | 5.0717 | 5.3652 | 5.5484 |
| (0.333, 0.5, 0.5) | 3.7167 | 3.8398 | 3.9091 | 5.1256 | 5.3603 | 5.5438 |
| (0.5, 0.333, 0.333) | 3.6898 | 3.8211 | 3.9090 | 5.1122 | 5.4420 | 5.5258 |
| (0.167, 0, −0.333) | 3.7005 | 3.8199 | 3.9081 | 5.0163 | 5.3774 | 5.5407 |
| (0.167, −0.167, 0.5) | 3.6965 | 3.8550 | 3.9081 | 5.0231 | 5.3579 | 5.5377 |
| (0.333, 0.5, −0.167) | 3.7265 | 3.8282 | 3.9081 | 5.1123 | 5.3496 | 5.5483 |
| (0.333, −0.167, −0.333) | 3.6948 | 3.8250 | 3.9078 | 5.0785 | 5.4104 | 5.5494 |
| (0, 0, 0.333) | 3.6908 | 3.8336 | 3.9071 | 4.9507 | 5.3931 | 5.5474 |
| (0.167, −0.333, −0.333) | 3.7273 | 3.8470 | 3.9069 | 5.0840 | 5.3184 | 5.5224 |
| (0.167, −0.167, −0.167) | 3.7075 | 3.8307 | 3.9065 | 4.9284 | 5.4048 | 5.5805 |
| (0.5, 0.333, 0.167) | 3.7038 | 3.8267 | 3.9036 | 5.0973 | 5.4261 | 5.5461 |
| (0.5, 0.333, 0.5) | 3.7008 | 3.8137 | 3.9018 | 5.1126 | 5.4164 | 5.5325 |
| (0.333, 0.5, 0.333) | 3.7088 | 3.8275 | 3.8996 | 5.0968 | 5.4029 | 5.5324 |
| (0.333, −0.333, 0) | 3.7192 | 3.8310 | 3.8989 | 5.0074 | 5.3968 | 5.5699 |
| (0.333, 0.5, 0) | 3.7230 | 3.8161 | 3.8986 | 5.0777 | 5.4029 | 5.5374 |
| (0.167, −0.333, −0.167) | 3.7292 | 3.8218 | 3.8981 | 5.0143 | 5.3722 | 5.5522 |
| (0.167, −0.333, 0.5) | 3.7215 | 3.8561 | 3.8962 | 5.0849 | 5.3191 | 5.5296 |
| (0.333, −0.167, −0.167) | 3.7036 | 3.8244 | 3.8958 | 5.0311 | 5.3985 | 5.5762 |
| (0, 0.167, 0.5) | 3.7052 | 3.8433 | 3.8948 | 5.0506 | 5.3291 | 5.5081 |
| (0.167, 0, 0.5) | 3.6964 | 3.8233 | 3.8941 | 5.0536 | 5.3906 | 5.5022 |
| (0.333, 0.5, 0.167) | 3.7113 | 3.8118 | 3.8936 | 5.0749 | 5.4243 | 5.5279 |
| (0, 0, 0.167) | 3.6978 | 3.8040 | 3.8731 | 4.8643 | 5.4282 | 5.5681 |
| (0, 0.167, −0.333) | 3.7007 | 3.8256 | 3.8902 | 4.9802 | 5.3658 | 5.5366 |
| (0.5, 0.333, 0) | 3.7148 | 3.8247 | 3.8898 | 5.0892 | 5.3839 | 5.5645 |
| (0.333, −0.333, 0.333) | 3.7169 | 3.8269 | 3.8891 | 5.0356 | 5.3810 | 5.5516 |
| (0, 0.167, 0.333) | 3.7082 | 3.8285 | 3.8890 | 5.0108 | 5.3718 | 5.5034 |
| (0.333, −0.167, 0.5) | 3.6815 | 3.8141 | 3.8861 | 5.0757 | 5.4397 | 5.5113 |
| (0.5, 0.333, −0.333) | 3.7024 | 3.8141 | 3.8848 | 5.1056 | 5.3741 | 5.5563 |
| (0.333, −0.333, 0.167) | 3.7239 | 3.8125 | 3.8814 | 5.0083 | 5.3894 | 5.5620 |
| (0.167, −0.333, 0.333) | 3.7008 | 3.8368 | 3.8806 | 5.0243 | 5.3655 | 5.5427 |
| (0.167, 0, −0.167) | 3.6992 | 3.8102 | 3.8803 | 4.9328 | 5.4072 | 5.5593 |
| (0, 0.167, 0) | 3.7418 | 3.7684 | 3.8395 | 4.8764 | 5.4080 | 5.5713 |
| (0.5, 0.333, −0.167) | 3.7105 | 3.8196 | 3.8778 | 5.0974 | 5.3560 | 5.5715 |
| (0.167, −0.167, 0.333) | 3.6837 | 3.8334 | 3.8770 | 4.9606 | 5.3951 | 5.5479 |
| (0.167, 0.5, −0.333) | 3.7578 | 3.7999 | 3.8736 | 5.2224 | 5.2877 | 5.4677 |
| (0.167, −0.333, 0) | 3.7362 | 3.7922 | 3.8732 | 4.9671 | 5.3968 | 5.5709 |
| (0.167, −0.167, 0) | 3.7082 | 3.8076 | 3.8610 | 4.8834 | 5.4170 | 5.5787 |
| (0.167, 0.5, 0.5) | 3.7466 | 3.8197 | 3.8717 | 5.1871 | 5.3494 | 5.4841 |
| (0.333, 0.333, 0.5) | 3.7138 | 3.8018 | 3.8703 | 5.1828 | 5.4087 | 5.5337 |
| (0, 0.167, 0.167) | 3.7114 | 3.7955 | 3.8679 | 4.9224 | 5.4017 | 5.5754 |
| (0.333, 0.333, 0.333) | 3.7089 | 3.7979 | 3.8672 | 5.1606 | 5.4319 | 5.5363 |
| (0.167, 0.5, −0.167) | 3.7476 | 3.7776 | 3.8671 | 5.1571 | 5.3184 | 5.4845 |
| (0.167, −0.333, 0.167) | 3.7246 | 3.8003 | 3.8646 | 4.9742 | 5.3939 | 5.5556 |
| (0.167, 0.5, 0.333) | 3.7197 | 3.8182 | 3.8637 | 5.1351 | 5.3972 | 5.4996 |
| (0.167, 0.167, −0.333) | 3.7269 | 3.7894 | 3.8625 | 5.0997 | 5.3611 | 5.4802 |
| (0.167, 0, 0) | 3.6961 | 3.7990 | 3.8262 | 4.8941 | 5.4181 | 5.5616 |
| (0.333, 0, −0.333) | 3.6948 | 3.7780 | 3.8619 | 5.1512 | 5.3941 | 5.5110 |
| (0.333, 0.333, −0.333) | 3.7218 | 3.8001 | 3.8606 | 5.2098 | 5.3397 | 5.5113 |
| (0.5, 0.167, 0.333) | 3.6824 | 3.7777 | 3.8601 | 5.1658 | 5.4396 | 5.5411 |
| (0.167, 0, 0.333) | 3.6863 | 3.8078 | 3.8591 | 4.9937 | 5.4248 | 5.5265 |
| (0, 0.333, 0.5) | 3.7497 | 3.8140 | 3.8589 | 5.1686 | 5.3013 | 5.4692 |
| (0, 0.333, −0.333) | 3.7312 | 3.8101 | 3.8587 | 5.0903 | 5.3524 | 5.4898 |
| (0.333, 0.333, 0.167) | 3.7037 | 3.7937 | 3.8570 | 5.1487 | 5.4090 | 5.5198 |
| (0.167, −0.167, 0.167) | 3.7421 | 3.7899 | 3.8496 | 4.8994 | 5.4137 | 5.5657 |
| (0, 0.167, −0.167) | 3.7151 | 3.8012 | 3.8565 | 4.9011 | 5.4014 | 5.5562 |
| (0.333, −0.167, 0) | 3.7040 | 3.8143 | 3.8556 | 4.9955 | 5.3941 | 5.5729 |
| (0, 0.333, 0.333) | 3.7518 | 3.7939 | 3.8550 | 5.1520 | 5.3042 | 5.4730 |
| (0.167, 0.5, 0) | 3.7199 | 3.7808 | 3.8550 | 5.1050 | 5.3553 | 5.5320 |
| (0.167, 0.167, 0.5) | 3.7293 | 3.7870 | 3.8545 | 5.1590 | 5.3434 | 5.4641 |
| (0.167, 0.5, 0.167) | 3.7084 | 3.7990 | 3.8531 | 5.1007 | 5.3907 | 5.5253 |
| (0.5, 0.167, 0.5) | 3.6882 | 3.7657 | 3.8527 | 5.1663 | 5.4297 | 5.5492 |
| (0.333, 0, 0.5) | 3.6945 | 3.7621 | 3.8497 | 5.1599 | 5.4031 | 5.5361 |
| (0.333, 0.333, −0.167) | 3.7229 | 3.7946 | 3.8496 | 5.2036 | 5.3150 | 5.4831 |
| (0.333, 0.333, 0) | 3.7137 | 3.7926 | 3.8491 | 5.1617 | 5.3655 | 5.4837 |
| (0.333, −0.167, 0.333) | 3.7068 | 3.7946 | 3.8477 | 5.0338 | 5.4182 | 5.5328 |
| (0, 0.333, 0.167) | 3.7458 | 3.7640 | 3.8470 | 5.0672 | 5.3278 | 5.5477 |
| (0.5, 0.167, 0.167) | 3.6898 | 3.7900 | 3.8448 | 5.1544 | 5.4166 | 5.5173 |
| (0, 0.5, 0.5) | 3.7826 | 3.7845 | 3.8411 | 5.2478 | 5.3388 | 5.4124 |
| (0.167, 0.333, 0.5) | 3.7497 | 3.7883 | 3.8392 | 5.2496 | 5.3276 | 5.4478 |
| (0, 0.333, −0.167) | 3.7208 | 3.7946 | 3.8391 | 5.0266 | 5.3678 | 5.5190 |
| (0, 0.5, 0.333) | 3.7487 | 3.7968 | 3.8390 | 5.2117 | 5.3430 | 5.4286 |
| (0.333, 0, −0.167) | 3.6958 | 3.7885 | 3.8370 | 5.0965 | 5.3983 | 5.5123 |
| (0.167, 0.333, −0.333) | 3.7613 | 3.7796 | 3.8363 | 5.2259 | 5.3238 | 5.4212 |
| (0.167, 0, 0.167) | 3.7254 | 3.7741 | 3.8288 | 4.9217 | 5.4165 | 5.5600 |
| (0, 0.333, 0) | 3.7165 | 3.7693 | 3.8340 | 5.0158 | 5.3474 | 5.5623 |
| (0.333, 0.167, 0.5) | 3.7056 | 3.7559 | 3.8339 | 5.2385 | 5.3454 | 5.5602 |
| (0, 0.5, 0.167) | 3.7245 | 3.7870 | 3.8335 | 5.1632 | 5.3112 | 5.4926 |
| (0.167, 0.167, −0.167) | 3.7199 | 3.7908 | 3.8328 | 5.0195 | 5.3860 | 5.5001 |
| (0.167, 0.333, 0.333) | 3.7254 | 3.7893 | 3.8307 | 5.2087 | 5.3242 | 5.5170 |
| (0, 0.5, 0) | 3.7179 | 3.7811 | 3.8298 | 5.1435 | 5.2918 | 5.5423 |
| (0.167, 0.167, 0.333) | 3.7175 | 3.7744 | 3.8293 | 5.1116 | 5.3450 | 5.5258 |
| (0.333, −0.167, 0.167) | 3.7044 | 3.7953 | 3.8274 | 4.9997 | 5.3956 | 5.5571 |
| (0.5, 0.167, −0.333) | 3.6850 | 3.7695 | 3.8259 | 5.1631 | 5.3778 | 5.5503 |
| (0.333, 0.167, −0.333) | 3.7238 | 3.7576 | 3.8258 | 5.2553 | 5.3156 | 5.4888 |
| (0.5, 0, 0.5) | 3.6995 | 3.7303 | 3.8254 | 5.2303 | 5.3593 | 5.6167 |
| (0.167, 0.333, 0.167) | 3.7285 | 3.7779 | 3.8230 | 5.1670 | 5.2908 | 5.5778 |
| (0.167, 0.333, −0.167) | 3.7550 | 3.7692 | 3.8224 | 5.1620 | 5.3231 | 5.4428 |
| (0.333, 0.167, 0.333) | 3.7037 | 3.7575 | 3.8217 | 5.2214 | 5.3173 | 5.6052 |
| (0.167, 0.333, 0) | 3.7404 | 3.7678 | 3.8182 | 5.1418 | 5.2918 | 5.5148 |
| (0.5, 0.167, 0) | 3.7014 | 3.7912 | 3.8173 | 5.1499 | 5.3731 | 5.5325 |
| (0.333, 0, 0.333) | 3.6908 | 3.7495 | 3.8163 | 5.1242 | 5.3678 | 5.5678 |
| (0.5, 0, 0.333) | 3.6973 | 3.7387 | 3.8148 | 5.2417 | 5.3291 | 5.5916 |
| (0.167, 0.167, 0.167) | 3.7189 | 3.7541 | 3.8147 | 5.0344 | 5.3399 | 5.5751 |
| (0.167, 0.167, 0) | 3.7166 | 3.7738 | 3.8073 | 4.9939 | 5.3631 | 5.5394 |
| (0.333, 0.167, 0.167) | 3.7118 | 3.7568 | 3.8049 | 5.2049 | 5.2867 | 5.5520 |
| (0.5, 0.167, −0.167) | 3.6966 | 3.7857 | 3.8016 | 5.1600 | 5.3441 | 5.5551 |
| (0.333, 0.167, −0.167) | 3.7290 | 3.7636 | 3.7980 | 5.2089 | 5.3332 | 5.4447 |
| (0.333, 0, 0) | 3.6968 | 3.7825 | 3.7974 | 5.0666 | 5.3810 | 5.5264 |
| (0.333, 0, 0.167) | 3.6881 | 3.7522 | 3.7955 | 5.0834 | 5.3533 | 5.5527 |
| (0.333, 0.167, 0) | 3.7255 | 3.7551 | 3.7931 | 5.1839 | 5.3174 | 5.4762 |
| (0.5, 0, 0.167) | 3.6995 | 3.7473 | 3.7914 | 5.2519 | 5.3011 | 5.5162 |
| (0.5, 0, 0) | 3.7108 | 3.7376 | 3.7835 | 5.2309 | 5.3354 | 5.4588 |

BoltzTraP2 returned 3.9284 eV for the valence band's top and 4.8277 eV for the conduction band's bottom. Their difference is a gap of 0.899 eV, against 0.889 eV in the run that relaxed the cell, which had rVV10 and other settings. A semilocal gap is too narrow, and a hybrid functional widens it by mixing in exact exchange. In separate runs in our DFT code, the dielectric-dependent hybrid of r²SCAN made this state's gap 1.096 eV wider than r²SCAN did, so for transport the two sides were moved that much further apart. That matters only for carriers that heat excites across it, and leaves the masses as they are.

A series can swing between its points, so 40 further k-points beside the edges were calculated and kept out of the fit:

| k | V1 calculated | V1 fitted | C1 calculated | C1 fitted |
| --- | --- | --- | --- | --- |
| (0.005, −0.012, −0.007) | 3.8403 | 3.8403 | 4.8280 | 4.8280 |
| (−0.026, −0.009, 0.019) | 3.8405 | 3.8407 | 4.8305 | 4.8307 |
| (−0.016, 0.032, −0.047) | 3.8419 | 3.8426 | 4.8314 | 4.8317 |
| (−0.068, 0.059, 0.038) | 3.8506 | 3.8499 | 4.8400 | 4.8406 |
| (0.005, −0.012, 0.159) | 3.8696 | 3.8697 | 4.8607 | 4.8607 |
| (−0.026, −0.009, 0.185) | 3.8821 | 3.8821 | 4.8751 | 4.8754 |
| (−0.016, 0.032, 0.12) | 3.8644 | 3.8637 | 4.8501 | 4.8503 |
| (−0.068, 0.059, 0.205) | 3.8981 | 3.8982 | 4.8961 | 4.8972 |
| (0.005, 0.155, −0.007) | 3.8383 | 3.8386 | 4.8710 | 4.8711 |
| (−0.026, 0.158, 0.019) | 3.8466 | 3.8462 | 4.8663 | 4.8669 |
| (−0.016, 0.199, −0.047) | 3.8396 | 3.8406 | 4.8900 | 4.8895 |
| (−0.068, 0.226, 0.038) | 3.8584 | 3.8578 | 4.9018 | 4.9007 |
| (0.171, −0.012, −0.007) | 3.8300 | 3.8294 | 4.8942 | 4.8944 |
| (0.14, −0.009, 0.019) | 3.8285 | 3.8288 | 4.8729 | 4.8742 |
| (0.15, 0.032, −0.047) | 3.8344 | 3.8337 | 4.8972 | 4.8960 |
| (0.099, 0.059, 0.038) | 3.8274 | 3.8273 | 4.8717 | 4.8713 |
| (0.171, −0.178, −0.007) | 3.8650 | 3.8647 | 4.8889 | 4.8888 |
| (0.14, −0.175, 0.019) | 3.8562 | 3.8569 | 4.8756 | 4.8757 |
| (0.15, −0.135, −0.047) | 3.8686 | 3.8670 | 4.8771 | 4.8773 |
| (0.099, −0.108, 0.038) | 3.8435 | 3.8451 | 4.8490 | 4.8499 |
| (0.171, −0.178, −0.341) | 3.9246 | 3.9244 | 5.0119 | 5.0114 |
| (0.14, −0.175, −0.315) | 3.9218 | 3.9220 | 4.9941 | 4.9940 |
| (0.15, −0.135, −0.38) | 3.9232 | 3.9228 | 5.0132 | 5.0122 |
| (0.099, −0.108, −0.295) | 3.9182 | 3.9187 | 4.9595 | 4.9606 |
| (0.338, −0.345, −0.341) | 3.9268 | 3.9268 | 5.0841 | 5.0840 |
| (0.307, −0.342, −0.315) | 3.9268 | 3.9269 | 5.0769 | 5.0762 |
| (0.317, −0.302, −0.38) | 3.9230 | 3.9231 | 5.0747 | 5.0745 |
| (0.265, −0.274, −0.295) | 3.9265 | 3.9267 | 5.0441 | 5.0439 |
| (0.338, −0.345, −0.174) | 3.9229 | 3.9229 | 5.0476 | 5.0473 |
| (0.307, −0.342, −0.148) | 3.9188 | 3.9188 | 5.0308 | 5.0303 |
| (0.317, −0.302, −0.214) | 3.9244 | 3.9246 | 5.0409 | 5.0416 |
| (0.265, −0.274, −0.129) | 3.9113 | 3.9112 | 4.9862 | 4.9866 |
| (−0.495, 0.488, 0.326) | 3.9236 | 3.9236 | 5.1006 | 5.1007 |
| (0.474, 0.491, 0.352) | 3.9221 | 3.9219 | 5.0990 | 5.0996 |
| (0.484, −0.468, 0.286) | 3.9173 | 3.9173 | 5.0932 | 5.0929 |
| (0.432, −0.441, 0.371) | 3.9153 | 3.9148 | 5.0871 | 5.0876 |
| (−0.495, 0.488, 0.493) | 3.9259 | 3.9259 | 5.1036 | 5.1037 |
| (0.474, 0.491, −0.481) | 3.9253 | 3.9253 | 5.1052 | 5.1052 |
| (0.484, −0.468, 0.453) | 3.9240 | 3.9239 | 5.1015 | 5.1017 |
| (0.432, −0.441, −0.462) | 3.9251 | 3.9248 | 5.1016 | 5.1020 |

Over all the bands, weighted by how near each level is to its edge, the root mean square miss is 1.6 meV. The series overshoots the calculated edges by 1 meV at most.

#### Valleys and band edges

A valley is a minimum of a band's distance from the gap. Minima with a barrier of under 15 meV between them count as one valley, which is placed at a point of symmetry if it holds one, and its depth is that of its lowest point. These lie within 0.3 eV of their edge. Copies are those that symmetry makes, less any that are joined in that way, and more copies or bands hold more carriers at the same energy.

| Carriers | k | Depth (eV) | Copies | Bands |
| --- | --- | --- | --- | --- |
| holes | (0.5, 0.5, 0.5) | 0.000 | 1 | 1 |
| holes | (0, 0, 0.5) | 0.065 | 1 | 1 |
| holes | (0, 0, 0) | 0.179 | 1 | 1 |
| holes | (0, 0.5, 0.5) | 0.283 | 1 | 1 |
| electrons | (0, 0, 0) | 0.000 | 1 | 1 |

The highest valence band is 0.14 eV wide among the calculated points, and the lowest conduction band 0.43 eV.

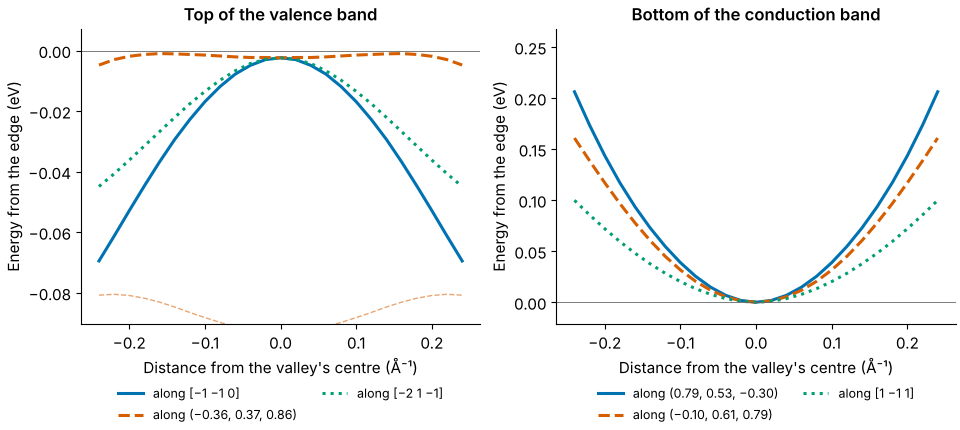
The interpolated bands of ordering F1-1 of TaVCu18As3PO24 (F1) near each edge, in r²SCAN, along the three principal axes of that side's conductivity. Thick lines are the band at the edge, and thin ones any of the next three that come into view. The two panels have their own scales.

The band at the holes' edge, in eV from that edge, through k = (0.5, 0.5, 0.5):

| Distance (Å⁻¹) | Along [−1 −1 0] | Along (−0.36, 0.37, 0.86) | Along [−2 1 −1] |
| --- | --- | --- | --- |
| −0.24 | −0.0695 | −0.0048 | −0.0449 |
| −0.22 | −0.0613 | −0.0030 | −0.0407 |
| −0.20 | −0.0529 | −0.0019 | −0.0362 |
| −0.18 | −0.0447 | −0.0013 | −0.0315 |
| −0.16 | −0.0368 | −0.0010 | −0.0268 |
| −0.14 | −0.0294 | −0.0011 | −0.0221 |
| −0.12 | −0.0228 | −0.0013 | −0.0176 |
| −0.10 | −0.0169 | −0.0015 | −0.0135 |
| −0.08 | −0.0119 | −0.0018 | −0.0098 |
| −0.06 | −0.0078 | −0.0021 | −0.0067 |
| −0.04 | −0.0049 | −0.0023 | −0.0043 |
| −0.02 | −0.0030 | −0.0023 | −0.0029 |
| 0.00 | −0.0024 | −0.0024 | −0.0024 |
| 0.02 | −0.0030 | −0.0023 | −0.0029 |
| 0.04 | −0.0049 | −0.0023 | −0.0043 |
| 0.06 | −0.0078 | −0.0021 | −0.0067 |
| 0.08 | −0.0119 | −0.0018 | −0.0098 |
| 0.10 | −0.0169 | −0.0015 | −0.0135 |
| 0.12 | −0.0228 | −0.0013 | −0.0176 |
| 0.14 | −0.0294 | −0.0011 | −0.0221 |
| 0.16 | −0.0368 | −0.0010 | −0.0268 |
| 0.18 | −0.0447 | −0.0013 | −0.0315 |
| 0.20 | −0.0529 | −0.0019 | −0.0362 |
| 0.22 | −0.0613 | −0.0030 | −0.0407 |
| 0.24 | −0.0695 | −0.0048 | −0.0449 |

Its rise is its mean move away from the gap at ±0.04 Å⁻¹, and a parabola has m/mₑ = 3.81 eV Å² × k² over that rise. These masses are the fitted series' at this one point, and the next section's average over all the warm carriers.

| Along | Rise (meV) | Mass (mₑ) |
| --- | --- | --- |
| [−1 −1 0] | 2.50 | 2.4 |
| (−0.36, 0.37, 0.86) | −0.10 | flat |
| [−2 1 −1] | 1.90 | 3.2 |

The band at the electrons' edge, in eV from that edge, through k = (0, 0, 0):

| Distance (Å⁻¹) | Along (0.79, 0.53, −0.30) | Along (−0.10, 0.61, 0.79) | Along [1 −1 1] |
| --- | --- | --- | --- |
| −0.24 | 0.2061 | 0.1608 | 0.0998 |
| −0.22 | 0.1734 | 0.1385 | 0.0855 |
| −0.20 | 0.1436 | 0.1170 | 0.0720 |
| −0.18 | 0.1170 | 0.0966 | 0.0594 |
| −0.16 | 0.0935 | 0.0777 | 0.0480 |
| −0.14 | 0.0728 | 0.0604 | 0.0376 |
| −0.12 | 0.0546 | 0.0449 | 0.0283 |
| −0.10 | 0.0388 | 0.0316 | 0.0202 |
| −0.08 | 0.0254 | 0.0205 | 0.0133 |
| −0.06 | 0.0147 | 0.0117 | 0.0077 |
| −0.04 | 0.0067 | 0.0053 | 0.0035 |
| −0.02 | 0.0017 | 0.0013 | 0.0009 |
| 0.00 | 0.0000 | 0.0000 | 0.0000 |
| 0.02 | 0.0017 | 0.0013 | 0.0009 |
| 0.04 | 0.0067 | 0.0053 | 0.0035 |
| 0.06 | 0.0147 | 0.0117 | 0.0077 |
| 0.08 | 0.0254 | 0.0205 | 0.0133 |
| 0.10 | 0.0388 | 0.0316 | 0.0202 |
| 0.12 | 0.0546 | 0.0449 | 0.0283 |
| 0.14 | 0.0728 | 0.0604 | 0.0376 |
| 0.16 | 0.0935 | 0.0777 | 0.0480 |
| 0.18 | 0.1170 | 0.0966 | 0.0594 |
| 0.20 | 0.1436 | 0.1170 | 0.0720 |
| 0.22 | 0.1734 | 0.1385 | 0.0855 |
| 0.24 | 0.2061 | 0.1608 | 0.0998 |

Its rises and masses are found in the same way.

| Along | Rise (meV) | Mass (mₑ) |
| --- | --- | --- |
| (0.79, 0.53, −0.30) | 6.70 | 0.91 |
| (−0.10, 0.61, 0.79) | 5.30 | 1.2 |
| [1 −1 1] | 3.50 | 1.7 |

#### Effective masses

The mass that counts for conduction averages over every valley and band that the carriers occupy. With one time τ between collisions, σ = ne²τ/m, so the calculated σ/τ and n give the tensor 1/m without any knowledge of τ.

For holes at 300 K, BoltzTraP2 returned these densities and conductivities, with σ/τ in 10¹⁶ S/(m s):

| Fermi level into the band (eV) | Holes per cm³ | xx | xy | xz | yy | yz | zz |
| --- | --- | --- | --- | --- | --- | --- | --- |
| −0.280 | 1.25×10¹⁶ | 0.0047 | 0.0035 | −0.0015 | 0.0080 | 0.0001 | 0.0040 |
| −0.260 | 2.72×10¹⁶ | 0.0102 | 0.0077 | −0.0032 | 0.0173 | 0.0001 | 0.0087 |
| −0.240 | 5.89×10¹⁶ | 0.0221 | 0.0166 | −0.0069 | 0.0374 | 0.0002 | 0.0188 |
| −0.220 | 1.28×10¹⁷ | 0.0480 | 0.0361 | −0.0150 | 0.0812 | 0.0005 | 0.0407 |
| −0.200 | 2.77×10¹⁷ | 0.1040 | 0.0782 | −0.0324 | 0.1759 | 0.0011 | 0.0883 |
| −0.180 | 6.00×10¹⁷ | 0.2254 | 0.1694 | −0.0703 | 0.3812 | 0.0024 | 0.1913 |
| −0.160 | 1.30×10¹⁸ | 0.4884 | 0.3670 | −0.1523 | 0.8258 | 0.0052 | 0.4143 |
| −0.140 | 2.81×10¹⁸ | 1.0573 | 0.7946 | −0.3298 | 1.7878 | 0.0114 | 0.8969 |
| −0.120 | 6.09×10¹⁸ | 2.2854 | 1.7179 | −0.7132 | 3.8650 | 0.0248 | 1.9386 |
| −0.100 | 1.31×10¹⁹ | 4.9242 | 3.7029 | −1.5379 | 8.3297 | 0.0542 | 4.1767 |
| −0.080 | 2.82×10¹⁹ | 10.5374 | 7.9310 | −3.2966 | 17.8342 | 0.1201 | 8.9358 |
| −0.060 | 5.99×10¹⁹ | 22.2298 | 16.7620 | −6.9784 | 37.6639 | 0.2709 | 18.8423 |

Between those rows, the 1.0×10¹⁷ holes per cm³ of a net doping of 10¹⁷ have this σ/τ, in the same unit:

```
    0.037594     0.028249    -0.011724
    0.028249     0.063566     0.000401
   -0.011724     0.000401     0.031894
```

Dividing by ne²/mₑ = 0.2818, also in that unit, gives 1/m in 1/mₑ:

```
    0.13341     0.10025    -0.04160
    0.10025     0.22558     0.00142
   -0.04160     0.00142     0.11318
```

Its principal masses are 3.4 along [1 1 0], 7.6 along (−0.36, 0.37, 0.86) and 21 along [2 −1 1]. The conductivity mass of grains side by side is their harmonic mean, 6.35 mₑ. The Fermi level lies 0.226 eV from the edge, inside the gap, where one parabolic band of free electrons would hold 3.96×10¹⁵ per cm³. The density-of-states mass is therefore (1.00×10¹⁷/3.96×10¹⁵)^(2/3) = 8.61 mₑ.

With four different tenths of the k-points left out of the fit, though never the two at the edges, the conductivity mass is 6.342, 6.301, 6.345 and 6.349. Its largest change, 0.053 mₑ, is taken as the error from the sampling.

For electrons at 300 K, BoltzTraP2 returned these densities and conductivities, with σ/τ in 10¹⁶ S/(m s):

| Fermi level into the band (eV) | Electrons per cm³ | xx | xy | xz | yy | yz | zz |
| --- | --- | --- | --- | --- | --- | --- | --- |
| −0.205 | 1.44×10¹⁶ | 0.0306 | 0.0077 | −0.0058 | 0.0277 | 0.0025 | 0.0271 |
| −0.185 | 3.13×10¹⁶ | 0.0663 | 0.0167 | −0.0126 | 0.0601 | 0.0055 | 0.0587 |
| −0.165 | 6.78×10¹⁶ | 0.1436 | 0.0362 | −0.0273 | 0.1303 | 0.0119 | 0.1273 |
| −0.145 | 1.47×10¹⁷ | 0.3110 | 0.0784 | −0.0591 | 0.2822 | 0.0257 | 0.2757 |
| −0.125 | 3.18×10¹⁷ | 0.6732 | 0.1697 | −0.1280 | 0.6109 | 0.0557 | 0.5966 |
| −0.105 | 6.87×10¹⁷ | 1.4546 | 0.3667 | −0.2767 | 1.3203 | 0.1204 | 1.2890 |
| −0.085 | 1.48×10¹⁸ | 3.1311 | 0.7898 | −0.5958 | 2.8432 | 0.2594 | 2.7744 |
| −0.065 | 3.17×10¹⁸ | 6.6877 | 1.6891 | −1.2737 | 6.0780 | 0.5547 | 5.9243 |
| −0.045 | 6.67×10¹⁸ | 14.0605 | 3.5603 | −2.6825 | 12.8015 | 1.1689 | 12.4485 |
| −0.025 | 1.37×10¹⁹ | 28.6906 | 7.3021 | −5.4916 | 26.2151 | 2.3961 | 25.3703 |
| −0.005 | 2.68×10¹⁹ | 55.6646 | 14.3051 | −10.7122 | 51.1994 | 4.6846 | 49.0967 |
| +0.015 | 4.91×10¹⁹ | 100.5080 | 26.2684 | −19.4825 | 93.4733 | 8.5508 | 88.1983 |
| +0.035 | 8.31×10¹⁹ | 166.8250 | 44.7956 | −32.5646 | 157.7190 | 14.3644 | 145.0380 |

Between those rows, the 1.0×10¹⁷ electrons per cm³ of a net doping of 10¹⁷ have this σ/τ, in the same unit:

```
    0.2117     0.0533    -0.0403
    0.0533     0.1921     0.0175
   -0.0403     0.0175     0.1876
```

Dividing by ne²/mₑ = 0.2818, also in that unit, gives 1/m in 1/mₑ:

```
    0.751     0.189    -0.143
    0.189     0.682     0.062
   -0.143     0.062     0.666
```

Its principal masses are 1.1 along (0.79, 0.53, −0.30), 1.4 along (−0.10, 0.61, 0.79) and 2.3 along [1 −1 1]. The conductivity mass of grains side by side is their harmonic mean, 1.43 mₑ. The Fermi level lies 0.155 eV from the edge, inside the gap, where one parabolic band of free electrons would hold 6.17×10¹⁶ per cm³. The density-of-states mass is therefore (1.00×10¹⁷/6.17×10¹⁶)^(2/3) = 1.38 mₑ.

With four different tenths of the k-points left out of the fit, though never the two at the edges, the conductivity mass is 1.425, 1.432, 1.430 and 1.425. Its largest change, 0.0045 mₑ, is taken as the error from the sampling. BoltzTraP2's four fits and sums, for both carriers, took 22 s on 4 CPUs (AMD EPYC).

Hotter carriers reach further from the edge, where a band is no longer a parabola and other valleys begin:

| Carriers | T (K) | Lightest | Middle | Heaviest | Conductivity mass | Density-of-states mass |
| --- | --- | --- | --- | --- | --- | --- |
| holes | 300 | 3.42 | 7.63 | 20.5 | 6.35 | 8.61 |
| holes | 600 | 5.81 | 13.1 | over 30 | 10.9 | 7.97 |
| holes | 900 | 8.94 | 19.8 | over 30 | 16.6 | 7.59 |
| electrons | 300 | 1.07 | 1.37 | 2.29 | 1.43 | 1.38 |
| electrons | 600 | 1.20 | 1.79 | 3.07 | 1.74 | 1.52 |
| electrons | 900 | 1.40 | 2.54 | 4.37 | 2.25 | 1.65 |

#### The undoped crystal

A band holds carriers as N = 2(m kT/2πħ²)^(3/2) levels at its edge would, with m the density-of-states mass above. Heat then excites nᵢ = √(N_c N_v) exp(−E_g/2kT) of each kind. The gap is 0.899 + 1.096 = 1.995 eV, with the correction from the dielectric-dependent hybrid of r²SCAN, and is kept at its value for atoms at rest. Hybrids differ in how much exact exchange they mix in, and so in the gap. In the calculation of this polymorph's optics, HSE06 widens it by 2.067 − 0.910 = 1.157 eV. That would multiply nᵢ at 300 K by exp((1.096 − 1.157) eV/2kT), which is about 0.31, and shows how uncertain nᵢ is.

| T (K) | N_c (per cm³) | N_v (per cm³) | E_g/2kT | nᵢ (per cm³) | Fermi level above the valence top (eV) |
| --- | --- | --- | --- | --- | --- |
| 300 | 4.07×10¹⁹ | 6.34×10²⁰ | 38.59 | 2790 | 1.033 |
| 600 | 1.34×10²⁰ | 1.60×10²¹ | 19.30 | 1.93×10¹² | 1.062 |
| 900 | 2.78×10²⁰ | 2.72×10²¹ | 12.86 | 2.25×10¹⁵ | 1.086 |

#### The Hall effect

With one kind of carrier alone, a Hall measurement gives n/r in place of the carriers' density n. With one time between collisions, the factor r is 1 for a single parabolic band, and departs from it where bands are warped or where light and heavy carriers conduct together. The sums were taken on a mesh of 75×63×55. For each carrier, S is the sum of v²(−∂f/∂E) along an axis, in 1/mₑ, and A is that of the slopes times the band's curvature in the plane of two axes, in 1/mₑ². For a field along axis 3, r₃ = A₁₂/(S₁S₂), and likewise for the others. None is given where the carriers would have to move along an axis with a mass over 3, since they would hop. A time that changes with energy would raise r. The fit and these sums took 15 s on 16 CPUs (AMD EPYC).

For electrons, axes 1, 2 and 3 lie along (0.79, 0.53, −0.30), (−0.10, 0.61, 0.79) and [1 −1 1].

| T (K) | Per cm³ | S₁ | S₂ | S₃ | A₂₃ | A₁₃ | A₁₂ | r₁ | r₂ | r₃ |
| --- | --- | --- | --- | --- | --- | --- | --- | --- | --- | --- |
| 300 | 10¹⁷ | 0.9313 | 0.7315 | 0.4358 | 0.3230 | 0.4086 | 0.6834 | 1.01 | 1.01 | 1.00 |
| 300 | 10¹⁹ | 0.9268 | 0.7272 | 0.4319 | 0.3184 | 0.4031 | 0.6760 | 1.01 | 1.01 | 1.00 |
| 300 | 10²⁰ | 0.8951 | 0.6907 | 0.4020 | 0.2830 | 0.3630 | 0.6198 | 1.02 | 1.01 | 1.00 |
| 600 | 10¹⁷ | 0.8163 | 0.5740 | 0.3291 | 0.2132 | 0.2889 | 0.4847 | 1.13 | 1.08 | 1.04 |
| 600 | 10¹⁹ | 0.8137 | 0.5704 | 0.3267 | 0.2108 | 0.2863 | 0.4802 | 1.14 | 1.08 | 1.04 |
| 600 | 10²⁰ | 0.7912 | 0.5390 | 0.3058 | 0.1897 | 0.2635 | 0.4415 | 1.16 | 1.09 | 1.05 |
| 900 | 10¹⁷ | 0.6766 | 0.4245 | 0.2349 | 0.1352 | 0.1963 | 0.3206 | 1.37 | 1.24 | 1.15 |
| 900 | 10¹⁹ | 0.6745 | 0.4221 | 0.2334 | 0.1338 | 0.1948 | 0.3179 | 1.37 | 1.25 | 1.16 |
| 900 | 10²⁰ | 0.6559 | 0.4008 | 0.2199 | 0.1222 | 0.1813 | 0.2940 | 1.40 | 1.27 | 1.17 |

### Ordering F1-7

#### The bands

The cell, in Å, is the one relaxed in r²SCAN+rVV10, with 48 atoms. Tensors below are in its Cartesian frame, directions in square brackets are the nearest short multiples of its vectors, within 8°, and k-points are fractions of its reciprocal vectors.

```
    8.2966     0.1508     0.1031
   -2.7105     7.5273    -0.2359
   -0.1345    -0.6317     9.4045
```

The density was found in r²SCAN without spin–orbit coupling, in VASP, with plane waves to 500 eV on a 4×4×3 mesh. rVV10, which serves the forces, is left out.

VASP printed these iterations, with the energy, its change and the residuals:

```
       N       E                     dE             d eps       ncg     rms          rms(c)
DAV:   1    -0.513811273388E+03   -0.51381E+03   -0.11570E+01 21154   0.294E+01    0.323E+01
DAV:   2    -0.515955125233E+03   -0.21439E+01   -0.10132E+01 20656   0.446E+01    0.338E+01
DAV:   3    -0.513972853931E+03    0.19823E+01   -0.33639E+01 20784   0.698E+01    0.218E+01
DAV:   4    -0.513730197831E+03    0.24266E+00   -0.34936E+00 19728   0.231E+01    0.130E+01
DAV:   5    -0.513111092620E+03    0.61911E+00   -0.49319E+00 16332   0.219E+01    0.692E+00
DAV:   6    -0.512640298977E+03    0.47079E+00   -0.70522E-01 21600   0.998E+00    0.396E+00
DAV:   7    -0.512481354082E+03    0.15894E+00   -0.27178E-01 23744   0.502E+00    0.290E+00
DAV:   8    -0.512401863356E+03    0.79491E-01   -0.12484E-01 24000   0.417E+00    0.184E+00
DAV:   9    -0.512381839406E+03    0.20024E-01   -0.94208E-02 21336   0.421E+00    0.111E+00
DAV:  10    -0.512380133480E+03    0.17059E-02   -0.67260E-02 21840   0.255E+00    0.572E-01
DAV:  11    -0.512380122637E+03    0.10843E-04   -0.47244E-02 17688   0.204E+00    0.532E-01
DAV:  12    -0.512380631433E+03   -0.50880E-03   -0.74700E-03 22096   0.363E-01    0.427E-01
DAV:  13    -0.512380314966E+03    0.31647E-03   -0.48605E-04 12946   0.276E-01    0.370E-01
DAV:  14    -0.512380634703E+03   -0.31974E-03   -0.23076E-03 20700   0.566E-01    0.277E-01
DAV:  15    -0.512380256828E+03    0.37788E-03   -0.85718E-04 15336   0.350E-01    0.187E-01
DAV:  16    -0.512380152439E+03    0.10439E-03   -0.39261E-04 13150   0.180E-01    0.153E-01
DAV:  17    -0.512380147048E+03    0.53912E-05   -0.20591E-04  8954   0.104E-01    0.118E-01
DAV:  18    -0.512380139150E+03    0.78984E-05   -0.79748E-05  7682   0.801E-02
   1 F= -.51238014E+03 E0= -.51238014E+03  d E =-.731706E-17
```

Transport needs the bands' slopes within a few kT of each edge, which a uniform mesh smooths over where a valley is narrow. So the levels were found on a 6×6×6 mesh. No band bends sharply enough near an edge to need a finer spacing there. The mesh has 112 distinct k-points. 28 valence and 6 conduction bands come within 1.2 eV of the edges, and BoltzTraP2 fitted each by a Fourier series that reaches 104 Å in real space. The density, the levels and the fit took 6311 s on 16 CPUs (Intel Xeon).

These are the levels in eV that VASP returned at those k-points, beginning with the nearest to either edge. V1 is the highest valence level and C1 the lowest conduction level.

| k | V3 | V2 | V1 | C1 | C2 | C3 |
| --- | --- | --- | --- | --- | --- | --- |
| (0, 0, 0) | 3.7083 | 3.7638 | 3.8270 | 4.8487 | 5.3297 | 5.4585 |
| (0.167, −0.167, 0.333) | 3.7092 | 3.7664 | 3.9108 | 5.0523 | 5.3176 | 5.3888 |
| (0, 0, 0.5) | 3.7091 | 3.7802 | 3.9080 | 5.0230 | 5.3409 | 5.4056 |
| (0.167, −0.167, 0.5) | 3.7112 | 3.7708 | 3.9033 | 5.0341 | 5.3485 | 5.4031 |
| (0.333, −0.167, 0.333) | 3.7087 | 3.7832 | 3.9030 | 5.1222 | 5.2784 | 5.3716 |
| (0.333, −0.333, 0.333) | 3.7209 | 3.7893 | 3.9008 | 5.1232 | 5.3010 | 5.3831 |
| (0, 0, 0.333) | 3.6974 | 3.7661 | 3.9000 | 4.9663 | 5.3381 | 5.4306 |
| (0.333, −0.167, 0.5) | 3.7088 | 3.7902 | 3.8975 | 5.0531 | 5.3288 | 5.4018 |
| (0.333, −0.333, 0.167) | 3.7034 | 3.7948 | 3.8974 | 5.1286 | 5.2830 | 5.3884 |
| (0.167, 0, 0.5) | 3.7162 | 3.7838 | 3.8973 | 5.0537 | 5.3130 | 5.4009 |
| (0, 0.167, −0.333) | 3.7130 | 3.7615 | 3.8928 | 5.0382 | 5.3264 | 5.4163 |
| (0.167, 0, 0.333) | 3.6975 | 3.7744 | 3.8923 | 5.0425 | 5.3078 | 5.3712 |
| (0.167, −0.167, 0.167) | 3.6969 | 3.7537 | 3.8911 | 4.9725 | 5.3213 | 5.4207 |
| (0.333, −0.167, 0.167) | 3.7019 | 3.7678 | 3.8900 | 5.0851 | 5.2630 | 5.3873 |
| (0.333, −0.333, 0.5) | 3.7316 | 3.7724 | 3.8885 | 5.0495 | 5.3618 | 5.3907 |
| (0.167, −0.333, 0.333) | 3.7253 | 3.7617 | 3.8877 | 5.1415 | 5.3128 | 5.3776 |
| (0, 0.167, 0.5) | 3.7114 | 3.7694 | 3.8876 | 5.0805 | 5.3267 | 5.3986 |
| (0.5, 0.333, −0.333) | 3.7231 | 3.7986 | 3.8874 | 5.1149 | 5.3181 | 5.3803 |
| (0.167, 0, −0.333) | 3.7183 | 3.7719 | 3.8859 | 4.9730 | 5.3180 | 5.4315 |
| (0.5, 0.333, 0.5) | 3.7325 | 3.7886 | 3.8857 | 5.0671 | 5.3572 | 5.3766 |
| (0.5, 0.333, −0.167) | 3.7071 | 3.8040 | 3.8842 | 5.1740 | 5.2603 | 5.3907 |
| (0.5, 0.167, 0.5) | 3.7370 | 3.7950 | 3.8828 | 5.1138 | 5.3095 | 5.3748 |
| (0.167, −0.167, −0.333) | 3.7058 | 3.7551 | 3.8814 | 4.9551 | 5.3536 | 5.4434 |
| (0.5, 0.5, 0.5) | 3.7323 | 3.7816 | 3.8813 | 5.0527 | 5.3601 | 5.3850 |
| (0.5, 0.5, 0) | 3.6949 | 3.8263 | 3.8804 | 5.1493 | 5.3229 | 5.3703 |
| (0.167, −0.333, 0.167) | 3.7062 | 3.7718 | 3.8801 | 5.0779 | 5.3359 | 5.3962 |
| (0.333, 0, 0.5) | 3.7386 | 3.7905 | 3.8800 | 5.1257 | 5.2737 | 5.3747 |
| (0.5, 0.167, −0.333) | 3.7355 | 3.7903 | 3.8799 | 5.1567 | 5.3082 | 5.3399 |
| (0.5, 0.5, 0.333) | 3.7306 | 3.7892 | 3.8799 | 5.0748 | 5.3479 | 5.3839 |
| (0.5, 0.5, 0.167) | 3.7062 | 3.8147 | 3.8792 | 5.1229 | 5.3290 | 5.3766 |
| (0.333, −0.167, −0.333) | 3.7230 | 3.7810 | 3.8782 | 4.9894 | 5.3308 | 5.4316 |
| (0.333, 0.5, 0.167) | 3.7143 | 3.8018 | 3.8773 | 5.1582 | 5.3117 | 5.3706 |
| (0, 0, 0.167) | 3.6891 | 3.7471 | 3.8669 | 4.8828 | 5.3326 | 5.4514 |
| (0.333, 0.5, 0.333) | 3.7332 | 3.7807 | 3.8768 | 5.1355 | 5.3166 | 5.3717 |
| (0.333, 0, 0.333) | 3.7351 | 3.7858 | 3.8752 | 5.1629 | 5.2601 | 5.3487 |
| (0.5, 0, 0.5) | 3.7529 | 3.7910 | 3.8752 | 5.1608 | 5.2720 | 5.3576 |
| (0.5, 0.333, 0.333) | 3.7235 | 3.7867 | 3.8745 | 5.0571 | 5.3444 | 5.3955 |
| (0.333, −0.333, 0) | 3.6958 | 3.7990 | 3.8737 | 5.0526 | 5.3319 | 5.4127 |
| (0.5, 0.333, 0) | 3.7005 | 3.8089 | 3.8729 | 5.1403 | 5.2808 | 5.4086 |
| (0.167, −0.333, 0.5) | 3.7321 | 3.7425 | 3.8717 | 5.1044 | 5.3372 | 5.3829 |
| (0.5, 0.167, 0.333) | 3.7512 | 3.7909 | 3.8712 | 5.0870 | 5.2933 | 5.4093 |
| (0.333, 0.5, 0.5) | 3.7267 | 3.7690 | 3.8700 | 5.0914 | 5.3508 | 5.3672 |
| (0, 0.167, −0.167) | 3.7054 | 3.7501 | 3.8698 | 4.9530 | 5.3248 | 5.4284 |
| (0.5, 0.167, −0.167) | 3.7262 | 3.7837 | 3.8698 | 5.1989 | 5.2389 | 5.3562 |
| (0.333, −0.333, −0.333) | 3.7199 | 3.7626 | 3.8696 | 5.0052 | 5.3728 | 5.4085 |
| (0.333, 0.5, 0) | 3.6974 | 3.8109 | 3.8687 | 5.1296 | 5.3308 | 5.3885 |
| (0, 0.167, 0.333) | 3.7058 | 3.7644 | 3.8686 | 5.0108 | 5.3329 | 5.4053 |
| (0.167, 0, 0.167) | 3.6922 | 3.7555 | 3.8680 | 4.9510 | 5.3088 | 5.3914 |
| (0.333, 0, −0.333) | 3.7431 | 3.7897 | 3.8675 | 5.0573 | 5.2824 | 5.3848 |
| (0.5, 0, 0.333) | 3.7556 | 3.7913 | 3.8669 | 5.1552 | 5.2702 | 5.3614 |
| (0.333, 0.333, 0.5) | 3.7306 | 3.7764 | 3.8657 | 5.1450 | 5.3184 | 5.3716 |
| (0.167, 0, 0) | 3.7112 | 3.7638 | 3.8301 | 4.8944 | 5.3082 | 5.4187 |
| (0.333, 0.167, 0.5) | 3.7422 | 3.7798 | 3.8638 | 5.1916 | 5.2648 | 5.3634 |
| (0.5, 0.333, 0.167) | 3.7091 | 3.8053 | 3.8631 | 5.0842 | 5.3181 | 5.4102 |
| (0.333, 0.333, 0.333) | 3.7190 | 3.7840 | 3.8629 | 5.1529 | 5.2848 | 5.4022 |
| (0.167, 0.167, 0.5) | 3.7298 | 3.7737 | 3.8619 | 5.1719 | 5.2772 | 5.3687 |
| (0.333, 0.5, −0.333) | 3.7183 | 3.7684 | 3.8619 | 5.0769 | 5.3511 | 5.3794 |
| (0.333, 0.5, −0.167) | 3.7008 | 3.7951 | 3.8601 | 5.0951 | 5.3398 | 5.3929 |
| (0.333, 0, 0.167) | 3.7223 | 3.7809 | 3.8596 | 5.1027 | 5.2704 | 5.3278 |
| (0.167, 0.167, −0.333) | 3.7268 | 3.7695 | 3.8595 | 5.1002 | 5.2837 | 5.3749 |
| (0.333, 0.333, −0.333) | 3.7262 | 3.7774 | 3.8584 | 5.1565 | 5.3224 | 5.3497 |
| (0.333, 0.167, 0.333) | 3.7468 | 3.7859 | 3.8578 | 5.1951 | 5.2376 | 5.3967 |
| (0.333, −0.167, 0) | 3.6995 | 3.7761 | 3.8574 | 5.0003 | 5.2975 | 5.4215 |
| (0.167, −0.167, −0.167) | 3.6993 | 3.7735 | 3.8418 | 4.9030 | 5.3469 | 5.4559 |
| (0.5, 0.167, 0) | 3.7174 | 3.7923 | 3.8552 | 5.1451 | 5.2500 | 5.3916 |
| (0.167, 0, −0.167) | 3.7120 | 3.7662 | 3.8484 | 4.9051 | 5.3131 | 5.4340 |
| (0.333, 0.167, −0.333) | 3.7377 | 3.7816 | 3.8545 | 5.1721 | 5.2700 | 5.3354 |
| (0.333, −0.333, −0.167) | 3.7144 | 3.7927 | 3.8542 | 5.0061 | 5.3598 | 5.4220 |
| (0.333, 0.333, 0.167) | 3.7039 | 3.7990 | 3.8539 | 5.1703 | 5.2627 | 5.4078 |
| (0.5, 0, 0.167) | 3.7422 | 3.7901 | 3.8536 | 5.1586 | 5.2655 | 5.3384 |
| (0.333, 0.333, −0.167) | 3.7127 | 3.7847 | 3.8531 | 5.1769 | 5.2790 | 5.3763 |
| (0.5, 0.167, 0.167) | 3.7441 | 3.7934 | 3.8526 | 5.0940 | 5.2758 | 5.4215 |
| (0.167, −0.167, 0) | 3.7001 | 3.7700 | 3.8438 | 4.9078 | 5.3345 | 5.4489 |
| (0.333, 0.333, 0) | 3.7055 | 3.7984 | 3.8511 | 5.1814 | 5.2606 | 5.3984 |
| (0.167, −0.333, 0) | 3.6943 | 3.7796 | 3.8507 | 5.0148 | 5.3494 | 5.4202 |
| (0, 0.333, −0.333) | 3.7157 | 3.7478 | 3.8504 | 5.1904 | 5.3118 | 5.3819 |
| (0.167, 0.167, 0.333) | 3.7282 | 3.7814 | 3.8502 | 5.1289 | 5.2958 | 5.3473 |
| (0.167, −0.333, −0.333) | 3.7206 | 3.7349 | 3.8499 | 5.0348 | 5.3563 | 5.3980 |
| (0.167, 0.5, 0.333) | 3.7113 | 3.7560 | 3.8498 | 5.2221 | 5.2907 | 5.3827 |
| (0, 0.167, 0) | 3.7095 | 3.7623 | 3.8305 | 4.9101 | 5.3264 | 5.4256 |
| (0.167, 0.5, 0.167) | 3.6979 | 3.7729 | 3.8496 | 5.1743 | 5.3189 | 5.4038 |
| (0.5, 0, 0) | 3.7272 | 3.7912 | 3.8486 | 5.1731 | 5.2603 | 5.3037 |
| (0.333, 0.167, 0.167) | 3.7316 | 3.7929 | 3.8465 | 5.1815 | 5.2242 | 5.3541 |
| (0.333, −0.167, −0.167) | 3.7300 | 3.7902 | 3.8440 | 4.9665 | 5.3196 | 5.4397 |
| (0, 0.333, −0.167) | 3.6969 | 3.7545 | 3.8438 | 5.1097 | 5.3209 | 5.3895 |
| (0.333, 0.167, −0.167) | 3.7253 | 3.7805 | 3.8438 | 5.1462 | 5.2648 | 5.3209 |
| (0.333, 0, −0.167) | 3.7410 | 3.7832 | 3.8418 | 5.0177 | 5.2814 | 5.3769 |
| (0.333, 0.167, 0) | 3.7158 | 3.7881 | 3.8418 | 5.1494 | 5.2491 | 5.3151 |
| (0.167, 0.167, −0.167) | 3.7138 | 3.7626 | 3.8416 | 5.0243 | 5.2865 | 5.3685 |
| (0.333, 0, 0) | 3.7202 | 3.7804 | 3.8405 | 5.0337 | 5.2779 | 5.3478 |
| (0, 0.167, 0.167) | 3.7095 | 3.7626 | 3.8400 | 4.9332 | 5.3316 | 5.4153 |
| (0, 0.333, 0.5) | 3.7165 | 3.7427 | 3.8396 | 5.2196 | 5.3104 | 5.3623 |
| (0.167, 0.5, 0) | 3.6820 | 3.7787 | 3.8393 | 5.1382 | 5.3283 | 5.4224 |
| (0.167, 0.5, 0.5) | 3.7106 | 3.7462 | 3.8387 | 5.2035 | 5.3117 | 5.3640 |
| (0.167, 0.333, 0.333) | 3.7116 | 3.7615 | 3.8381 | 5.2330 | 5.2613 | 5.3946 |
| (0.167, 0.333, 0.5) | 3.7206 | 3.7506 | 3.8370 | 5.2499 | 5.2892 | 5.3749 |
| (0.167, 0.167, 0.167) | 3.7221 | 3.7790 | 3.8360 | 5.0420 | 5.3121 | 5.3223 |
| (0.167, −0.333, −0.167) | 3.7041 | 3.7688 | 3.8354 | 4.9996 | 5.3567 | 5.4156 |
| (0.167, 0.333, 0.167) | 3.6970 | 3.7766 | 3.8335 | 5.1777 | 5.2767 | 5.3587 |
| (0.167, 0.333, −0.333) | 3.7053 | 3.7563 | 3.8312 | 5.2393 | 5.2852 | 5.3470 |
| (0.167, 0.5, −0.167) | 3.6849 | 3.7624 | 3.8309 | 5.1362 | 5.3319 | 5.3903 |
| (0.167, 0.167, 0) | 3.7093 | 3.7672 | 3.8302 | 5.0002 | 5.2939 | 5.3462 |
| (0.167, 0.5, −0.333) | 3.7019 | 3.7454 | 3.8297 | 5.1623 | 5.3392 | 5.3535 |
| (0.167, 0.333, 0) | 3.6887 | 3.7726 | 3.8295 | 5.1567 | 5.2855 | 5.3475 |
| (0, 0.333, 0) | 3.6838 | 3.7629 | 3.8287 | 5.0652 | 5.3261 | 5.3781 |
| (0.167, 0.333, −0.167) | 3.6901 | 3.7587 | 3.8286 | 5.1863 | 5.2797 | 5.3542 |
| (0, 0.333, 0.333) | 3.7222 | 3.7441 | 3.8269 | 5.1451 | 5.3272 | 5.3567 |
| (0, 0.5, 0) | 3.6659 | 3.7599 | 3.8229 | 5.1696 | 5.3258 | 5.4263 |
| (0, 0.333, 0.167) | 3.7017 | 3.7606 | 3.8226 | 5.0792 | 5.3295 | 5.3629 |
| (0, 0.5, 0.167) | 3.6706 | 3.7531 | 3.8226 | 5.1940 | 5.3224 | 5.4121 |
| (0, 0.5, 0.333) | 3.6867 | 3.7420 | 3.8193 | 5.2502 | 5.3184 | 5.3919 |
| (0, 0.5, 0.5) | 3.7065 | 3.7350 | 3.8157 | 5.2773 | 5.3313 | 5.3783 |

BoltzTraP2 returned 3.9111 eV for the valence band's top and 4.8487 eV for the conduction band's bottom. Their difference is a gap of 0.938 eV, against 0.936 eV in the run that relaxed the cell, which had rVV10 and other settings. A semilocal gap is too narrow, and a hybrid functional widens it by mixing in exact exchange. In separate runs in our DFT code, the dielectric-dependent hybrid of r²SCAN made this state's gap 1.088 eV wider than r²SCAN did, so for transport the two sides were moved that much further apart. That matters only for carriers that heat excites across it, and leaves the masses as they are.

A series can swing between its points, so 40 further k-points beside the edges were calculated and kept out of the fit:

| k | V1 calculated | V1 fitted | C1 calculated | C1 fitted |
| --- | --- | --- | --- | --- |
| (0.012, −0.005, 0.007) | 3.8274 | 3.8273 | 4.8491 | 4.8490 |
| (0.009, 0.026, −0.019) | 3.8286 | 3.8283 | 4.8513 | 4.8513 |
| (−0.032, 0.016, 0.047) | 3.8299 | 3.8305 | 4.8513 | 4.8516 |
| (−0.059, 0.068, −0.038) | 3.8387 | 3.8365 | 4.8628 | 4.8625 |
| (0.012, −0.005, 0.174) | 3.8702 | 3.8704 | 4.8879 | 4.8877 |
| (0.009, 0.026, 0.148) | 3.8588 | 3.8582 | 4.8775 | 4.8774 |
| (−0.032, 0.016, 0.214) | 3.8758 | 3.8757 | 4.8977 | 4.8979 |
| (−0.059, 0.068, 0.129) | 3.8442 | 3.8445 | 4.8685 | 4.8694 |
| (0.012, −0.005, −0.493) | 3.9079 | 3.9080 | 5.0227 | 5.0227 |
| (0.009, 0.026, 0.481) | 3.9068 | 3.9069 | 5.0243 | 5.0239 |
| (−0.032, 0.016, −0.453) | 3.9079 | 3.9079 | 5.0215 | 5.0205 |
| (−0.059, 0.068, 0.462) | 3.9052 | 3.9058 | 5.0155 | 5.0157 |
| (0.178, −0.005, 0.007) | 3.8321 | 3.8316 | 4.9010 | 4.9007 |
| (0.175, 0.026, −0.019) | 3.8277 | 3.8287 | 4.9065 | 4.9055 |
| (0.135, 0.016, 0.047) | 3.8370 | 3.8351 | 4.8906 | 4.8898 |
| (0.108, 0.068, −0.038) | 3.8289 | 3.8295 | 4.8900 | 4.8890 |
| (0.178, −0.005, −0.159) | 3.8449 | 3.8456 | 4.9067 | 4.9066 |
| (0.175, 0.026, −0.185) | 3.8520 | 3.8516 | 4.9258 | 4.9246 |
| (0.135, 0.016, −0.119) | 3.8398 | 3.8405 | 4.8877 | 4.8881 |
| (0.108, 0.068, −0.205) | 3.8658 | 3.8648 | 4.9288 | 4.9272 |
| (0.178, −0.171, 0.341) | 3.9111 | 3.9109 | 5.0595 | 5.0590 |
| (0.175, −0.141, 0.315) | 3.9099 | 3.9103 | 5.0413 | 5.0422 |
| (0.135, −0.15, 0.381) | 3.9104 | 3.9100 | 5.0496 | 5.0474 |
| (0.108, −0.099, 0.295) | 3.9057 | 3.9069 | 4.9941 | 4.9951 |
| (0.178, −0.171, −0.493) | 3.9024 | 3.9025 | 5.0310 | 5.0314 |
| (0.175, −0.141, 0.481) | 3.9064 | 3.9064 | 5.0379 | 5.0373 |
| (0.135, −0.15, −0.453) | 3.8992 | 3.9001 | 5.0136 | 5.0144 |
| (0.108, −0.099, 0.462) | 3.9086 | 3.9088 | 5.0353 | 5.0326 |
| (0.178, −0.171, −0.159) | 3.8394 | 3.8406 | 4.9049 | 4.9049 |
| (0.175, −0.141, −0.185) | 3.8485 | 3.8468 | 4.9008 | 4.9009 |
| (0.135, −0.15, −0.119) | 3.8310 | 3.8357 | 4.8889 | 4.8894 |
| (0.108, −0.099, −0.205) | 3.8606 | 3.8578 | 4.8936 | 4.8939 |
| (0.345, −0.338, 0.341) | 3.8998 | 3.8998 | 5.1191 | 5.1204 |
| (0.342, −0.307, 0.315) | 3.9034 | 3.9036 | 5.1288 | 5.1265 |
| (0.301, −0.317, 0.381) | 3.9002 | 3.9000 | 5.1048 | 5.1064 |
| (0.274, −0.265, 0.295) | 3.9079 | 3.9082 | 5.1152 | 5.1107 |
| (0.345, −0.171, 0.341) | 3.9022 | 3.9022 | 5.1238 | 5.1246 |
| (0.342, −0.141, 0.315) | 3.8987 | 3.8986 | 5.1329 | 5.1302 |
| (0.301, −0.15, 0.381) | 3.9048 | 3.9043 | 5.0990 | 5.1013 |
| (0.274, −0.099, 0.295) | 3.8988 | 3.8987 | 5.0908 | 5.0919 |

Over all the bands, weighted by how near each level is to its edge, the root mean square miss is 1.5 meV. The series doesn't overshoot the calculated edges.

#### Valleys and band edges

A valley is a minimum of a band's distance from the gap. Minima with a barrier of under 15 meV between them count as one valley, which is placed at a point of symmetry if it holds one, and its depth is that of its lowest point. These lie within 0.3 eV of their edge. Copies are those that symmetry makes, less any that are joined in that way, and more copies or bands hold more carriers at the same energy.

| Carriers | k | Depth (eV) | Copies | Bands |
| --- | --- | --- | --- | --- |
| holes | (0, 0, 0.5) | 0.000 | 1 | 1 |
| holes | (0.5, 0.5, 0) | 0.085 | 1 | 1 |
| holes | (0.5, 0, 0.5) | 0.151 | 1 | 1 |
| holes | (0.5, 0, 0.5) | 0.180 | 1 | 1 |
| holes | (0.5, 0, 0.5) | 0.237 | 1 | 1 |
| electrons | (0, 0, 0) | 0.000 | 1 | 1 |

The highest valence band is 0.10 eV wide among the calculated points, and the lowest conduction band 0.43 eV.

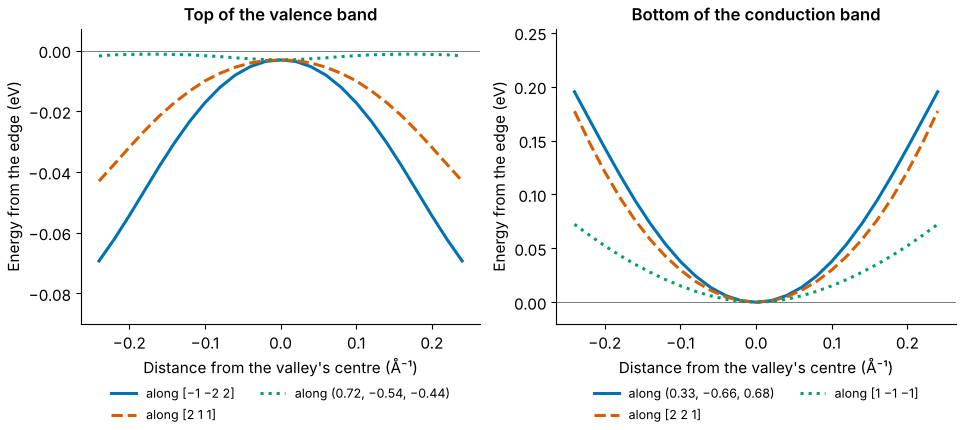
The interpolated bands of ordering F1-7 of TaVCu18As3PO24 (F1) near each edge, in r²SCAN, along the three principal axes of that side's conductivity. Thick lines are the band at the edge, and thin ones any of the next three that come into view. The two panels have their own scales.

The band at the holes' edge, in eV from that edge, through k = (0, 0, 0.5):

| Distance (Å⁻¹) | Along [−1 −2 2] | Along [2 1 1] | Along (0.72, −0.54, −0.44) |
| --- | --- | --- | --- |
| −0.24 | −0.0693 | −0.0430 | −0.0018 |
| −0.22 | −0.0622 | −0.0375 | −0.0014 |
| −0.20 | −0.0544 | −0.0319 | −0.0013 |
| −0.18 | −0.0462 | −0.0265 | −0.0012 |
| −0.16 | −0.0380 | −0.0215 | −0.0012 |
| −0.14 | −0.0303 | −0.0171 | −0.0013 |
| −0.12 | −0.0233 | −0.0133 | −0.0014 |
| −0.10 | −0.0172 | −0.0100 | −0.0017 |
| −0.08 | −0.0121 | −0.0075 | −0.0020 |
| −0.06 | −0.0081 | −0.0055 | −0.0024 |
| −0.04 | −0.0053 | −0.0041 | −0.0027 |
| −0.02 | −0.0036 | −0.0033 | −0.0030 |
| 0.00 | −0.0031 | −0.0031 | −0.0031 |
| 0.02 | −0.0036 | −0.0033 | −0.0030 |
| 0.04 | −0.0053 | −0.0041 | −0.0027 |
| 0.06 | −0.0081 | −0.0055 | −0.0024 |
| 0.08 | −0.0121 | −0.0075 | −0.0020 |
| 0.10 | −0.0172 | −0.0100 | −0.0017 |
| 0.12 | −0.0233 | −0.0133 | −0.0014 |
| 0.14 | −0.0303 | −0.0171 | −0.0013 |
| 0.16 | −0.0380 | −0.0215 | −0.0012 |
| 0.18 | −0.0462 | −0.0265 | −0.0012 |
| 0.20 | −0.0544 | −0.0319 | −0.0013 |
| 0.22 | −0.0622 | −0.0375 | −0.0014 |
| 0.24 | −0.0693 | −0.0430 | −0.0018 |

Its rise is its mean move away from the gap at ±0.04 Å⁻¹, and a parabola has m/mₑ = 3.81 eV Å² × k² over that rise. These masses are the fitted series' at this one point, and the next section's average over all the warm carriers. A rise that is smaller than the fit's miss of 1.5 meV gives only a rough one.

| Along | Rise (meV) | Mass (mₑ) |
| --- | --- | --- |
| [−1 −2 2] | 2.20 | 2.8 |
| [2 1 1] | 1.00 | 6.1 |
| (0.72, −0.54, −0.44) | −0.40 | bends towards the gap |

The band at the electrons' edge, in eV from that edge, through k = (0, 0, 0):

| Distance (Å⁻¹) | Along (0.33, −0.66, 0.68) | Along [2 2 1] | Along [1 −1 −1] |
| --- | --- | --- | --- |
| −0.24 | 0.1952 | 0.1772 | 0.0723 |
| −0.22 | 0.1691 | 0.1478 | 0.0620 |
| −0.20 | 0.1432 | 0.1210 | 0.0523 |
| −0.18 | 0.1181 | 0.0971 | 0.0434 |
| −0.16 | 0.0945 | 0.0762 | 0.0352 |
| −0.14 | 0.0731 | 0.0582 | 0.0278 |
| −0.12 | 0.0541 | 0.0428 | 0.0211 |
| −0.10 | 0.0378 | 0.0299 | 0.0152 |
| −0.08 | 0.0243 | 0.0193 | 0.0101 |
| −0.06 | 0.0137 | 0.0110 | 0.0059 |
| −0.04 | 0.0061 | 0.0049 | 0.0027 |
| −0.02 | 0.0015 | 0.0012 | 0.0007 |
| 0.00 | 0.0000 | 0.0000 | 0.0000 |
| 0.02 | 0.0015 | 0.0012 | 0.0007 |
| 0.04 | 0.0061 | 0.0049 | 0.0027 |
| 0.06 | 0.0137 | 0.0110 | 0.0059 |
| 0.08 | 0.0243 | 0.0193 | 0.0101 |
| 0.10 | 0.0378 | 0.0299 | 0.0152 |
| 0.12 | 0.0541 | 0.0428 | 0.0211 |
| 0.14 | 0.0731 | 0.0582 | 0.0278 |
| 0.16 | 0.0945 | 0.0762 | 0.0352 |
| 0.18 | 0.1181 | 0.0971 | 0.0434 |
| 0.20 | 0.1432 | 0.1210 | 0.0523 |
| 0.22 | 0.1691 | 0.1478 | 0.0620 |
| 0.24 | 0.1952 | 0.1772 | 0.0723 |

Its rises and masses are found in the same way.

| Along | Rise (meV) | Mass (mₑ) |
| --- | --- | --- |
| (0.33, −0.66, 0.68) | 6.10 | 1.0 |
| [2 2 1] | 4.90 | 1.2 |
| [1 −1 −1] | 2.70 | 2.3 |

#### Effective masses

The mass that counts for conduction averages over every valley and band that the carriers occupy. With one time τ between collisions, σ = ne²τ/m, so the calculated σ/τ and n give the tensor 1/m without any knowledge of τ.

For holes at 300 K, BoltzTraP2 returned these densities and conductivities, with σ/τ in 10¹⁶ S/(m s):

| Fermi level into the band (eV) | Holes per cm³ | xx | xy | xz | yy | yz | zz |
| --- | --- | --- | --- | --- | --- | --- | --- |
| −0.280 | 1.44×10¹⁶ | 0.0024 | 0.0012 | 0.0007 | 0.0042 | −0.0018 | 0.0045 |
| −0.260 | 3.13×10¹⁶ | 0.0053 | 0.0027 | 0.0016 | 0.0092 | −0.0040 | 0.0098 |
| −0.240 | 6.78×10¹⁶ | 0.0115 | 0.0058 | 0.0034 | 0.0199 | −0.0086 | 0.0212 |
| −0.220 | 1.47×10¹⁷ | 0.0249 | 0.0126 | 0.0073 | 0.0432 | −0.0186 | 0.0459 |
| −0.200 | 3.18×10¹⁷ | 0.0539 | 0.0273 | 0.0159 | 0.0936 | −0.0404 | 0.0995 |
| −0.180 | 6.90×10¹⁷ | 0.1168 | 0.0592 | 0.0345 | 0.2028 | −0.0875 | 0.2155 |
| −0.160 | 1.49×10¹⁸ | 0.2530 | 0.1282 | 0.0747 | 0.4394 | −0.1895 | 0.4669 |
| −0.140 | 3.24×10¹⁸ | 0.5478 | 0.2774 | 0.1617 | 0.9508 | −0.4101 | 1.0105 |
| −0.120 | 7.00×10¹⁸ | 1.1841 | 0.5994 | 0.3495 | 2.0538 | −0.8858 | 2.1836 |
| −0.100 | 1.51×10¹⁹ | 2.5518 | 1.2899 | 0.7522 | 4.4183 | −1.9059 | 4.7018 |
| −0.080 | 3.25×10¹⁹ | 5.4627 | 2.7536 | 1.6063 | 9.4233 | −4.0664 | 10.0467 |
| −0.060 | 6.91×10¹⁹ | 11.5324 | 5.7781 | 3.3736 | 19.7384 | −8.5241 | 21.1271 |

Between those rows, the 1.0×10¹⁷ holes per cm³ of a net doping of 10¹⁷ have this σ/τ, in the same unit:

```
    0.016932     0.008580     0.005002
    0.008580     0.029410    -0.012683
    0.005002    -0.012683     0.031246
```

Dividing by ne²/mₑ = 0.2818, also in that unit, gives 1/m in 1/mₑ:

```
    0.06009     0.03045     0.01775
    0.03045     0.10437    -0.04501
    0.01775    -0.04501     0.11088
```

Its principal masses are 6.5 along [1 2 −2], 11 along [2 1 1] and over 30 along (0.72, −0.54, −0.44). The conductivity mass of grains side by side is their harmonic mean, 10.9 mₑ. The Fermi level lies 0.230 eV from the edge, inside the gap, where one parabolic band of free electrons would hold 3.44×10¹⁵ per cm³. The density-of-states mass is therefore (1.00×10¹⁷/3.44×10¹⁵)^(2/3) = 9.45 mₑ.

With four different tenths of the k-points left out of the fit, though never the two at the edges, the conductivity mass is 10.86, 10.91, 10.94 and 10.97. Its largest change, 0.074 mₑ, is taken as the error from the sampling.

For electrons at 300 K, BoltzTraP2 returned these densities and conductivities, with σ/τ in 10¹⁶ S/(m s):

| Fermi level into the band (eV) | Electrons per cm³ | xx | xy | xz | yy | yz | zz |
| --- | --- | --- | --- | --- | --- | --- | --- |
| −0.216 | 1.13×10¹⁶ | 0.0184 | 0.0023 | 0.0078 | 0.0258 | −0.0050 | 0.0211 |
| −0.196 | 2.45×10¹⁶ | 0.0398 | 0.0049 | 0.0170 | 0.0559 | −0.0108 | 0.0457 |
| −0.176 | 5.32×10¹⁶ | 0.0862 | 0.0107 | 0.0369 | 0.1212 | −0.0235 | 0.0991 |
| −0.156 | 1.15×10¹⁷ | 0.1868 | 0.0231 | 0.0799 | 0.2626 | −0.0509 | 0.2148 |
| −0.136 | 2.50×10¹⁷ | 0.4045 | 0.0501 | 0.1730 | 0.5686 | −0.1102 | 0.4651 |
| −0.116 | 5.40×10¹⁷ | 0.8750 | 0.1084 | 0.3742 | 1.2300 | −0.2384 | 1.0060 |
| −0.096 | 1.17×10¹⁸ | 1.8882 | 0.2342 | 0.8076 | 2.6539 | −0.5146 | 2.1704 |
| −0.076 | 2.50×10¹⁸ | 4.0539 | 0.5042 | 1.7347 | 5.6967 | −1.1050 | 4.6575 |
| −0.056 | 5.32×10¹⁸ | 8.6126 | 1.0775 | 3.6891 | 12.0973 | −2.3482 | 9.8849 |
| −0.036 | 1.11×10¹⁹ | 17.9221 | 2.2690 | 7.6912 | 25.1495 | −4.8887 | 20.5265 |
| −0.016 | 2.22×10¹⁹ | 35.9247 | 4.6531 | 15.4681 | 50.3186 | −9.8065 | 40.9764 |
| +0.004 | 4.21×10¹⁹ | 67.9118 | 9.1509 | 29.3844 | 94.8073 | −18.5499 | 76.8854 |
| +0.024 | 7.40×10¹⁹ | 118.9480 | 17.0331 | 51.7644 | 165.1980 | −32.4803 | 133.0270 |

Between those rows, the 1.0×10¹⁷ electrons per cm³ of a net doping of 10¹⁷ have this σ/τ, in the same unit:

```
    0.1621     0.0201     0.0693
    0.0201     0.2278    -0.0442
    0.0693    -0.0442     0.1863
```

Dividing by ne²/mₑ = 0.2818, also in that unit, gives 1/m in 1/mₑ:

```
    0.575     0.071     0.246
    0.071     0.808    -0.157
    0.246    -0.157     0.661
```

Its principal masses are 1.1 along (0.33, −0.66, 0.68), 1.3 along [2 2 1] and 3.1 along [1 −1 −1]. The conductivity mass of grains side by side is their harmonic mean, 1.47 mₑ. The Fermi level lies 0.159 eV from the edge, inside the gap, where one parabolic band of free electrons would hold 5.29×10¹⁶ per cm³. The density-of-states mass is therefore (1.00×10¹⁷/5.29×10¹⁶)^(2/3) = 1.53 mₑ.

With four different tenths of the k-points left out of the fit, though never the two at the edges, the conductivity mass is 1.464, 1.463, 1.471 and 1.464. Its largest change, 0.0042 mₑ, is taken as the error from the sampling. BoltzTraP2's four fits and sums, for both carriers, took 20 s on 4 CPUs (AMD EPYC).

Hotter carriers reach further from the edge, where a band is no longer a parabola and other valleys begin:

| Carriers | T (K) | Lightest | Middle | Heaviest | Conductivity mass | Density-of-states mass |
| --- | --- | --- | --- | --- | --- | --- |
| holes | 300 | 6.51 | 10.5 | over 30 | 10.9 | 9.45 |
| holes | 600 | 14.3 | 20.5 | over 30 | 21.9 | 8.63 |
| holes | 900 | 23.5 | over 30 | over 30 | over 30 | 8.12 |
| electrons | 300 | 1.07 | 1.26 | 3.14 | 1.47 | 1.53 |
| electrons | 600 | 1.31 | 1.40 | 4.35 | 1.76 | 1.66 |
| electrons | 900 | 1.68 | 1.87 | 6.36 | 2.33 | 1.82 |

#### The undoped crystal

A band holds carriers as N = 2(m kT/2πħ²)^(3/2) levels at its edge would, with m the density-of-states mass above. Heat then excites nᵢ = √(N_c N_v) exp(−E_g/2kT) of each kind. The gap is 0.938 + 1.088 = 2.026 eV, with the correction from the dielectric-dependent hybrid of r²SCAN, and is kept at its value for atoms at rest. Hybrids differ in how much exact exchange they mix in, and so in the gap. In the calculation of this polymorph's optics, HSE06 widens it by 2.067 − 0.910 = 1.157 eV. That would multiply nᵢ at 300 K by exp((1.088 − 1.157) eV/2kT), which is about 0.26, and shows how uncertain nᵢ is.

| T (K) | N_c (per cm³) | N_v (per cm³) | E_g/2kT | nᵢ (per cm³) | Fermi level above the valence top (eV) |
| --- | --- | --- | --- | --- | --- |
| 300 | 4.75×10¹⁹ | 7.29×10²⁰ | 39.18 | 1800 | 1.048 |
| 600 | 1.52×10²⁰ | 1.80×10²¹ | 19.59 | 1.63×10¹² | 1.077 |
| 900 | 3.19×10²⁰ | 3.02×10²¹ | 13.06 | 2.09×10¹⁵ | 1.100 |

#### The Hall effect

With one kind of carrier alone, a Hall measurement gives n/r in place of the carriers' density n. With one time between collisions, the factor r is 1 for a single parabolic band, and departs from it where bands are warped or where light and heavy carriers conduct together. The sums were taken on a mesh of 63×75×55. For each carrier, S is the sum of v²(−∂f/∂E) along an axis, in 1/mₑ, and A is that of the slopes times the band's curvature in the plane of two axes, in 1/mₑ². For a field along axis 3, r₃ = A₁₂/(S₁S₂), and likewise for the others. None is given where the carriers would have to move along an axis with a mass over 3, since they would hop. A time that changes with energy would raise r. The fit and these sums took 15 s on 16 CPUs (AMD EPYC).

For electrons, axes 1, 2 and 3 lie along (0.33, −0.66, 0.68), [2 2 1] and [1 −1 −1].

| T (K) | Per cm³ | S₁ | S₂ | S₃ | A₂₃ | A₁₃ | A₁₂ | r₃ |
| --- | --- | --- | --- | --- | --- | --- | --- | --- |
| 300 | 10¹⁷ | 0.9342 | 0.7922 | 0.3183 | 0.2512 | 0.3013 | 0.7389 | 1.00 |
| 300 | 10¹⁹ | 0.9313 | 0.7920 | 0.3154 | 0.2488 | 0.2978 | 0.7364 | 1.00 |
| 300 | 10²⁰ | 0.9035 | 0.7901 | 0.2925 | 0.2304 | 0.2690 | 0.7122 | 1.00 |
| 600 | 10¹⁷ | 0.7560 | 0.7202 | 0.2316 | 0.1752 | 0.1944 | 0.5679 | 1.04 |
| 600 | 10¹⁹ | 0.7523 | 0.7187 | 0.2298 | 0.1737 | 0.1923 | 0.5644 | 1.04 |
| 600 | 10²⁰ | 0.7195 | 0.7047 | 0.2146 | 0.1602 | 0.1735 | 0.5327 | 1.05 |
| 900 | 10¹⁷ | 0.5521 | 0.5783 | 0.1598 | 0.1117 | 0.1174 | 0.3855 | 1.21 |
| 900 | 10¹⁹ | 0.5494 | 0.5766 | 0.1587 | 0.1107 | 0.1162 | 0.3830 | 1.21 |
| 900 | 10²⁰ | 0.5250 | 0.5608 | 0.1497 | 0.1027 | 0.1062 | 0.3607 | 1.23 |

### The polymorph's means

Each ordering counts by the share that it stands for at 300 K, among those that have the value.

| Ordering | Share | Holes' mass | Electrons' mass |
| --- | --- | --- | --- |
| F1-1 | 0.469 | 6.35 | 1.43 |
| F1-7 | 0.472 | 10.9 | 1.47 |
| Mean | 0.941 | 8.63 | 1.45 |

#### Limits

A mass's error bar is its largest change when a tenth of the k-points is left out of the fit. That covers the sampling alone, and not the functional or the model. No Boltzmann mobility of F1-1 is given for holes. The holes' conductivity mass is over 3 electron masses, so they would go only about an atomic spacing between collisions, and band transport doesn't describe them. No Boltzmann mobility of F1-1 is given for electrons. It would need the static permittivity and the elastic constants of this cell from DFT. Whether the crystal can be doped is a question for its defects.

## Thermoelectric transport

The bands are VASP's, in r²SCAN, with a Hubbard U where the polymorph has one.

### Thermoelectric transport in TaVCu18As3PO24 (F1)

The values are means over the orderings F1-1 (47%) and F1-7 (47%), by the shares that they stand for at 300 K. The other 6% of the polymorph is left out, and may differ. Each is treated as a perfect crystal, so the scattering by disorder among them is left out. The bands, and any rates of scattering, are those of the calculation of the carriers.

### Ordering F1-1

#### From the bands alone

The Seebeck coefficient S is the mean entropy that a carrier takes with it, over its charge. It depends on how the time between collisions changes with energy, and not on its size, so with few carriers, all of one kind, the bands nearly settle it. Rigid bands are filled to each doping. Two simple models show how much it hangs on the scattering: one time for all carriers, and a rate in proportion to the density of states, as sound waves give. σ/τ is the conductivity for each second of that one time. A mean S is tr(σS)/tr σ, in which each direction counts by its conductivity, so off-diagonal terms can put it outside the three entries shown. The second model's rate can turn the sign of S, which is that model's doing and no prediction. Where heat excites about as many carriers as the doping gives, electrons and holes cancel in S, which then hangs on the gap and on the ratio of their times.

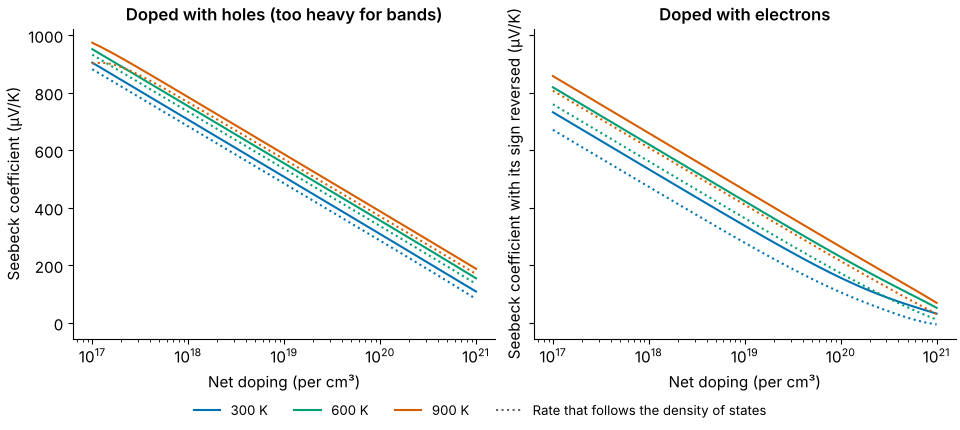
The Seebeck coefficient of ordering F1-1 of TaVCu18As3PO24 (F1) from its bands alone, for grains side by side. Solid lines give every carrier the same time between collisions, and dotted ones a rate of scattering in proportion to the density of states. Where the carriers are too heavy for bands, the values are only formal.

With holes, which are too heavy for band transport, so that these are formal values, BoltzTraP2's sums give the following, with S in μV/K:

| T (K) | Net doping per cm³ | Fermi level into the band (eV) | S xx | S yy | S zz | Mean S | Mean S in the second model | σ/τ (S/(m s)) |
| --- | --- | --- | --- | --- | --- | --- | --- | --- |
| 300 | 10¹⁷ | −0.226 | +897 | +904 | +899 | +905 | +882 | 4.44×10¹⁴ |
| 300 | 3×10¹⁷ | −0.198 | +802 | +809 | +805 | +810 | +787 | 1.33×10¹⁵ |
| 300 | 10¹⁸ | −0.167 | +698 | +705 | +701 | +706 | +684 | 4.43×10¹⁵ |
| 300 | 3×10¹⁸ | −0.138 | +604 | +611 | +606 | +612 | +589 | 1.33×10¹⁶ |
| 300 | 10¹⁹ | −0.107 | +500 | +507 | +503 | +508 | +485 | 4.43×10¹⁶ |
| 300 | 3×10¹⁹ | −0.078 | +405 | +412 | +408 | +413 | +390 | 1.32×10¹⁷ |
| 300 | 10²⁰ | −0.046 | +301 | +308 | +304 | +309 | +286 | 4.35×10¹⁷ |
| 300 | 3×10²⁰ | −0.014 | +206 | +212 | +210 | +214 | +191 | 1.25×10¹⁸ |
| 300 | 10²¹ | +0.029 | +105 | +107 | +108 | +109 | +84 | 3.54×10¹⁸ |
| 600 | 10¹⁷ | −0.500 | +958 | +949 | +950 | +952 | +933 | 2.58×10¹⁴ |
| 600 | 3×10¹⁷ | −0.444 | +864 | +855 | +855 | +857 | +838 | 7.75×10¹⁴ |
| 600 | 10¹⁸ | −0.381 | +760 | +751 | +752 | +753 | +734 | 2.58×10¹⁵ |
| 600 | 3×10¹⁸ | −0.325 | +665 | +656 | +657 | +659 | +639 | 7.74×10¹⁵ |
| 600 | 10¹⁹ | −0.262 | +562 | +553 | +553 | +555 | +536 | 2.58×10¹⁶ |
| 600 | 3×10¹⁹ | −0.205 | +467 | +458 | +459 | +460 | +441 | 7.70×10¹⁶ |
| 600 | 10²⁰ | −0.142 | +363 | +354 | +355 | +356 | +337 | 2.54×10¹⁷ |
| 600 | 3×10²⁰ | −0.083 | +269 | +258 | +260 | +261 | +242 | 7.34×10¹⁷ |
| 600 | 10²¹ | −0.011 | +168 | +152 | +154 | +155 | +136 | 2.15×10¹⁸ |
| 900 | 10¹⁷ | −0.792 | +989 | +971 | +972 | +974 | +902 | 1.70×10¹⁴ |
| 900 | 3×10¹⁷ | −0.707 | +908 | +884 | +887 | +888 | +864 | 5.09×10¹⁴ |
| 900 | 10¹⁸ | −0.613 | +806 | +781 | +784 | +785 | +767 | 1.69×10¹⁵ |
| 900 | 3×10¹⁸ | −0.528 | +711 | +686 | +689 | +690 | +673 | 5.08×10¹⁵ |
| 900 | 10¹⁹ | −0.435 | +607 | +582 | +586 | +587 | +569 | 1.69×10¹⁶ |
| 900 | 3×10¹⁹ | −0.349 | +513 | +488 | +491 | +492 | +474 | 5.06×10¹⁶ |
| 900 | 10²⁰ | −0.255 | +409 | +384 | +387 | +388 | +370 | 1.67×10¹⁷ |
| 900 | 3×10²⁰ | −0.168 | +315 | +289 | +292 | +293 | +275 | 4.87×10¹⁷ |
| 900 | 10²¹ | −0.066 | +214 | +183 | +188 | +189 | +170 | 1.47×10¹⁸ |

With four different tenths of the k-points left out of the fit, the mean S at 300 K and 10¹⁹ holes per cm³ is +507.7, +507.2, +507.6 and +507.2.

With electrons, BoltzTraP2's sums give the following, with S in μV/K:

| T (K) | Net doping per cm³ | Fermi level into the band (eV) | S xx | S yy | S zz | Mean S | Mean S in the second model | σ/τ (S/(m s)) |
| --- | --- | --- | --- | --- | --- | --- | --- | --- |
| 300 | 10¹⁷ | −0.155 | −729 | −741 | −724 | −733 | −671 | 1.97×10¹⁵ |
| 300 | 3×10¹⁷ | −0.127 | −634 | −647 | −629 | −638 | −577 | 5.91×10¹⁵ |
| 300 | 10¹⁸ | −0.096 | −531 | −543 | −525 | −534 | −473 | 1.97×10¹⁶ |
| 300 | 3×10¹⁸ | −0.067 | −437 | −449 | −431 | −440 | −380 | 5.90×10¹⁶ |
| 300 | 10¹⁹ | −0.034 | −334 | −347 | −329 | −338 | −279 | 1.96×10¹⁷ |
| 300 | 3×10¹⁹ | −0.002 | −244 | −257 | −238 | −248 | −191 | 5.81×10¹⁷ |
| 300 | 10²⁰ | +0.043 | −154 | −168 | −144 | −157 | −107 | 1.87×10¹⁸ |
| 300 | 3×10²⁰ | +0.103 | −85 | −102 | −69 | −89 | −43 | 5.09×10¹⁸ |
| 300 | 10²¹ | +0.205 | −19 | −39 | +7 | −32 | +5 | 1.19×10¹⁹ |
| 600 | 10¹⁷ | −0.372 | −812 | −834 | −795 | −819 | −760 | 1.62×10¹⁵ |
| 600 | 3×10¹⁷ | −0.315 | −718 | −739 | −700 | −725 | −666 | 4.84×10¹⁵ |
| 600 | 10¹⁸ | −0.253 | −614 | −635 | −597 | −621 | −562 | 1.61×10¹⁶ |
| 600 | 3×10¹⁸ | −0.196 | −519 | −541 | −502 | −526 | −467 | 4.84×10¹⁶ |
| 600 | 10¹⁹ | −0.133 | −416 | −438 | −399 | −423 | −364 | 1.61×10¹⁷ |
| 600 | 3×10¹⁹ | −0.074 | −322 | −344 | −304 | −330 | −271 | 4.77×10¹⁷ |
| 600 | 10²⁰ | −0.004 | −222 | −244 | −203 | −229 | −173 | 1.54×10¹⁸ |
| 600 | 3×10²⁰ | +0.073 | −134 | −156 | −112 | −143 | −90 | 4.18×10¹⁸ |
| 600 | 10²¹ | +0.190 | −34 | −56 | −16 | −53 | −12 | 9.90×10¹⁸ |
| 900 | 10¹⁷ | −0.615 | −848 | −869 | −831 | −858 | −808 | 1.26×10¹⁵ |
| 900 | 3×10¹⁷ | −0.530 | −754 | −774 | −737 | −764 | −713 | 3.76×10¹⁵ |
| 900 | 10¹⁸ | −0.436 | −650 | −671 | −633 | −660 | −609 | 1.25×10¹⁶ |
| 900 | 3×10¹⁸ | −0.351 | −555 | −576 | −539 | −565 | −515 | 3.76×10¹⁶ |
| 900 | 10¹⁹ | −0.257 | −452 | −472 | −435 | −462 | −411 | 1.25×10¹⁷ |
| 900 | 3×10¹⁹ | −0.170 | −357 | −378 | −340 | −367 | −317 | 3.71×10¹⁷ |
| 900 | 10²⁰ | −0.071 | −254 | −274 | −237 | −265 | −215 | 1.20×10¹⁸ |
| 900 | 3×10²⁰ | +0.029 | −160 | −180 | −143 | −172 | −125 | 3.29×10¹⁸ |
| 900 | 10²¹ | +0.168 | −52 | −71 | −42 | −70 | −31 | 8.01×10¹⁸ |

With four different tenths of the k-points left out of the fit, the mean S at 300 K and 10¹⁹ electrons per cm³ is −338.0, −338.1, −338.9 and −339.3.

### Ordering F1-7

#### From the bands alone

The Seebeck coefficient S is the mean entropy that a carrier takes with it, over its charge. It depends on how the time between collisions changes with energy, and not on its size, so with few carriers, all of one kind, the bands nearly settle it. Rigid bands are filled to each doping. Two simple models show how much it hangs on the scattering: one time for all carriers, and a rate in proportion to the density of states, as sound waves give. σ/τ is the conductivity for each second of that one time. A mean S is tr(σS)/tr σ, in which each direction counts by its conductivity, so off-diagonal terms can put it outside the three entries shown. The second model's rate can turn the sign of S, which is that model's doing and no prediction. Where heat excites about as many carriers as the doping gives, electrons and holes cancel in S, which then hangs on the gap and on the ratio of their times.

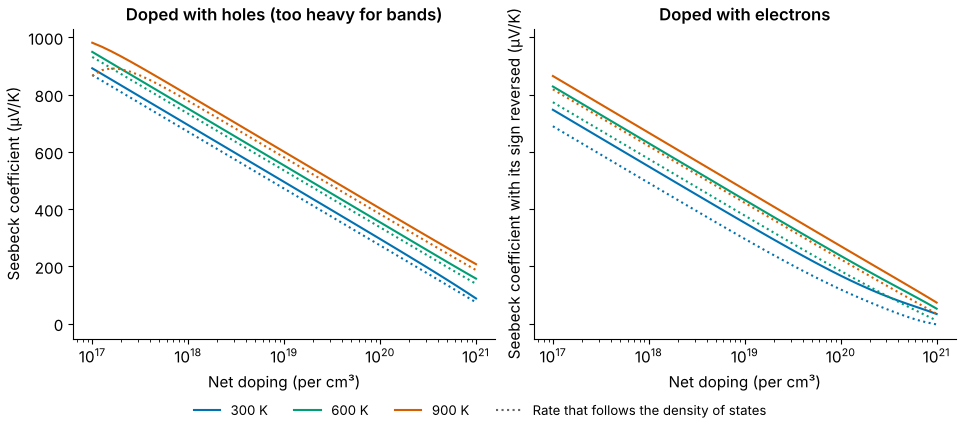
The Seebeck coefficient of ordering F1-7 of TaVCu18As3PO24 (F1) from its bands alone, for grains side by side. Solid lines give every carrier the same time between collisions, and dotted ones a rate of scattering in proportion to the density of states. Where the carriers are too heavy for bands, the values are only formal.

With holes, which are too heavy for band transport, so that these are formal values, BoltzTraP2's sums give the following, with S in μV/K:

| T (K) | Net doping per cm³ | Fermi level into the band (eV) | S xx | S yy | S zz | Mean S | Mean S in the second model | σ/τ (S/(m s)) |
| --- | --- | --- | --- | --- | --- | --- | --- | --- |
| 300 | 10¹⁷ | −0.230 | +928 | +879 | +897 | +892 | +868 | 2.59×10¹⁴ |
| 300 | 3×10¹⁷ | −0.202 | +833 | +784 | +802 | +797 | +773 | 7.76×10¹⁴ |
| 300 | 10¹⁸ | −0.170 | +729 | +681 | +698 | +693 | +670 | 2.59×10¹⁵ |
| 300 | 3×10¹⁸ | −0.142 | +634 | +586 | +604 | +599 | +575 | 7.75×10¹⁵ |
| 300 | 10¹⁹ | −0.111 | +531 | +482 | +500 | +495 | +471 | 2.58×10¹⁶ |
| 300 | 3×10¹⁹ | −0.082 | +436 | +387 | +405 | +400 | +377 | 7.68×10¹⁶ |
| 300 | 10²⁰ | −0.050 | +332 | +283 | +300 | +295 | +273 | 2.50×10¹⁷ |
| 300 | 3×10²⁰ | −0.019 | +236 | +187 | +203 | +199 | +178 | 7.00×10¹⁷ |
| 300 | 10²¹ | +0.022 | +130 | +77 | +90 | +88 | +74 | 1.80×10¹⁸ |
| 600 | 10¹⁷ | −0.507 | +983 | +949 | +950 | +949 | +931 | 1.29×10¹⁴ |
| 600 | 3×10¹⁷ | −0.450 | +888 | +854 | +856 | +854 | +837 | 3.86×10¹⁴ |
| 600 | 10¹⁸ | −0.387 | +785 | +751 | +752 | +751 | +733 | 1.29×10¹⁵ |
| 600 | 3×10¹⁸ | −0.331 | +690 | +656 | +657 | +656 | +638 | 3.86×10¹⁵ |
| 600 | 10¹⁹ | −0.268 | +586 | +552 | +554 | +552 | +535 | 1.28×10¹⁶ |
| 600 | 3×10¹⁹ | −0.211 | +492 | +457 | +459 | +457 | +440 | 3.83×10¹⁶ |
| 600 | 10²⁰ | −0.148 | +388 | +354 | +355 | +354 | +336 | 1.26×10¹⁷ |
| 600 | 3×10²⁰ | −0.089 | +293 | +260 | +260 | +259 | +241 | 3.60×10¹⁷ |
| 600 | 10²¹ | −0.018 | +190 | +159 | +157 | +157 | +139 | 1.02×10¹⁸ |
| 900 | 10¹⁷ | −0.800 | +1004 | +984 | +983 | +981 | +865 | 8.47×10¹³ |
| 900 | 3×10¹⁷ | −0.715 | +923 | +908 | +898 | +900 | +870 | 2.53×10¹⁴ |
| 900 | 10¹⁸ | −0.621 | +821 | +806 | +795 | +798 | +778 | 8.41×10¹⁴ |
| 900 | 3×10¹⁸ | −0.536 | +726 | +712 | +701 | +704 | +684 | 2.52×10¹⁵ |
| 900 | 10¹⁹ | −0.443 | +623 | +608 | +597 | +600 | +580 | 8.40×10¹⁵ |
| 900 | 3×10¹⁹ | −0.357 | +528 | +514 | +502 | +505 | +486 | 2.51×10¹⁶ |
| 900 | 10²⁰ | −0.263 | +424 | +410 | +399 | +402 | +382 | 8.29×10¹⁶ |
| 900 | 3×10²⁰ | −0.176 | +330 | +317 | +305 | +308 | +288 | 2.42×10¹⁷ |
| 900 | 10²¹ | −0.075 | +227 | +218 | +203 | +207 | +187 | 7.31×10¹⁷ |

With four different tenths of the k-points left out of the fit, the mean S at 300 K and 10¹⁹ holes per cm³ is +494.3, +494.4, +494.2 and +494.2.

With electrons, BoltzTraP2's sums give the following, with S in μV/K:

| T (K) | Net doping per cm³ | Fermi level into the band (eV) | S xx | S yy | S zz | Mean S | Mean S in the second model | σ/τ (S/(m s)) |
| --- | --- | --- | --- | --- | --- | --- | --- | --- |
| 300 | 10¹⁷ | −0.159 | −749 | −746 | −738 | −747 | −689 | 1.92×10¹⁵ |
| 300 | 3×10¹⁷ | −0.131 | −654 | −652 | −643 | −652 | −595 | 5.76×10¹⁵ |
| 300 | 10¹⁸ | −0.100 | −551 | −548 | −539 | −549 | −491 | 1.92×10¹⁶ |
| 300 | 3×10¹⁸ | −0.071 | −456 | −454 | −445 | −454 | −397 | 5.76×10¹⁶ |
| 300 | 10¹⁹ | −0.038 | −354 | −351 | −342 | −352 | −296 | 1.92×10¹⁷ |
| 300 | 3×10¹⁹ | −0.006 | −263 | −260 | −251 | −260 | −207 | 5.71×10¹⁷ |
| 300 | 10²⁰ | +0.037 | −170 | −167 | −156 | −167 | −119 | 1.87×10¹⁸ |
| 300 | 3×10²⁰ | +0.094 | −97 | −97 | −80 | −96 | −51 | 5.23×10¹⁸ |
| 300 | 10²¹ | +0.193 | −30 | −33 | −12 | −33 | +3 | 1.27×10¹⁹ |
| 600 | 10¹⁷ | −0.379 | −830 | −829 | −811 | −828 | −773 | 1.60×10¹⁵ |
| 600 | 3×10¹⁷ | −0.322 | −735 | −735 | −716 | −733 | −679 | 4.81×10¹⁵ |
| 600 | 10¹⁸ | −0.260 | −631 | −631 | −612 | −630 | −575 | 1.60×10¹⁶ |
| 600 | 3×10¹⁸ | −0.203 | −537 | −536 | −518 | −535 | −480 | 4.81×10¹⁶ |
| 600 | 10¹⁹ | −0.140 | −433 | −433 | −414 | −432 | −377 | 1.60×10¹⁷ |
| 600 | 3×10¹⁹ | −0.081 | −339 | −339 | −320 | −338 | −284 | 4.75×10¹⁷ |
| 600 | 10²⁰ | −0.012 | −238 | −238 | −218 | −237 | −184 | 1.54×10¹⁸ |
| 600 | 3×10²⁰ | +0.064 | −148 | −149 | −128 | −148 | −97 | 4.23×10¹⁸ |
| 600 | 10²¹ | +0.176 | −48 | −52 | −34 | −52 | −10 | 1.01×10¹⁹ |
| 900 | 10¹⁷ | −0.626 | −865 | −866 | −848 | −865 | −818 | 1.21×10¹⁵ |
| 900 | 3×10¹⁷ | −0.541 | −770 | −771 | −754 | −770 | −724 | 3.64×10¹⁵ |
| 900 | 10¹⁸ | −0.447 | −666 | −668 | −650 | −666 | −620 | 1.21×10¹⁶ |
| 900 | 3×10¹⁸ | −0.362 | −572 | −573 | −555 | −572 | −525 | 3.63×10¹⁶ |
| 900 | 10¹⁹ | −0.268 | −468 | −469 | −452 | −468 | −422 | 1.21×10¹⁷ |
| 900 | 3×10¹⁹ | −0.181 | −373 | −375 | −357 | −374 | −327 | 3.59×10¹⁷ |
| 900 | 10²⁰ | −0.083 | −270 | −272 | −254 | −270 | −225 | 1.16×10¹⁸ |
| 900 | 3×10²⁰ | +0.015 | −176 | −178 | −161 | −177 | −133 | 3.19×10¹⁸ |
| 900 | 10²¹ | +0.147 | −71 | −74 | −60 | −73 | −34 | 7.75×10¹⁸ |

With four different tenths of the k-points left out of the fit, the mean S at 300 K and 10¹⁹ electrons per cm³ is −351.9, −351.4, −352.3 and −352.7.

#### Limits

The error bar on a Seebeck coefficient from the bands alone is its largest change when a tenth of the k-points is left out of the fit. That covers the sampling alone, and not the functional or the model. No power factor of F1-1 is given for holes. The holes' conductivity mass is over 3 electron masses, so they would go only about an atomic spacing between collisions, and band transport doesn't describe them. No power factor of F1-1 is given for electrons. It would need the static permittivity and the elastic constants of this cell from DFT. The holes are so heavy that they may hop, and the Seebeck coefficient of a band then doesn't apply. The bands are taken as rigid, and as they are at 0 K. Whether the crystal can be doped so far, or survives these temperatures, isn't decided here.
